# Simulated properties of KTlV6Ag2Au2O18, polymorph F1 (part 4 of 6)

The nominal charges in KTlV6Ag2Au2O18 are K +1, Tl +1, V +5, Ag +1, Au +1 and O -2. A structure search gave the polymorphs and their orderings their names. “The learned potential” is the interatomic potential of that search. PET-MAD and PET-OMat are open learned potentials, and are named wherever they're used. Our DFT code, like VASP, is a plane-wave DFT code. These logs supplement a report on the compound, whose other calculations supply the inputs that aren't derived here.

F1-3, an ordering of polymorph F1, as relaxed in r²SCAN+rVV10 with no U, in fractional coordinates:
P1; a 8.612, b 9.819, c 10.633, α 110.7, β 104.2, γ 92.2
K 0.010 0.514 0.497
K 0.004 0.517 0.836
Tl 0.842 0.085 0.679
Tl 0.839 0.096 0.317
V 0.577 0.359 0.543
V 0.244 0.282 0.622
V 0.440 0.622 0.772
V 0.742 0.720 0.696
V 0.573 0.348 0.872
V 0.258 0.279 0.954
V 0.442 0.628 0.106
V 0.742 0.716 0.027
V 0.566 0.352 0.210
V 0.246 0.288 0.289
V 0.440 0.632 0.441
V 0.740 0.718 0.360
Ag 0.420 0.968 0.049
Ag 0.418 0.966 0.719
Ag 0.420 0.973 0.382
Ag 0.111 0.637 0.224
Au 0.905 0.368 0.095
Au 0.110 0.917 0.815
Au 0.105 0.921 0.158
Au 0.108 0.918 0.484
O 0.706 0.663 0.837
O 0.257 0.524 0.710
O 0.604 0.184 0.488
O 0.949 0.737 0.734
O 0.287 0.320 0.476
O 0.051 0.278 0.597
O 0.517 0.386 0.706
O 0.759 0.451 0.601
O 0.502 0.603 0.611
O 0.273 0.097 0.563
O 0.696 0.885 0.744
O 0.408 0.795 0.824
O 0.697 0.664 0.169
O 0.259 0.529 0.039
O 0.601 0.177 0.814
O 0.954 0.732 0.079
O 0.322 0.314 0.811
O 0.064 0.277 0.903
O 0.512 0.375 0.037
O 0.767 0.442 0.952
O 0.510 0.600 0.944
O 0.282 0.093 0.899
O 0.699 0.882 0.075
O 0.408 0.801 0.153
O 0.695 0.672 0.503
O 0.249 0.540 0.371
O 0.599 0.179 0.172
O 0.949 0.735 0.406
O 0.308 0.317 0.144
O 0.046 0.292 0.233
O 0.492 0.385 0.373
O 0.746 0.451 0.286
O 0.500 0.607 0.278
O 0.264 0.103 0.235
O 0.698 0.887 0.402
O 0.414 0.806 0.494
K has 9 O at 2.64–3.11 Å (uncounted ones from 3.18); Tl has 6 O at 2.61–3.08 Å; V has 4 or 5 O at 1.61–2.18 Å (uncounted ones from 2.20); Ag has 4 or 6 O at 2.24–2.65 Å; Au has 2 O at 1.98–2.05 Å.
By those neighbours, the K polyhedra share faces with one another and form isolated groups; the Tl polyhedra share faces with one another and form isolated groups; the V polyhedra share corners and edges with one another and form chains; the Ag polyhedra share edges with one another and form isolated groups and chains; no two Au share an anion. All the bonds between cations and anions together form a three-dimensional network.

F1-1, one ordering of polymorph F1, as relaxed in r²SCAN+rVV10 with no U, in fractional coordinates:
P1; a 8.592, b 9.845, c 10.639, α 110.8, β 104.3, γ 92.1
K 0.008 0.512 0.495
K 0.004 0.514 0.835
Tl 0.838 0.087 0.680
Tl 0.844 0.092 0.318
V 0.572 0.361 0.542
V 0.249 0.281 0.621
V 0.436 0.622 0.771
V 0.744 0.718 0.695
V 0.572 0.350 0.872
V 0.252 0.282 0.956
V 0.444 0.628 0.105
V 0.744 0.709 0.025
V 0.569 0.351 0.209
V 0.249 0.280 0.286
V 0.438 0.635 0.442
V 0.734 0.723 0.362
Ag 0.900 0.364 0.098
Ag 0.422 0.968 0.048
Ag 0.423 0.969 0.724
Ag 0.423 0.974 0.383
Au 0.110 0.918 0.810
Au 0.109 0.914 0.163
Au 0.103 0.633 0.228
Au 0.106 0.922 0.494
O 0.717 0.664 0.839
O 0.251 0.532 0.713
O 0.606 0.189 0.490
O 0.952 0.736 0.728
O 0.301 0.322 0.477
O 0.054 0.280 0.589
O 0.508 0.389 0.705
O 0.753 0.460 0.604
O 0.494 0.606 0.610
O 0.275 0.096 0.560
O 0.698 0.883 0.744
O 0.413 0.798 0.828
O 0.698 0.664 0.171
O 0.265 0.522 0.029
O 0.604 0.179 0.810
O 0.962 0.721 0.094
O 0.314 0.313 0.810
O 0.055 0.280 0.918
O 0.513 0.373 0.036
O 0.760 0.446 0.943
O 0.514 0.602 0.944
O 0.278 0.096 0.898
O 0.707 0.876 0.073
O 0.405 0.798 0.148
O 0.688 0.670 0.501
O 0.241 0.546 0.360
O 0.600 0.178 0.171
O 0.941 0.745 0.424
O 0.308 0.315 0.144
O 0.051 0.283 0.248
O 0.495 0.389 0.372
O 0.753 0.447 0.277
O 0.499 0.608 0.277
O 0.268 0.095 0.231
O 0.690 0.890 0.402
O 0.415 0.809 0.496
K has 8 or 9 O at 2.63–2.95 Å; Tl has 6 O at 2.66–3.15 Å; V has 4 or 5 O at 1.61–2.16 Å (uncounted ones from 2.19); Ag has 4 or 6 O at 2.20–2.63 Å; Au has 2 O at 1.98–2.08 Å.
By those neighbours, the K polyhedra share faces with one another and form isolated groups; the Tl polyhedra share faces with one another and form isolated groups; the V polyhedra share corners and edges with one another and form chains; the Ag polyhedra share edges with one another and form isolated groups and chains; the Au polyhedra share corners with one another and form isolated groups. All the bonds between cations and anions together form a three-dimensional network.

A calculation below may use another cell or other axes, or relax the structure again.

## Thermal expansion and heat capacity of polymorph F1

The phonons here are calculated in the learned interatomic potential that was used for the structure search.

A harmonic crystal doesn't expand. A real one does because its frequencies change with strain, so that straining it can lower the phonons' free energy at the cost of some elastic energy. Two routes are taken. The first expands to first order about the static structure, which gives every direction. The second finds the least of the free energy over several volumes, which also gives the bulk modulus against temperature, but it keeps the static shape of the cell at each volume. Neither includes the change of frequency that the phonons' own amplitudes bring.

Polymorph F1 is an ensemble of orderings. The values are for ordering F1-3 (P1, 60 atoms) and ordering F1-1 (P1, 60 atoms), which stand for 68% and 32% of its weight at 300 K, each for itself and for any uncalculated orderings that are assigned to it. Its values are their averages with those weights, scaled to add up to one, at every temperature, and a spread is their weighted standard deviation. Each is a periodic ordering, so disorder within a crystal isn't included.

### Ordering F1-3

The ordering (P1, 60 atoms) was taken from DFT and relaxed again in the learned potential, since phonons need a structure at rest in the forces that are used. Its volume went from 13.463 to 13.589 Å³ per atom, a change of 0.9%, and the furthest that an atom moved within the cell was 0.072 Å. The conventional cell is then a = 8.613, b = 9.851 and c = 10.717 Å, with α = 110.5°, β = 104.6° and γ = 92.5°.

The force constants come from moving each of the 60 atoms of the primitive cell by ±0.02 Å along three axes, in a supercell of 3180 atoms whose shortest repeat is 37.6 Å. On a mesh of 8×6×6 wave vectors, which avoids Γ, the frequencies reach 29.26 THz and average 10.60 THz. The lowest is 0.14 THz, so none on this mesh is imaginary.

The softest interpolated modes were calculated again in supercells that hold their wave vectors, which are given in the conventional cell's reciprocal axes.

| q | Atoms in the supercell | Lowest mode as interpolated (THz) | Calculated directly (THz) |
| --- | --- | --- | --- |
| (0, 1/8, 0) | 480 | 0.11i | 0.20 |

The mesh's modes are spread as follows, per atom of the crystal. Each mode is divided among the elements by their shares of its kinetic energy.

| Frequency (THz) | All | O | K | V | Ag | Au | Tl |
| --- | --- | --- | --- | --- | --- | --- | --- |
| 0.00 to 0.98 | 0.0640 | 0.0048 | 0.0004 | 0.0038 | 0.0098 | 0.0104 | 0.0348 |
| 0.98 to 1.95 | 0.2630 | 0.0228 | 0.0025 | 0.0152 | 0.0733 | 0.0883 | 0.0609 |
| 1.95 to 2.93 | 0.2001 | 0.0341 | 0.0079 | 0.0227 | 0.0737 | 0.0596 | 0.0021 |
| 2.93 to 3.90 | 0.1980 | 0.0635 | 0.0482 | 0.0399 | 0.0246 | 0.0207 | 0.0011 |
| 3.90 to 4.88 | 0.1603 | 0.0802 | 0.0173 | 0.0496 | 0.0084 | 0.0044 | 0.0004 |
| 4.88 to 5.85 | 0.1725 | 0.0983 | 0.0152 | 0.0519 | 0.0039 | 0.0029 | 0.0003 |
| 5.85 to 6.83 | 0.1720 | 0.1183 | 0.0037 | 0.0456 | 0.0024 | 0.0018 | 0.0002 |
| 6.83 to 7.80 | 0.1828 | 0.1393 | 0.0023 | 0.0383 | 0.0014 | 0.0013 | 0.0001 |
| 7.80 to 8.78 | 0.1038 | 0.0795 | 0.0018 | 0.0208 | 0.0009 | 0.0008 | 0.0000 |
| 8.78 to 9.76 | 0.1054 | 0.0774 | 0.0002 | 0.0262 | 0.0007 | 0.0009 | 0.0000 |
| 9.76 to 10.73 | 0.1167 | 0.0860 | 0.0001 | 0.0293 | 0.0003 | 0.0009 | 0.0000 |
| 10.73 to 11.71 | 0.1442 | 0.1143 | 0.0000 | 0.0290 | 0.0002 | 0.0007 | 0.0000 |
| 11.71 to 12.68 | 0.1517 | 0.1158 | 0.0000 | 0.0348 | 0.0001 | 0.0009 | 0.0000 |
| 12.68 to 13.66 | 0.1478 | 0.1089 | 0.0001 | 0.0372 | 0.0001 | 0.0015 | 0.0000 |
| 13.66 to 14.63 | 0.1317 | 0.0948 | 0.0000 | 0.0339 | 0.0001 | 0.0030 | 0.0000 |
| 14.63 to 15.61 | 0.0693 | 0.0531 | 0.0000 | 0.0151 | 0.0000 | 0.0011 | 0.0000 |
| 15.61 to 16.58 | 0.0322 | 0.0277 | 0.0000 | 0.0044 | 0.0000 | 0.0001 | 0.0000 |
| 16.58 to 17.56 | 0.0094 | 0.0080 | 0.0000 | 0.0014 | 0.0000 | 0.0000 | 0.0000 |
| 17.56 to 18.54 | 0.0081 | 0.0069 | 0.0000 | 0.0012 | 0.0000 | 0.0000 | 0.0000 |
| 18.54 to 19.51 | 0.0176 | 0.0149 | 0.0000 | 0.0026 | 0.0000 | 0.0001 | 0.0000 |
| 19.51 to 20.49 | 0.0353 | 0.0306 | 0.0000 | 0.0045 | 0.0000 | 0.0002 | 0.0000 |
| 20.49 to 21.46 | 0.0433 | 0.0372 | 0.0000 | 0.0060 | 0.0000 | 0.0001 | 0.0000 |
| 21.46 to 22.44 | 0.0552 | 0.0490 | 0.0000 | 0.0061 | 0.0000 | 0.0001 | 0.0000 |
| 22.44 to 23.41 | 0.0557 | 0.0486 | 0.0000 | 0.0069 | 0.0000 | 0.0001 | 0.0000 |
| 23.41 to 24.39 | 0.0603 | 0.0517 | 0.0000 | 0.0084 | 0.0000 | 0.0001 | 0.0000 |
| 24.39 to 25.36 | 0.0330 | 0.0263 | 0.0000 | 0.0066 | 0.0000 | 0.0000 | 0.0000 |
| 25.36 to 26.34 | 0.0574 | 0.0444 | 0.0000 | 0.0129 | 0.0000 | 0.0000 | 0.0000 |
| 26.34 to 27.32 | 0.0920 | 0.0733 | 0.0000 | 0.0187 | 0.0000 | 0.0000 | 0.0000 |
| 27.32 to 28.29 | 0.0778 | 0.0603 | 0.0000 | 0.0174 | 0.0000 | 0.0000 | 0.0000 |
| 28.29 to 29.27 | 0.0395 | 0.0300 | 0.0000 | 0.0095 | 0.0000 | 0.0000 | 0.0000 |

#### Heat capacity and entropy

With x = hν/kT, a mode adds k·x²eˣ/(eˣ − 1)² to the heat capacity, k[x/(eˣ − 1) − ln(1 − e⁻ˣ)] to the entropy, and hν/2 + kT ln(1 − e⁻ˣ) to the free energy. These are averaged over the mesh, and given per atom. The mean square frequency is 175.88 THz², which corresponds to a Debye temperature of (h/k)·√(5⟨ν²⟩/3) = 822 K.

| T (K) | Free energy (meV) | Energy (meV) | Entropy (k) | Cv (k) | Cv (J/(g K)) |
| --- | --- | --- | --- | --- | --- |
| 0 | 65.74 | 65.74 | 0.0000 | 0.0000 | 0.0000 |
| 30 | 65.59 | 66.06 | 0.1793 | 0.3288 | 0.0567 |
| 40 | 65.39 | 66.40 | 0.2933 | 0.4687 | 0.0808 |
| 50 | 65.09 | 66.86 | 0.4121 | 0.5997 | 0.1034 |
| 75 | 63.88 | 68.48 | 0.7127 | 0.8968 | 0.1546 |
| 100 | 62.02 | 70.70 | 1.0073 | 1.1574 | 0.1995 |
| 125 | 59.54 | 73.44 | 1.2905 | 1.3837 | 0.2386 |
| 150 | 56.47 | 76.64 | 1.5604 | 1.5779 | 0.2720 |
| 200 | 48.65 | 84.14 | 2.0590 | 1.8876 | 0.3254 |
| 250 | 38.80 | 92.79 | 2.5062 | 2.1184 | 0.3652 |
| 300 | 27.12 | 102.31 | 2.9085 | 2.2925 | 0.3952 |
| 350 | 13.79 | 112.49 | 3.2723 | 2.4249 | 0.4181 |
| 400 | −1.03 | 123.16 | 3.6031 | 2.5265 | 0.4356 |
| 450 | −17.22 | 134.23 | 3.9054 | 2.6053 | 0.4492 |
| 500 | −34.65 | 145.59 | 4.1832 | 2.6671 | 0.4598 |
| 600 | −72.88 | 168.98 | 4.6779 | 2.7556 | 0.4751 |
| 700 | −115.08 | 193.00 | 5.1073 | 2.8140 | 0.4852 |
| 800 | −160.76 | 217.43 | 5.4859 | 2.8542 | 0.4921 |
| 900 | −209.51 | 242.16 | 5.8238 | 2.8829 | 0.4970 |
| 1000 | −261.04 | 267.09 | 6.1287 | 2.9040 | 0.5007 |

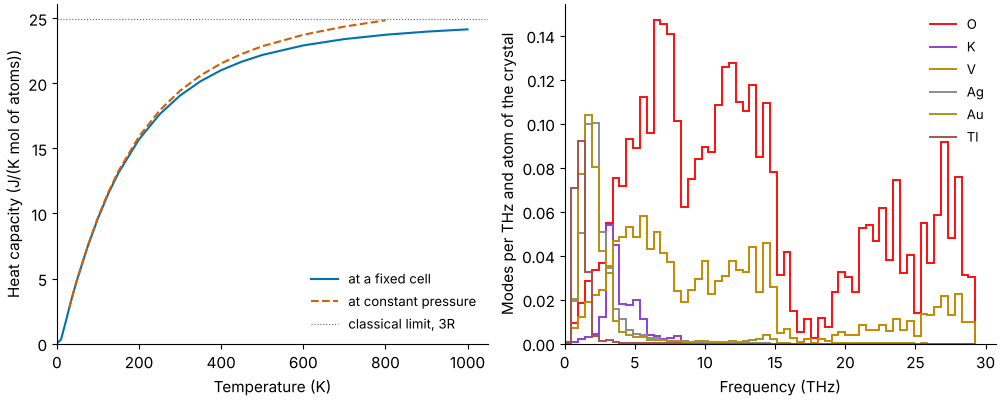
The lattice's heat capacity in ordering F1-3 (left), and the density of the phonons from which it comes, divided among the elements by their shares of each mode's kinetic energy (right). The curve at constant pressure ends before the strain from warming passes 1.7% in the mean or 3% in one direction.

#### Stiffness

The cell was strained by ±0.6% in each of the six Voigt directions, with shears as engineering strains, and its atoms were relaxed each time. x, y and z are the Cartesian axes in which the conventional cell's unit vectors are a = (1.000, −0.002, −0.004), b = (−0.042, 0.999, 0.000), c = (−0.248, −0.361, 0.899). Stresses are in GPa, and positive in tension.

| Strain | xx | yy | zz | yz | xz | xy | Energy (meV/atom) | Largest shift (Å) |
| --- | --- | --- | --- | --- | --- | --- | --- | --- |
| +xx | 0.443 | 0.317 | 0.384 | −0.027 | 0.016 | 0.048 | 0.115 | 0.024 |
| −xx | −0.467 | −0.329 | −0.397 | 0.028 | −0.014 | −0.046 | 0.119 | 0.021 |
| +yy | 0.314 | 0.586 | 0.462 | −0.015 | 0.039 | 0.072 | 0.152 | 0.016 |
| −yy | −0.332 | −0.620 | −0.483 | 0.018 | −0.044 | −0.067 | 0.156 | 0.017 |
| +zz | 0.380 | 0.467 | 0.983 | −0.158 | 0.007 | 0.104 | 0.251 | 0.022 |
| −zz | −0.401 | −0.481 | −1.006 | 0.167 | −0.011 | −0.099 | 0.256 | 0.023 |
| +yz | −0.030 | −0.016 | −0.168 | 0.149 | 0.030 | 0.009 | 0.039 | 0.019 |
| −yz | 0.024 | 0.015 | 0.163 | −0.145 | −0.028 | −0.005 | 0.036 | 0.021 |
| +xz | 0.012 | 0.040 | 0.006 | 0.029 | 0.170 | −0.015 | 0.045 | 0.021 |
| −xz | −0.019 | −0.039 | −0.010 | −0.024 | −0.172 | 0.021 | 0.044 | 0.019 |
| +xy | 0.045 | 0.070 | 0.099 | 0.010 | −0.016 | 0.177 | 0.046 | 0.016 |
| −xy | −0.050 | −0.069 | −0.101 | −0.004 | 0.017 | −0.168 | 0.043 | 0.017 |

Each column of the stiffness is the difference between two such stresses over 0.012. So C₁₁ = (0.443 − (−0.467))/0.012 = 75.8 GPa. Making the matrix symmetric and giving it the relaxed structure's symmetry changes no entry by more than 0.3 GPa.

| C (GPa) | xx | yy | zz | yz | xz | xy |
| --- | --- | --- | --- | --- | --- | --- |
| xx | 75.8 | 53.8 | 65.1 | −4.5 | 2.5 | 7.9 |
| yy | 53.8 | 100.5 | 78.9 | −2.7 | 6.7 | 11.6 |
| zz | 65.1 | 78.9 | 165.7 | −27.4 | 1.4 | 16.8 |
| yz | −4.5 | −2.7 | −27.4 | 24.5 | 4.6 | 1.2 |
| xz | 2.5 | 6.7 | 1.4 | 4.6 | 28.5 | −2.9 |
| xy | 7.9 | 11.6 | 16.8 | 1.2 | −2.9 | 28.7 |

Its least eigenvalue is 14.0 GPa, so it resists every strain. Its inverse is the compliance S, and one over the sum of S's upper left nine entries is the static bulk modulus under even pressure, 63.4 GPa.

#### Grüneisen parameters

The force constants were calculated again in each of the twelve strained cells. A mode with eigenvector e and angular frequency ω then has γᵢ = −⟨e|∂D/∂εᵢ|e⟩/(2ω²) = −∂ln ω/∂εᵢ, where D is the dynamical matrix, and its volume parameter is the mean of γ along x, y and z. The optical modes at Γ are these. Modes within 0.005 THz share their mean. No separate long-range electric term is added to the phonons, so the splitting of longitudinal from transverse optical modes is missing at Γ and rough near it.

| Mode | THz | Mostly | γ xx | γ yy | γ zz | γ volume |
| --- | --- | --- | --- | --- | --- | --- |
| 4 | 0.80 | Tl 88% | 5.36 | 6.24 | 4.98 | 5.53 |
| 5 | 0.94 | Tl 77% | 4.82 | 0.18 | 3.13 | 2.71 |
| 6 | 0.96 | Ag 36% | 8.99 | 3.24 | 9.65 | 7.29 |
| 7 | 1.03 | Au 37% | 2.95 | −0.26 | 3.69 | 2.13 |
| 8 | 1.12 | Tl 56% | 2.43 | 1.92 | −0.63 | 1.24 |
| 9 | 1.19 | Tl 62% | 2.68 | 1.20 | 1.56 | 1.81 |
| 10 | 1.31 | Au 52% | 1.52 | 0.38 | 2.79 | 1.56 |
| 11 | 1.39 | Tl 53% | 2.53 | 1.37 | 2.58 | 2.16 |
| 12 | 1.50 | Ag 50% | 4.06 | 0.94 | −0.28 | 1.57 |
| 13 | 1.54 | Tl 57% | 2.80 | 1.47 | 2.85 | 2.37 |
| 14 | 1.57 | Ag 48% | 3.86 | 1.45 | 4.20 | 3.17 |
| 15 | 1.67 | Au 42% | 3.11 | 0.91 | −1.08 | 0.98 |
| 16 | 1.70 | Au 55% | 2.61 | 0.27 | 0.53 | 1.14 |
| 17 | 1.73 | Au 53% | 1.16 | 0.90 | 0.00 | 0.69 |
| 18 | 1.80 | Ag 43% | 2.91 | 1.02 | 1.43 | 1.79 |
| 19 | 1.90 | Ag 39% | 2.42 | 0.99 | −0.14 | 1.09 |
| 20 | 1.96 | Ag 51% | 2.52 | 1.57 | 0.08 | 1.39 |
| 21 | 2.03 | Au 46% | 2.46 | 1.27 | 0.13 | 1.29 |
| 22 | 2.05 | Ag 44% | 2.13 | 2.95 | 0.89 | 1.99 |
| 23 | 2.16 | Au 38% | 0.82 | 2.15 | 0.23 | 1.07 |
| 24 | 2.21 | Au 40% | 1.08 | 2.78 | 0.44 | 1.43 |
| 25 | 2.25 | Ag 43% | 1.75 | 0.06 | 1.79 | 1.20 |
| 26 | 2.35 | Ag 48% | 1.36 | 1.77 | 0.32 | 1.15 |
| 27 | 2.41 | Ag 46% | 1.06 | 2.36 | 1.12 | 1.51 |
| 28 | 2.49 | Ag 48% | 1.37 | 2.53 | 0.36 | 1.42 |
| 29 | 2.60 | Au 36% | 1.94 | 1.69 | 0.24 | 1.29 |
| 30 | 2.70 | Au 31% | 1.20 | 2.70 | 1.52 | 1.81 |
| 31 | 2.75 | O 41% | 2.52 | 0.40 | −3.05 | −0.05 |
| 32 | 2.88 | Au 28% | 1.72 | 2.26 | 1.22 | 1.73 |
| 33 | 2.95 | Ag 46% | 2.11 | 1.25 | 0.65 | 1.34 |
| 34 | 3.08 | O 36% | 1.36 | 1.01 | 0.79 | 1.05 |
| 35 | 3.18 | K 66% | 2.12 | 2.19 | 1.77 | 2.03 |
| 36 | 3.27 | O 35% | 1.59 | 2.49 | 0.86 | 1.65 |
| 37 | 3.34 | K 44% | 1.33 | 1.91 | 1.14 | 1.46 |
| 38 | 3.39 | O 36% | 2.07 | 2.52 | 1.79 | 2.13 |
| 39 | 3.41 | O 43% | 1.06 | 2.21 | −0.02 | 1.08 |
| 40 | 3.49 | K 38% | 3.16 | 2.17 | 1.45 | 2.26 |
| 41 | 3.59 | O 32% | 1.63 | 3.05 | 1.85 | 2.18 |
| 42 | 3.63 | K 48% | 2.73 | 2.17 | 1.82 | 2.24 |
| 43 | 3.73 | O 33% | 1.82 | 2.90 | 1.15 | 1.95 |
| 44 | 3.79 | O 42% | 1.43 | 2.48 | 1.21 | 1.71 |
| 45 | 3.97 | O 47% | 1.63 | 3.25 | 0.90 | 1.92 |
| 46 | 4.14 | O 50% | 1.67 | 1.85 | 0.02 | 1.18 |
| 47 | 4.17 | V 38% | 1.92 | 3.48 | 1.30 | 2.23 |
| 48 | 4.41 | O 58% | 1.19 | 1.27 | 1.20 | 1.22 |
| 49 | 4.51 | O 59% | 1.37 | 1.78 | 0.90 | 1.35 |
| 50 | 4.60 | O 56% | 1.26 | 2.41 | 0.86 | 1.51 |
| 51 | 4.64 | O 68% | 1.34 | 1.63 | 1.13 | 1.37 |
| 52 | 4.64 | O 48% | 1.43 | 1.66 | 1.10 | 1.40 |
| 53 | 4.76 | O 41% | 1.47 | 2.06 | 0.83 | 1.46 |
| 54 | 4.78 | O 55% | 1.19 | 2.26 | 0.23 | 1.22 |
| 55 | 4.95 | O 54% | 1.39 | 2.53 | −0.41 | 1.17 |
| 56 | 5.10 | O 63% | 0.74 | 1.15 | 0.67 | 0.85 |
| 57 | 5.12 | O 38% | 1.35 | 1.96 | 2.16 | 1.82 |
| 58 | 5.25 | O 60% | 1.16 | 1.89 | 1.05 | 1.37 |
| 59 | 5.34 | O 58% | 1.55 | 1.19 | 0.72 | 1.15 |
| 60 | 5.46 | O 53% | 1.36 | 2.06 | 0.44 | 1.29 |
| 61 | 5.59 | V 57% | 0.98 | 2.01 | 1.79 | 1.59 |
| 62 | 5.66 | O 54% | 1.29 | 1.27 | 0.59 | 1.05 |
| 63 | 5.71 | O 59% | 0.85 | 1.59 | 0.54 | 1.00 |
| 64 | 5.84 | O 63% | 0.89 | 1.60 | 0.33 | 0.94 |
| 65 | 5.96 | O 67% | 1.02 | 1.84 | 0.72 | 1.19 |
| 66 | 6.03 | O 67% | 1.00 | 1.20 | 0.29 | 0.83 |
| 67 | 6.20 | O 76% | 0.43 | 1.20 | 1.21 | 0.94 |
| 68 | 6.31 | O 68% | 0.72 | 1.24 | −0.36 | 0.53 |
| 69 | 6.38 | O 79% | 0.88 | 1.29 | 0.36 | 0.84 |
| 70 | 6.51 | O 72% | 0.65 | 0.97 | 0.05 | 0.56 |
| 71 | 6.52 | O 73% | 1.01 | 1.00 | 0.43 | 0.81 |
| 72 | 6.62 | O 76% | 0.86 | 1.41 | 0.81 | 1.03 |
| 73 | 6.74 | O 74% | 0.95 | 1.52 | 0.54 | 1.00 |
| 74 | 6.82 | O 73% | 0.40 | 1.04 | 0.66 | 0.70 |
| 75 | 6.94 | O 70% | 1.05 | 0.85 | 0.31 | 0.74 |
| 76 | 7.00 | O 75% | 0.57 | 0.75 | 0.58 | 0.63 |
| 77 | 7.03 | O 75% | 0.46 | 0.60 | 0.32 | 0.46 |
| 78 | 7.10 | O 70% | 0.89 | 1.14 | 0.62 | 0.88 |
| 79 | 7.24 | O 79% | 0.94 | 0.91 | 0.51 | 0.79 |
| 80 | 7.30 | O 79% | 0.85 | 0.61 | 0.37 | 0.61 |
| 81 | 7.39 | O 78% | 1.05 | 0.69 | 0.12 | 0.62 |
| 82 | 7.44 | O 81% | 1.13 | 1.03 | 0.59 | 0.92 |
| 83 | 7.46 | O 78% | 1.25 | 0.82 | 0.49 | 0.85 |
| 84 | 7.61 | O 79% | 0.91 | 0.68 | 0.54 | 0.71 |
| 85 | 7.69 | O 76% | 1.08 | 1.29 | 0.89 | 1.09 |
| 86 | 7.80 | O 81% | 0.51 | 1.09 | 0.99 | 0.87 |
| 87 | 7.93 | O 72% | 1.01 | 0.96 | 1.15 | 1.04 |
| 88 | 8.07 | O 77% | 0.65 | 0.68 | 0.45 | 0.59 |
| 89 | 8.19 | O 76% | 0.83 | 0.82 | 1.25 | 0.97 |
| 90 | 8.40 | O 81% | 0.44 | 0.90 | 0.51 | 0.62 |
| 91 | 8.63 | O 78% | 0.08 | 0.43 | 1.37 | 0.63 |
| 92 | 8.76 | O 82% | 0.34 | 0.94 | 1.05 | 0.78 |
| 93 | 8.77 | O 81% | 0.57 | 0.69 | 0.57 | 0.61 |
| 94 | 9.06 | O 88% | 0.44 | 0.47 | 0.46 | 0.46 |
| 95 | 9.32 | O 78% | 0.43 | 0.65 | 0.10 | 0.39 |
| 96 | 9.43 | O 80% | 0.43 | 0.88 | 0.62 | 0.64 |
| 97 | 9.48 | O 63% | 0.37 | 0.30 | 0.42 | 0.36 |
| 98 | 9.62 | O 61% | 0.38 | 0.51 | 0.63 | 0.51 |
| 99 | 9.73 | O 82% | 0.39 | 0.65 | 0.48 | 0.51 |
| 100 | 10.09 | O 71% | 0.50 | 0.59 | 0.17 | 0.42 |
| 101 | 10.20 | O 86% | 0.52 | 0.69 | 0.41 | 0.54 |
| 102 | 10.44 | O 91% | 0.47 | 0.58 | −0.30 | 0.25 |
| 103 | 10.58 | O 89% | 0.24 | 0.40 | −0.21 | 0.14 |
| 104 | 10.92 | O 78% | 0.16 | 0.54 | 0.04 | 0.25 |
| 105 | 11.02 | O 93% | 0.40 | 0.71 | 0.25 | 0.45 |
| 106 | 11.11 | O 86% | 0.39 | 0.78 | 0.47 | 0.55 |
| 107 | 11.15 | O 81% | 0.36 | 0.66 | 0.60 | 0.54 |
| 108 | 11.28 | O 78% | 0.58 | 0.77 | 0.97 | 0.77 |
| 109 | 11.38 | O 87% | 0.41 | 0.81 | 0.66 | 0.63 |
| 110 | 11.49 | O 80% | 0.57 | 0.78 | 0.90 | 0.75 |
| 111 | 11.58 | O 77% | 0.37 | 0.53 | 0.28 | 0.40 |
| 112 | 11.64 | O 82% | 0.23 | 0.70 | 0.40 | 0.44 |
| 113 | 11.81 | O 75% | 0.26 | 0.59 | 0.62 | 0.49 |
| 114 | 11.85 | O 64% | 0.40 | 0.72 | 1.53 | 0.89 |
| 115 | 11.94 | O 65% | 0.29 | 0.60 | 1.11 | 0.67 |
| 116 | 12.04 | O 64% | 0.49 | 0.75 | 1.55 | 0.93 |
| 117 | 12.20 | O 62% | 0.41 | 0.51 | 0.89 | 0.60 |
| 118 | 12.22 | O 73% | 0.34 | 0.56 | 0.82 | 0.58 |
| 119 | 12.32 | O 74% | 0.30 | 0.44 | 0.48 | 0.41 |
| 120 | 12.39 | O 56% | 0.34 | 0.29 | 0.64 | 0.43 |
| 121 | 12.52 | O 53% | 0.40 | 0.39 | 1.06 | 0.62 |
| 122 | 12.63 | O 62% | 0.48 | 0.58 | 1.02 | 0.69 |
| 123 | 12.67 | O 83% | 0.40 | 0.42 | 0.39 | 0.40 |
| 124 | 12.74 | O 60% | 0.41 | 0.33 | 0.28 | 0.34 |
| 125 | 12.88 | O 60% | 0.32 | 0.56 | 0.68 | 0.52 |
| 126 | 13.09 | O 79% | 0.47 | 0.63 | 0.62 | 0.57 |
| 127 | 13.19 | O 74% | 0.31 | 0.61 | 0.69 | 0.53 |
| 128 | 13.27 | O 65% | 0.50 | 0.54 | 0.44 | 0.49 |
| 129 | 13.35 | O 57% | 0.23 | 0.40 | 0.77 | 0.47 |
| 130 | 13.44 | O 77% | 0.37 | 0.59 | 0.73 | 0.56 |
| 131 | 13.61 | O 83% | 0.55 | 0.34 | 0.12 | 0.33 |
| 132 | 13.73 | O 84% | 0.42 | 0.38 | 0.47 | 0.42 |
| 133 | 13.81 | O 77% | 0.63 | 0.66 | 1.04 | 0.78 |
| 134 | 13.95 | O 66% | 0.39 | 0.57 | 0.98 | 0.64 |
| 135 | 14.06 | O 71% | 0.49 | 0.34 | 0.34 | 0.39 |
| 136 | 14.22 | O 70% | 0.49 | 0.55 | 0.76 | 0.60 |
| 137 | 14.37 | O 82% | 0.43 | 0.48 | 0.38 | 0.43 |
| 138 | 14.41 | O 69% | 0.87 | 0.82 | 1.23 | 0.97 |
| 139 | 14.52 | O 76% | 0.81 | 0.85 | 1.16 | 0.94 |
| 140 | 14.61 | O 86% | 0.70 | 0.83 | 1.55 | 1.02 |
| 141 | 14.74 | O 77% | 0.57 | 0.71 | 1.07 | 0.78 |
| 142 | 14.83 | O 84% | 0.89 | 1.00 | 2.30 | 1.39 |
| 143 | 15.04 | O 86% | 0.40 | 0.32 | 0.97 | 0.57 |
| 144 | 15.59 | O 90% | 1.20 | 1.56 | 3.86 | 2.20 |
| 145 | 15.72 | O 85% | 0.45 | 0.33 | 0.82 | 0.53 |
| 146 | 15.99 | O 84% | 0.43 | 0.36 | 0.78 | 0.52 |
| 147 | 19.36 | O 87% | 0.84 | 0.52 | 2.07 | 1.15 |
| 148 | 19.76 | O 85% | 0.80 | 0.42 | 1.82 | 1.02 |
| 149 | 20.22 | O 93% | 0.87 | 0.63 | 2.16 | 1.22 |
| 150 | 20.42 | O 85% | 0.72 | 0.66 | 1.57 | 0.98 |
| 151 | 21.08 | O 86% | 0.66 | 0.61 | 1.76 | 1.01 |
| 152 | 21.30 | O 85% | 0.57 | 0.57 | 1.73 | 0.96 |
| 153 | 21.72 | O 95% | 0.65 | 0.89 | 2.33 | 1.29 |
| 154 | 21.90 | O 87% | 0.66 | 0.53 | 1.60 | 0.93 |
| 155 | 22.07 | O 86% | 0.52 | 0.45 | 1.30 | 0.76 |
| 156 | 22.48 | O 86% | 0.47 | 0.39 | 1.13 | 0.66 |
| 157 | 22.65 | O 88% | 0.51 | 0.61 | 1.62 | 0.92 |
| 158 | 22.90 | O 86% | 0.35 | 0.29 | 1.15 | 0.59 |
| 159 | 23.56 | O 83% | 0.30 | 0.38 | 1.19 | 0.62 |
| 160 | 23.65 | O 90% | 0.51 | 0.62 | 1.35 | 0.83 |
| 161 | 23.85 | O 87% | 0.50 | 0.54 | 1.40 | 0.81 |
| 162 | 24.05 | O 84% | 0.23 | 0.52 | 0.95 | 0.57 |
| 163 | 24.37 | O 83% | 0.25 | 0.41 | 0.76 | 0.47 |
| 164 | 24.84 | O 79% | 0.14 | 0.22 | 0.66 | 0.34 |
| 165 | 25.52 | O 83% | 0.13 | 0.07 | 0.68 | 0.29 |
| 166 | 25.72 | O 75% | 0.11 | 0.17 | 0.50 | 0.26 |
| 167 | 25.98 | O 74% | 0.14 | 0.16 | 0.57 | 0.29 |
| 168 | 26.21 | O 73% | 0.17 | 0.36 | 0.46 | 0.33 |
| 169 | 26.55 | O 75% | 0.19 | 0.11 | 0.55 | 0.28 |
| 170 | 26.60 | O 81% | 0.03 | 0.18 | 0.32 | 0.18 |
| 171 | 26.88 | O 82% | 0.09 | 0.22 | 0.51 | 0.27 |
| 172 | 27.09 | O 81% | 0.03 | 0.27 | 0.40 | 0.23 |
| 173 | 27.21 | O 82% | 0.18 | 0.34 | 0.40 | 0.30 |
| 174 | 27.49 | O 80% | 0.04 | 0.24 | 0.42 | 0.23 |
| 175 | 27.61 | O 78% | −0.11 | 0.19 | 0.30 | 0.13 |
| 176 | 27.85 | O 77% | −0.04 | 0.34 | 0.15 | 0.15 |
| 177 | 28.00 | O 77% | −0.06 | 0.05 | 0.19 | 0.06 |
| 178 | 28.26 | O 77% | −0.04 | 0.08 | 0.27 | 0.10 |
| 179 | 28.64 | O 77% | −0.05 | 0.05 | 0.21 | 0.07 |
| 180 | 29.08 | O 76% | −0.02 | 0.18 | 0.19 | 0.12 |

Over the whole mesh, with the branches numbered by frequency at each wave vector:

| Branch | Range (THz) | Mean γ | Its standard deviation | Heat capacity at 300 K (k) | Mostly |
| --- | --- | --- | --- | --- | --- |
| 1 | 0.14 to 0.76 | 4.74 | 1.36 | 0.999 | Tl 66% |
| 2 | 0.26 to 0.91 | 3.66 | 1.11 | 0.999 | Tl 45% |
| 3 | 0.52 to 0.96 | 3.67 | 1.03 | 0.998 | Tl 54% |
| 4 | 0.82 to 1.02 | 3.29 | 0.82 | 0.998 | Tl 51% |
| 5 | 0.92 to 1.12 | 2.17 | 1.38 | 0.998 | Tl 40% |
| 6 | 0.97 to 1.18 | 1.66 | 1.29 | 0.997 | Tl 36% |
| 7 | 1.04 to 1.23 | 1.56 | 0.58 | 0.997 | Tl 40% |
| 8 | 1.12 to 1.29 | 1.59 | 0.56 | 0.997 | Tl 41% |
| 9 | 1.20 to 1.35 | 1.37 | 0.55 | 0.996 | Au 37% |
| 10 | 1.29 to 1.40 | 1.57 | 0.54 | 0.996 | Au 36% |
| 11 | 1.38 to 1.48 | 1.80 | 0.50 | 0.996 | Tl 43% |
| 12 | 1.41 to 1.53 | 1.91 | 0.57 | 0.995 | Tl 30% |
| 13 | 1.49 to 1.57 | 2.33 | 0.58 | 0.995 | Ag 44% |
| 14 | 1.54 to 1.65 | 2.16 | 0.65 | 0.995 | Ag 40% |
| 15 | 1.56 to 1.70 | 1.81 | 0.74 | 0.994 | Au 35% |
| 16 | 1.65 to 1.77 | 1.45 | 0.67 | 0.994 | Au 43% |
| 17 | 1.70 to 1.83 | 1.44 | 0.45 | 0.993 | Au 45% |
| 18 | 1.77 to 1.89 | 1.38 | 0.37 | 0.993 | Au 46% |
| 19 | 1.83 to 1.93 | 1.57 | 0.33 | 0.992 | Au 40% |
| 20 | 1.90 to 2.01 | 1.51 | 0.38 | 0.992 | Au 39% |
| 21 | 1.96 to 2.07 | 1.48 | 0.40 | 0.991 | Ag 39% |
| 22 | 2.05 to 2.15 | 1.52 | 0.35 | 0.991 | Ag 39% |
| 23 | 2.12 to 2.21 | 1.41 | 0.27 | 0.990 | Ag 39% |
| 24 | 2.17 to 2.26 | 1.36 | 0.31 | 0.990 | Ag 40% |
| 25 | 2.22 to 2.32 | 1.30 | 0.30 | 0.989 | Ag 44% |
| 26 | 2.29 to 2.40 | 1.31 | 0.22 | 0.988 | Ag 46% |
| 27 | 2.35 to 2.48 | 1.44 | 0.22 | 0.988 | Ag 43% |
| 28 | 2.46 to 2.65 | 1.30 | 0.31 | 0.987 | Ag 36% |
| 29 | 2.56 to 2.75 | 1.25 | 0.38 | 0.985 | Ag 30% |
| 30 | 2.64 to 2.82 | 1.27 | 0.26 | 0.984 | Ag 30% |
| 31 | 2.70 to 2.91 | 1.20 | 0.28 | 0.983 | Ag 26% |
| 32 | 2.82 to 3.01 | 1.21 | 0.16 | 0.982 | Ag 27% |
| 33 | 2.89 to 3.08 | 1.23 | 0.17 | 0.981 | Au 28% |
| 34 | 2.98 to 3.15 | 1.27 | 0.24 | 0.980 | K 24% |
| 35 | 3.05 to 3.21 | 1.45 | 0.29 | 0.979 | K 34% |
| 36 | 3.16 to 3.29 | 1.53 | 0.28 | 0.978 | K 30% |
| 37 | 3.21 to 3.38 | 1.75 | 0.29 | 0.977 | O 32% |
| 38 | 3.34 to 3.46 | 1.75 | 0.29 | 0.976 | O 32% |
| 39 | 3.39 to 3.55 | 1.71 | 0.32 | 0.975 | O 35% |
| 40 | 3.50 to 3.62 | 1.87 | 0.31 | 0.974 | O 36% |
| 41 | 3.56 to 3.73 | 1.86 | 0.32 | 0.972 | O 39% |
| 42 | 3.61 to 3.82 | 1.98 | 0.31 | 0.971 | O 38% |
| 43 | 3.64 to 3.94 | 1.73 | 0.23 | 0.970 | O 44% |
| 44 | 3.71 to 4.04 | 1.66 | 0.24 | 0.968 | O 45% |
| 45 | 3.91 to 4.08 | 1.79 | 0.27 | 0.967 | O 45% |
| 46 | 3.98 to 4.17 | 1.69 | 0.21 | 0.965 | O 47% |
| 47 | 4.05 to 4.27 | 1.85 | 0.22 | 0.963 | O 45% |
| 48 | 4.22 to 4.44 | 1.73 | 0.28 | 0.961 | O 49% |
| 49 | 4.34 to 4.59 | 1.54 | 0.26 | 0.959 | O 52% |
| 50 | 4.44 to 4.65 | 1.47 | 0.21 | 0.957 | O 53% |
| 51 | 4.52 to 4.74 | 1.37 | 0.20 | 0.955 | O 55% |
| 52 | 4.64 to 4.85 | 1.38 | 0.17 | 0.954 | O 54% |
| 53 | 4.73 to 4.93 | 1.37 | 0.15 | 0.952 | O 53% |
| 54 | 4.80 to 5.02 | 1.30 | 0.22 | 0.950 | O 54% |
| 55 | 4.87 to 5.10 | 1.24 | 0.24 | 0.948 | O 52% |
| 56 | 5.01 to 5.18 | 1.15 | 0.24 | 0.947 | O 52% |
| 57 | 5.11 to 5.31 | 1.16 | 0.18 | 0.944 | O 54% |
| 58 | 5.21 to 5.42 | 1.18 | 0.17 | 0.942 | O 57% |
| 59 | 5.29 to 5.53 | 1.07 | 0.16 | 0.940 | O 59% |
| 60 | 5.38 to 5.63 | 1.03 | 0.18 | 0.938 | O 61% |
| 61 | 5.49 to 5.72 | 1.10 | 0.16 | 0.936 | O 59% |
| 62 | 5.60 to 5.78 | 1.07 | 0.19 | 0.934 | O 59% |
| 63 | 5.63 to 5.87 | 1.03 | 0.20 | 0.932 | O 60% |
| 64 | 5.73 to 5.96 | 0.99 | 0.15 | 0.930 | O 63% |
| 65 | 5.90 to 6.09 | 0.95 | 0.13 | 0.927 | O 63% |
| 66 | 5.95 to 6.23 | 0.89 | 0.10 | 0.924 | O 65% |
| 67 | 6.10 to 6.32 | 0.81 | 0.12 | 0.922 | O 65% |
| 68 | 6.19 to 6.40 | 0.78 | 0.14 | 0.919 | O 68% |
| 69 | 6.31 to 6.47 | 0.79 | 0.11 | 0.917 | O 72% |
| 70 | 6.46 to 6.56 | 0.90 | 0.11 | 0.914 | O 71% |
| 71 | 6.53 to 6.63 | 0.83 | 0.10 | 0.913 | O 71% |
| 72 | 6.58 to 6.69 | 0.94 | 0.13 | 0.911 | O 71% |
| 73 | 6.64 to 6.78 | 0.86 | 0.13 | 0.909 | O 73% |
| 74 | 6.74 to 6.87 | 0.85 | 0.11 | 0.907 | O 73% |
| 75 | 6.83 to 7.00 | 0.83 | 0.10 | 0.904 | O 75% |
| 76 | 6.90 to 7.04 | 0.79 | 0.10 | 0.902 | O 76% |
| 77 | 7.02 to 7.13 | 0.81 | 0.09 | 0.900 | O 74% |
| 78 | 7.07 to 7.24 | 0.77 | 0.10 | 0.897 | O 75% |
| 79 | 7.17 to 7.31 | 0.72 | 0.09 | 0.895 | O 78% |
| 80 | 7.27 to 7.40 | 0.74 | 0.10 | 0.893 | O 78% |
| 81 | 7.34 to 7.46 | 0.78 | 0.12 | 0.891 | O 78% |
| 82 | 7.41 to 7.59 | 0.79 | 0.11 | 0.888 | O 78% |
| 83 | 7.48 to 7.66 | 0.81 | 0.12 | 0.887 | O 77% |
| 84 | 7.62 to 7.74 | 0.90 | 0.11 | 0.883 | O 74% |
| 85 | 7.70 to 7.87 | 0.82 | 0.14 | 0.881 | O 77% |
| 86 | 7.81 to 7.98 | 0.92 | 0.18 | 0.877 | O 78% |
| 87 | 7.93 to 8.10 | 1.03 | 0.16 | 0.873 | O 78% |
| 88 | 8.06 to 8.30 | 0.78 | 0.16 | 0.870 | O 77% |
| 89 | 8.14 to 8.43 | 0.70 | 0.09 | 0.866 | O 75% |
| 90 | 8.37 to 8.63 | 0.70 | 0.10 | 0.859 | O 73% |
| 91 | 8.50 to 8.89 | 0.62 | 0.09 | 0.853 | O 73% |
| 92 | 8.59 to 8.96 | 0.65 | 0.08 | 0.849 | O 74% |
| 93 | 8.85 to 9.12 | 0.53 | 0.11 | 0.843 | O 76% |
| 94 | 9.07 to 9.29 | 0.53 | 0.17 | 0.838 | O 75% |
| 95 | 9.24 to 9.44 | 0.47 | 0.17 | 0.833 | O 74% |
| 96 | 9.40 to 9.63 | 0.51 | 0.11 | 0.828 | O 73% |
| 97 | 9.50 to 9.81 | 0.57 | 0.08 | 0.822 | O 71% |
| 98 | 9.64 to 9.90 | 0.48 | 0.09 | 0.819 | O 66% |
| 99 | 9.72 to 10.05 | 0.52 | 0.08 | 0.816 | O 69% |
| 100 | 9.94 to 10.17 | 0.51 | 0.09 | 0.811 | O 69% |
| 101 | 10.00 to 10.24 | 0.51 | 0.05 | 0.807 | O 76% |
| 102 | 10.20 to 10.45 | 0.37 | 0.13 | 0.799 | O 83% |
| 103 | 10.28 to 10.63 | 0.35 | 0.16 | 0.796 | O 80% |
| 104 | 10.39 to 10.93 | 0.43 | 0.08 | 0.789 | O 74% |
| 105 | 10.47 to 11.01 | 0.54 | 0.22 | 0.786 | O 74% |
| 106 | 10.62 to 11.11 | 0.44 | 0.09 | 0.782 | O 80% |
| 107 | 10.77 to 11.18 | 0.55 | 0.15 | 0.778 | O 76% |
| 108 | 10.88 to 11.25 | 0.55 | 0.18 | 0.775 | O 81% |
| 109 | 11.05 to 11.40 | 0.49 | 0.08 | 0.769 | O 80% |
| 110 | 11.15 to 11.52 | 0.49 | 0.14 | 0.766 | O 81% |
| 111 | 11.33 to 11.58 | 0.47 | 0.08 | 0.761 | O 78% |
| 112 | 11.47 to 11.66 | 0.47 | 0.06 | 0.758 | O 80% |
| 113 | 11.59 to 11.77 | 0.57 | 0.05 | 0.754 | O 79% |
| 114 | 11.68 to 11.89 | 0.62 | 0.16 | 0.751 | O 75% |
| 115 | 11.75 to 11.97 | 0.52 | 0.08 | 0.748 | O 79% |
| 116 | 11.85 to 12.06 | 0.60 | 0.11 | 0.744 | O 74% |
| 117 | 11.94 to 12.19 | 0.55 | 0.15 | 0.740 | O 76% |
| 118 | 12.06 to 12.28 | 0.49 | 0.06 | 0.736 | O 79% |
| 119 | 12.14 to 12.38 | 0.48 | 0.06 | 0.733 | O 75% |
| 120 | 12.35 to 12.44 | 0.46 | 0.04 | 0.728 | O 78% |
| 121 | 12.46 to 12.63 | 0.43 | 0.07 | 0.724 | O 77% |
| 122 | 12.53 to 12.69 | 0.49 | 0.08 | 0.720 | O 75% |
| 123 | 12.66 to 12.95 | 0.48 | 0.08 | 0.714 | O 79% |
| 124 | 12.74 to 13.00 | 0.56 | 0.09 | 0.710 | O 73% |
| 125 | 12.92 to 13.13 | 0.51 | 0.06 | 0.704 | O 74% |
| 126 | 13.07 to 13.21 | 0.51 | 0.06 | 0.701 | O 78% |
| 127 | 13.12 to 13.26 | 0.48 | 0.07 | 0.699 | O 76% |
| 128 | 13.20 to 13.37 | 0.54 | 0.08 | 0.696 | O 72% |
| 129 | 13.26 to 13.50 | 0.51 | 0.10 | 0.691 | O 70% |
| 130 | 13.42 to 13.58 | 0.55 | 0.07 | 0.688 | O 67% |
| 131 | 13.53 to 13.69 | 0.49 | 0.10 | 0.683 | O 76% |
| 132 | 13.66 to 13.80 | 0.43 | 0.05 | 0.679 | O 81% |
| 133 | 13.81 to 13.97 | 0.59 | 0.08 | 0.674 | O 79% |
| 134 | 13.94 to 14.14 | 0.62 | 0.05 | 0.668 | O 71% |
| 135 | 14.07 to 14.38 | 0.61 | 0.10 | 0.660 | O 66% |
| 136 | 14.21 to 14.48 | 0.62 | 0.06 | 0.656 | O 69% |
| 137 | 14.32 to 14.55 | 0.68 | 0.09 | 0.653 | O 70% |
| 138 | 14.42 to 14.60 | 0.81 | 0.08 | 0.650 | O 65% |
| 139 | 14.51 to 14.71 | 0.75 | 0.07 | 0.647 | O 72% |
| 140 | 14.59 to 14.77 | 0.80 | 0.12 | 0.644 | O 72% |
| 141 | 14.71 to 14.90 | 0.71 | 0.07 | 0.640 | O 74% |
| 142 | 14.87 to 15.20 | 0.80 | 0.45 | 0.632 | O 79% |
| 143 | 15.08 to 15.56 | 0.75 | 0.23 | 0.618 | O 86% |
| 144 | 15.67 to 15.94 | 0.86 | 0.38 | 0.604 | O 86% |
| 145 | 15.75 to 17.65 | 1.51 | 0.33 | 0.576 | O 86% |
| 146 | 16.02 to 19.12 | 1.29 | 0.45 | 0.543 | O 85% |
| 147 | 18.39 to 19.74 | 1.29 | 0.13 | 0.483 | O 85% |
| 148 | 19.26 to 20.05 | 1.08 | 0.12 | 0.462 | O 85% |
| 149 | 19.90 to 20.63 | 1.10 | 0.09 | 0.446 | O 88% |
| 150 | 20.36 to 21.06 | 0.96 | 0.11 | 0.433 | O 86% |
| 151 | 21.01 to 21.38 | 0.92 | 0.06 | 0.416 | O 86% |
| 152 | 21.14 to 21.60 | 1.02 | 0.05 | 0.409 | O 87% |
| 153 | 21.54 to 21.89 | 1.03 | 0.11 | 0.399 | O 89% |
| 154 | 21.82 to 22.27 | 1.08 | 0.12 | 0.390 | O 90% |
| 155 | 21.99 to 22.41 | 0.89 | 0.10 | 0.383 | O 87% |
| 156 | 22.39 to 22.72 | 0.91 | 0.12 | 0.373 | O 88% |
| 157 | 22.60 to 22.94 | 0.69 | 0.10 | 0.366 | O 88% |
| 158 | 22.86 to 23.37 | 0.62 | 0.10 | 0.358 | O 86% |
| 159 | 23.22 to 23.55 | 0.76 | 0.08 | 0.348 | O 87% |
| 160 | 23.53 to 23.77 | 0.79 | 0.06 | 0.341 | O 87% |
| 161 | 23.71 to 23.95 | 0.71 | 0.07 | 0.336 | O 86% |
| 162 | 24.02 to 24.35 | 0.56 | 0.03 | 0.325 | O 83% |
| 163 | 24.38 to 24.77 | 0.38 | 0.08 | 0.316 | O 80% |
| 164 | 24.70 to 25.01 | 0.39 | 0.04 | 0.307 | O 79% |
| 165 | 25.50 to 25.62 | 0.31 | 0.04 | 0.290 | O 86% |
| 166 | 25.64 to 25.86 | 0.23 | 0.03 | 0.286 | O 74% |
| 167 | 25.91 to 26.11 | 0.30 | 0.02 | 0.278 | O 73% |
| 168 | 26.13 to 26.62 | 0.32 | 0.04 | 0.270 | O 75% |
| 169 | 26.51 to 26.70 | 0.22 | 0.05 | 0.264 | O 79% |
| 170 | 26.61 to 26.91 | 0.25 | 0.03 | 0.260 | O 79% |
| 171 | 26.87 to 27.01 | 0.27 | 0.02 | 0.257 | O 82% |
| 172 | 27.06 to 27.18 | 0.24 | 0.02 | 0.253 | O 80% |
| 173 | 27.19 to 27.33 | 0.26 | 0.02 | 0.249 | O 81% |
| 174 | 27.36 to 27.64 | 0.17 | 0.02 | 0.244 | O 79% |
| 175 | 27.62 to 27.89 | 0.15 | 0.03 | 0.238 | O 78% |
| 176 | 27.85 to 28.04 | 0.08 | 0.04 | 0.233 | O 77% |
| 177 | 27.99 to 28.30 | 0.18 | 0.06 | 0.231 | O 77% |
| 178 | 28.17 to 28.40 | 0.13 | 0.05 | 0.227 | O 77% |
| 179 | 28.62 to 28.82 | 0.06 | 0.03 | 0.218 | O 76% |
| 180 | 29.02 to 29.26 | 0.10 | 0.02 | 0.210 | O 76% |

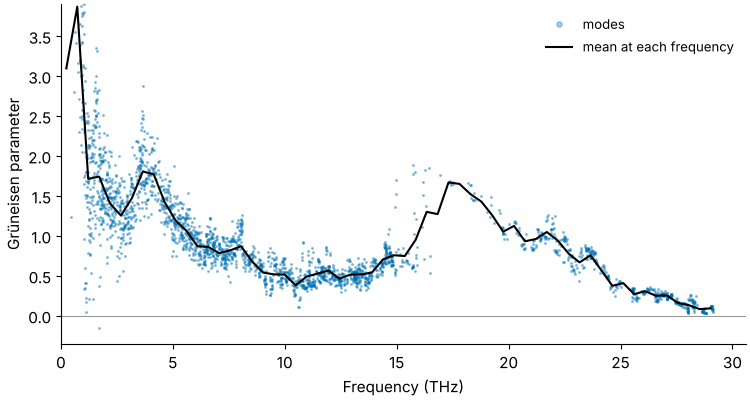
The volume Grüneisen parameters of 2,500 modes of ordering F1-3 picked at random from the mesh, of which 18 lie outside the plot. A positive one softens as the crystal swells. Modes with a negative one hold 0.1% of the heat capacity at 300 K.

#### Expansion to first order

Warming at a fixed cell builds up a thermal pressure, positive in compression, whose slope with temperature is Σ c·γᵢ/V over the modes, where c is a mode's heat capacity. Letting the cell yield turns that into α = S·Σ c·γ/V. At 300 K, Cv = 2.2925 k per atom and V = 13.589 Å³ per atom, so Cv/V = 2.3291 MPa/K.

| Direction | γ, weighted by heat capacity | Thermal pressure's slope (MPa/K) | α (10⁻⁶/K) |
| --- | --- | --- | --- |
| xx | 1.223 | 2.848 | 30.57 |
| yy | 1.213 | 2.825 | 14.25 |
| zz | 0.887 | 2.066 | 1.50 |
| yz | 0.246 | 0.573 | 34.51 |
| xz | 0.090 | 0.210 | −6.42 |
| xy | −0.041 | −0.095 | −20.36 |

The first three add up to a volume coefficient of 46.3×10⁻⁶/K, and the shears are engineering strains. The tensor's principal values are −10.8, 18.1, 39.0×10⁻⁶/K. Zero-point motion alone swells the static cell by 0.64% in volume. The heat capacity at constant pressure adds T·V·α·C·α, which is 0.0445 k per atom at 300 K.

| T (K) | γ = αBV/Cv | α along a (10⁻⁶/K) | along b | along c | α volume | Volume over the static one (%) | Cp (J/(K mol of atoms)) |
| --- | --- | --- | --- | --- | --- | --- | --- |
| 30 | 2.686 | 13.56 | −0.22 | −1.08 | 14.16 | 0.659 | 2.738 |
| 40 | 2.495 | 16.96 | 1.21 | −2.29 | 18.75 | 0.675 | 3.907 |
| 50 | 2.346 | 19.45 | 2.88 | −3.37 | 22.55 | 0.696 | 5.002 |
| 75 | 2.056 | 23.46 | 6.64 | −5.38 | 29.55 | 0.762 | 7.498 |
| 100 | 1.842 | 25.83 | 9.32 | −6.56 | 34.17 | 0.842 | 9.696 |
| 125 | 1.686 | 27.34 | 11.15 | −7.19 | 37.39 | 0.931 | 11.612 |
| 150 | 1.572 | 28.36 | 12.40 | −7.47 | 39.75 | 1.028 | 13.263 |
| 200 | 1.419 | 29.60 | 13.88 | −7.42 | 42.94 | 1.235 | 15.913 |
| 250 | 1.324 | 30.27 | 14.66 | −7.06 | 44.96 | 1.455 | 17.908 |
| 300 | 1.260 | 30.64 | 15.12 | −6.64 | 46.32 | 1.684 | 19.431 |
| 350 | 1.216 | 30.87 | 15.40 | −6.25 | 47.26 | 1.918 | 20.607 |
| 400 | 1.184 | 31.00 | 15.60 | −5.92 | 47.95 | 2.156 | 21.527 |
| 450 | 1.160 | 31.09 | 15.73 | −5.65 | 48.46 | 2.397 | 22.257 |
| 500 | 1.142 | 31.15 | 15.83 | −5.43 | 48.84 | 2.640 | 22.845 |
| 600 | 1.118 | 31.22 | 15.96 | −5.10 | 49.37 | 3.132 | 23.728 |
| 700 | 1.102 | 31.26 | 16.05 | −4.88 | 49.71 | 3.627 | 24.359 |
| 800 | 1.092 | 31.28 | 16.10 | −4.73 | 49.94 | 4.125 | 24.839 |

Under 30 K the mesh is too coarse for the few modes that count. By 900 K the strain from warming has passed 1.7% in the mean or 3% in one direction, and a theory of first order gives no value.

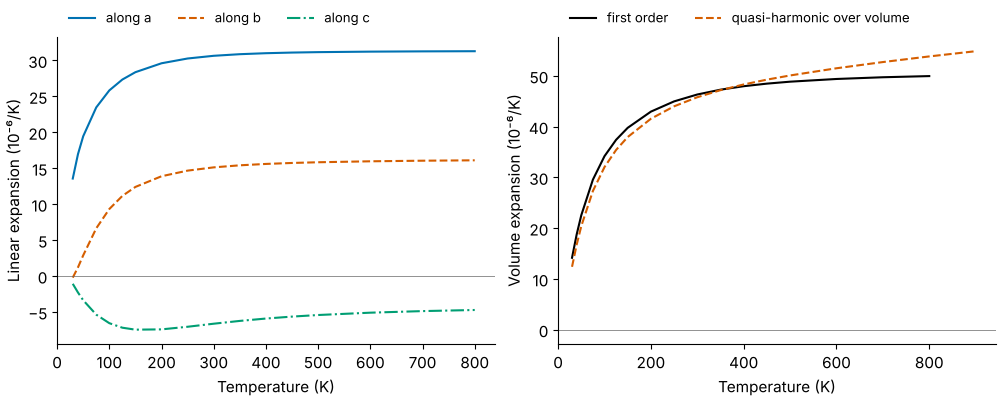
The coefficients of thermal expansion of ordering F1-3, along the conventional cell's axes to first order (left) and of its volume (right). The first-order curves end before the strain from warming passes 1.7% in the mean or 3% in one direction. The quasi-harmonic curve ends where its least free energy leaves the volumes in the fit, or at 1,000 K.

#### The quasi-harmonic approximation over volume

At each of these volumes the cell's shape and the atoms were relaxed in the static potential, and the phonons were calculated again. Energies are in meV per atom, the static one being measured from the static minimum.

| Change (%) | Volume (Å³/atom) | Static energy | Static pressure (GPa) | Lowest mode (THz) | Mean (THz) | Phonons' free energy at 0 K | 300 K | 600 K | 900 K | In the fit |
| --- | --- | --- | --- | --- | --- | --- | --- | --- | --- | --- |
| −3.5 | 13.114 | 3.64 | 2.567 | 0.18 | 10.811 | 67.07 | 30.29 | −67.05 | −200.92 | yes |
| −2.0 | 13.318 | 1.14 | 1.382 | 0.16 | 10.713 | 66.46 | 28.85 | −69.70 | −204.82 | yes |
| −1.0 | 13.454 | 0.28 | 0.663 | 0.15 | 10.653 | 66.09 | 27.96 | −71.34 | −207.24 | yes |
| 0.0 | 13.589 | 0.00 | 0.000 | 0.15 | 10.597 | 65.74 | 27.12 | −72.88 | −209.51 | yes |
| 1.0 | 13.725 | 0.26 | −0.605 | 0.14 | 10.545 | 65.42 | 26.32 | −74.36 | −211.69 | yes |
| 2.0 | 13.861 | 1.01 | −1.155 | 0.15 | 10.495 | 65.11 | 25.51 | −75.88 | −213.95 | yes |
| 3.5 | 14.065 | 2.94 | −1.864 | 0.13 | 10.428 | 64.69 | 24.31 | −78.13 | −217.27 | yes |
| 5.0 | 14.269 | 5.70 | −2.447 | 0.10 | 10.371 | 64.34 | 23.21 | −80.22 | −220.38 | yes |
| 7.0 | 14.541 | 10.32 | −2.922 | 0.15i | 10.322 | 64.03 | 21.94 | −82.68 | −224.03 | no |
| 9.5 | 14.880 | 14.09 | −2.512 | 0.08 | 10.409 | 64.57 | 23.67 | −79.44 | −219.25 | no |

Modes that are imaginary or under 0.1 THz are left out of the sums, and take their entropy with them. So the fit uses the longest run of volumes round the static one in which a real lowest mode keeps a third of its frequency, the share that is left out changes by under 0.05%, the cell relaxed, and the results lie on smooth curves.

The static energy is fitted by a third-order Birch–Murnaghan curve, which gives the calculated pressures within 0.03 GPa, and the phonons' free energy by a parabola, which misses it at 300 K by at most 0.033 meV per atom. Their sum F is least at the equilibrium volume. There B = V·∂²F/∂V², α = (∂s/∂V)/B with s the entropy, and Cp = Cv + T·V·B·α².

| T (K) | Volume (Å³/atom) | B (GPa) | α volume (10⁻⁶/K) | The same to first order | Cp (J/(K mol of atoms)) |
| --- | --- | --- | --- | --- | --- |
| 0 | 13.6740 | 62.2 | 0.0 | 0.0 | 0.000 |
| 50 | 13.6807 | 61.8 | 20.4 | 22.6 | 5.054 |
| 75 | 13.6887 | 61.5 | 27.3 | 29.5 | 7.547 |
| 100 | 13.6991 | 61.1 | 32.0 | 34.2 | 9.737 |
| 125 | 13.7107 | 60.6 | 35.4 | 37.4 | 11.644 |
| 150 | 13.7231 | 60.2 | 37.9 | 39.8 | 13.288 |
| 200 | 13.7505 | 59.4 | 41.5 | 42.9 | 15.923 |
| 250 | 13.7800 | 58.5 | 44.0 | 45.0 | 17.904 |
| 300 | 13.8109 | 57.6 | 45.8 | 46.3 | 19.415 |
| 350 | 13.8432 | 56.7 | 47.2 | 47.3 | 20.580 |
| 400 | 13.8762 | 55.9 | 48.3 | 47.9 | 21.489 |
| 450 | 13.9102 | 55.0 | 49.2 | 48.5 | 22.208 |
| 500 | 13.9446 | 54.2 | 50.1 | 48.8 | 22.786 |
| 600 | 14.0156 | 52.5 | 51.5 | 49.4 | 23.651 |
| 700 | 14.0890 | 50.9 | 52.7 | 49.7 | 24.267 |
| 800 | 14.1644 | 49.3 | 53.8 | 49.9 | 24.732 |
| 900 | 14.2415 | 47.8 | 54.8 | none | 25.102 |

By 1000 K the least free energy has left the volumes in the fit, and no value is given.

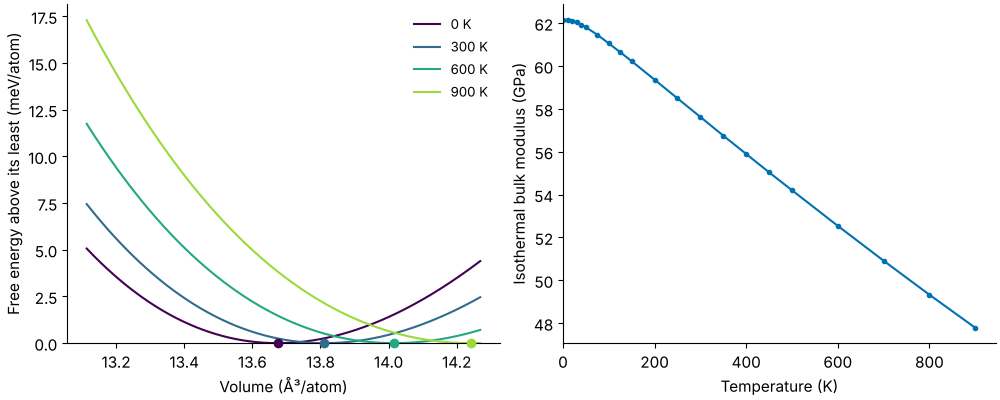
The fitted quasi-harmonic free energy of ordering F1-3 against volume, each curve measured from its own lowest value, with a dot on each minimum that lies inside the range (left). The bulk modulus is the curvature at the minimum (right).

#### Error bars

The first-order calculation was repeated with a supercell of 1320 atoms, a mesh of 6×4×4 and strains of ±1.0%. Its lowest mode is 1.12i THz. At 300 K the two runs give the following.

| Run | α along a (10⁻⁶/K) | along b | along c | α volume | γ = αBV/Cv | Static B (GPa) | Cp (J/(K mol of atoms)) | Entropy (J/(K mol of atoms)) |
| --- | --- | --- | --- | --- | --- | --- | --- | --- |
| Main | 30.64 | 15.12 | −6.64 | 46.32 | 1.26 | 63.39 | 19.43 | 24.18 |
| Repeated | 28.68 | 17.09 | −7.12 | 45.10 | 1.23 | 63.44 | 19.40 | 24.14 |

The fit over volume was repeated without an outer volume.

| Fit | B (GPa) | α volume (10⁻⁶/K) |
| --- | --- | --- |
| All volumes | 57.62 | 45.78 |
| Without the smallest | 56.87 | 46.20 |
| Without the largest | 58.48 | 44.73 |

The potential was tested against r²SCAN+rVV10 in a cell of 60 atoms of ordering F1-3, at rest and with every atom moved at random by about 0.06 Å along each axis, one way and then the opposite way. The part of the forces that changes sign is harmonic, and the part that keeps its sign is anharmonic.

| Part | DFT's rms force (eV/Å) | The potential's over DFT's, by least squares | Rms miss |
| --- | --- | --- | --- |
| Harmonic | 1.2056 | 1.01 | 4% |
| Anharmonic | 0.2419 | 1.01 | 6% |

Scaling each set of constants to match DFT gives a further row. The expansion goes as the cubic constants over the square of the harmonic ones, γ as their plain ratio, B as the harmonic ones, and the entropy as −1.5R times their logarithm.

| Value | Source | Arithmetic | Change |
| --- | --- | --- | --- |
| Volume expansion, first order (10⁻⁶/K) | supercell, mesh and strain | 45.10 − 46.32 | −1.22 |
| Volume expansion, first order (10⁻⁶/K) | the two theories | 45.78 − 46.32 | −0.54 |
| Volume expansion, first order (10⁻⁶/K) | the potential against DFT | 46.32 × (1.01²/1.01 − 1) | 0.46 |
| Volume expansion, quasi-harmonic over volume (10⁻⁶/K) | the two theories | 46.32 − 45.78 | 0.54 |
| Volume expansion, quasi-harmonic over volume (10⁻⁶/K) | the fit's range | 44.73 − 45.78 | −1.05 |
| Volume expansion, quasi-harmonic over volume (10⁻⁶/K) | the potential against DFT | 45.78 × (1.01²/1.01 − 1) | 0.46 |
| Grüneisen parameter, αBV/Cv | supercell, mesh and strain | 1.23 − 1.26 | −0.03 |
| Grüneisen parameter, αBV/Cv | the two theories | −0.54 × 0.0272, which is BV/Cv in 10⁶ K | −0.01 |
| Grüneisen parameter, αBV/Cv | the potential against DFT | 1.26 × (1.01/1.01 − 1) | 0.00 |
| Cp (J/(K mol of atoms)) | supercell, mesh and strain | 19.40 − 19.43 | −0.03 |
| Cp (J/(K mol of atoms)) | the expansion's bar | 2 × 1.41/67.88 × 0.37, which is Cp − Cv; 67.88 is the sum of the principal expansions without their signs | 0.02 |
| Vibrational entropy (J/(K mol of atoms)) | supercell, mesh and strain | 24.14 − 24.18 | −0.04 |
| Vibrational entropy (J/(K mol of atoms)) | the potential against DFT | 1.5R × ln 1.01 | 0.12 |
| Static bulk modulus (GPa) | supercell, mesh and strain | 63.44 − 63.39 | 0.05 |
| Static bulk modulus (GPa) | the potential against DFT | 63.39 × (1/1.01 − 1) | −0.63 |
| Bulk modulus, quasi-harmonic over volume (GPa) | the fit's range | 58.48 − 57.62 | 0.86 |
| Bulk modulus, quasi-harmonic over volume (GPa) | the potential against DFT | 57.62 × (1/1.01 − 1) | −0.57 |

A value's bar is the root of the sum of the squares of its changes, and at least one in the last place that is printed.

### Ordering F1-1

The ordering (P1, 60 atoms) was taken from DFT and relaxed again in the learned potential, since phonons need a structure at rest in the forces that are used. Its volume went from 13.455 to 13.594 Å³ per atom, a change of 1.0%, and the furthest that an atom moved within the cell was 0.093 Å. The conventional cell is then a = 8.597, b = 9.877 and c = 10.728 Å, with α = 110.7°, β = 104.6° and γ = 92.5°.

The force constants come from moving each of the 60 atoms of the primitive cell by ±0.02 Å along three axes, in a supercell of 3180 atoms whose shortest repeat is 37.6 Å. On a mesh of 8×6×6 wave vectors, which avoids Γ, the frequencies reach 29.13 THz and average 10.62 THz. The lowest is 0.16 THz, so none is imaginary.

The mesh's modes are spread as follows, per atom of the crystal. Each mode is divided among the elements by their shares of its kinetic energy.

| Frequency (THz) | All | O | K | V | Ag | Au | Tl |
| --- | --- | --- | --- | --- | --- | --- | --- |
| 0.00 to 0.97 | 0.0522 | 0.0041 | 0.0004 | 0.0034 | 0.0078 | 0.0068 | 0.0297 |
| 0.97 to 1.94 | 0.2554 | 0.0199 | 0.0022 | 0.0140 | 0.0670 | 0.0863 | 0.0660 |
| 1.94 to 2.91 | 0.2091 | 0.0328 | 0.0090 | 0.0220 | 0.0806 | 0.0623 | 0.0024 |
| 2.91 to 3.88 | 0.1964 | 0.0617 | 0.0454 | 0.0395 | 0.0263 | 0.0225 | 0.0009 |
| 3.88 to 4.86 | 0.1672 | 0.0826 | 0.0187 | 0.0526 | 0.0073 | 0.0057 | 0.0004 |
| 4.86 to 5.83 | 0.1714 | 0.0996 | 0.0155 | 0.0493 | 0.0039 | 0.0029 | 0.0002 |
| 5.83 to 6.80 | 0.1736 | 0.1174 | 0.0037 | 0.0475 | 0.0029 | 0.0019 | 0.0002 |
| 6.80 to 7.77 | 0.1836 | 0.1401 | 0.0026 | 0.0382 | 0.0015 | 0.0011 | 0.0001 |
| 7.77 to 8.74 | 0.1057 | 0.0811 | 0.0019 | 0.0213 | 0.0006 | 0.0008 | 0.0000 |
| 8.74 to 9.71 | 0.1014 | 0.0738 | 0.0002 | 0.0258 | 0.0006 | 0.0010 | 0.0000 |
| 9.71 to 10.68 | 0.1291 | 0.0949 | 0.0001 | 0.0322 | 0.0006 | 0.0012 | 0.0000 |
| 10.68 to 11.65 | 0.1374 | 0.1076 | 0.0000 | 0.0289 | 0.0003 | 0.0006 | 0.0000 |
| 11.65 to 12.62 | 0.1499 | 0.1158 | 0.0000 | 0.0327 | 0.0002 | 0.0011 | 0.0000 |
| 12.62 to 13.60 | 0.1348 | 0.0967 | 0.0001 | 0.0368 | 0.0001 | 0.0011 | 0.0000 |
| 13.60 to 14.57 | 0.1315 | 0.0983 | 0.0000 | 0.0309 | 0.0001 | 0.0021 | 0.0000 |
| 14.57 to 15.54 | 0.0689 | 0.0513 | 0.0000 | 0.0166 | 0.0000 | 0.0009 | 0.0000 |
| 15.54 to 16.51 | 0.0398 | 0.0349 | 0.0000 | 0.0040 | 0.0000 | 0.0008 | 0.0000 |
| 16.51 to 17.48 | 0.0139 | 0.0120 | 0.0000 | 0.0018 | 0.0000 | 0.0001 | 0.0000 |
| 17.48 to 18.45 | 0.0113 | 0.0097 | 0.0000 | 0.0016 | 0.0000 | 0.0001 | 0.0000 |
| 18.45 to 19.42 | 0.0192 | 0.0165 | 0.0000 | 0.0026 | 0.0000 | 0.0001 | 0.0000 |
| 19.42 to 20.39 | 0.0269 | 0.0232 | 0.0000 | 0.0035 | 0.0000 | 0.0001 | 0.0000 |
| 20.39 to 21.36 | 0.0434 | 0.0378 | 0.0000 | 0.0056 | 0.0000 | 0.0001 | 0.0000 |
| 21.36 to 22.33 | 0.0602 | 0.0533 | 0.0000 | 0.0068 | 0.0000 | 0.0000 | 0.0000 |
| 22.33 to 23.31 | 0.0465 | 0.0412 | 0.0000 | 0.0052 | 0.0000 | 0.0001 | 0.0000 |
| 23.31 to 24.28 | 0.0535 | 0.0451 | 0.0000 | 0.0082 | 0.0000 | 0.0001 | 0.0000 |
| 24.28 to 25.25 | 0.0510 | 0.0416 | 0.0000 | 0.0094 | 0.0000 | 0.0001 | 0.0000 |
| 25.25 to 26.22 | 0.0341 | 0.0252 | 0.0000 | 0.0089 | 0.0000 | 0.0000 | 0.0000 |
| 26.22 to 27.19 | 0.1032 | 0.0814 | 0.0000 | 0.0218 | 0.0000 | 0.0000 | 0.0000 |
| 27.19 to 28.16 | 0.0949 | 0.0741 | 0.0000 | 0.0208 | 0.0000 | 0.0000 | 0.0000 |
| 28.16 to 29.13 | 0.0344 | 0.0261 | 0.0000 | 0.0082 | 0.0000 | 0.0000 | 0.0000 |

#### Heat capacity and entropy

With x = hν/kT, a mode adds k·x²eˣ/(eˣ − 1)² to the heat capacity, k[x/(eˣ − 1) − ln(1 − e⁻ˣ)] to the entropy, and hν/2 + kT ln(1 − e⁻ˣ) to the free energy. These are averaged over the mesh, and given per atom. The mean square frequency is 176.21 THz², which corresponds to a Debye temperature of (h/k)·√(5⟨ν²⟩/3) = 822 K.

| T (K) | Free energy (meV) | Energy (meV) | Entropy (k) | Cv (k) | Cv (J/(g K)) |
| --- | --- | --- | --- | --- | --- |
| 0 | 65.85 | 65.85 | 0.0000 | 0.0000 | 0.0000 |
| 30 | 65.72 | 66.15 | 0.1696 | 0.3194 | 0.0551 |
| 40 | 65.52 | 66.49 | 0.2810 | 0.4599 | 0.0793 |
| 50 | 65.23 | 66.94 | 0.3979 | 0.5922 | 0.1021 |
| 75 | 64.05 | 68.55 | 0.6962 | 0.8925 | 0.1539 |
| 100 | 62.23 | 70.76 | 0.9898 | 1.1550 | 0.1991 |
| 125 | 59.79 | 73.50 | 1.2725 | 1.3822 | 0.2383 |
| 150 | 56.76 | 76.69 | 1.5422 | 1.5768 | 0.2718 |
| 200 | 49.02 | 84.19 | 2.0405 | 1.8866 | 0.3253 |
| 250 | 39.25 | 92.84 | 2.4875 | 2.1174 | 0.3651 |
| 300 | 27.65 | 102.35 | 2.8897 | 2.2915 | 0.3951 |
| 350 | 14.40 | 112.53 | 3.2533 | 2.4241 | 0.4179 |
| 400 | −0.34 | 123.20 | 3.5839 | 2.5258 | 0.4355 |
| 450 | −16.44 | 134.26 | 3.8862 | 2.6047 | 0.4491 |
| 500 | −33.79 | 145.62 | 4.1639 | 2.6665 | 0.4597 |
| 600 | −71.86 | 169.01 | 4.6585 | 2.7552 | 0.4750 |
| 700 | −113.89 | 193.02 | 5.0879 | 2.8137 | 0.4851 |
| 800 | −159.40 | 217.45 | 5.4664 | 2.8539 | 0.4920 |
| 900 | −207.99 | 242.17 | 5.8043 | 2.8826 | 0.4970 |
| 1000 | −259.34 | 267.11 | 6.1092 | 2.9038 | 0.5006 |

#### Stiffness

The cell was strained by ±0.6% in each of the six Voigt directions, with shears as engineering strains, and its atoms were relaxed each time. x, y and z are the Cartesian axes in which the conventional cell's unit vectors are a = (1.000, 0.000, 0.000), b = (−0.044, 0.999, 0.000), c = (−0.252, −0.365, 0.896). Stresses are in GPa, and positive in tension.

| Strain | xx | yy | zz | yz | xz | xy | Energy (meV/atom) | Largest shift (Å) |
| --- | --- | --- | --- | --- | --- | --- | --- | --- |
| +xx | 0.435 | 0.291 | 0.365 | −0.034 | 0.009 | 0.043 | 0.111 | 0.026 |
| −xx | −0.463 | −0.304 | −0.379 | 0.034 | −0.003 | −0.041 | 0.118 | 0.025 |
| +yy | 0.287 | 0.564 | 0.437 | −0.024 | 0.025 | 0.076 | 0.145 | 0.019 |
| −yy | −0.307 | −0.607 | −0.459 | 0.021 | −0.029 | −0.076 | 0.154 | 0.018 |
| +zz | 0.363 | 0.437 | 0.969 | −0.164 | −0.008 | 0.093 | 0.248 | 0.022 |
| −zz | −0.382 | −0.459 | −1.000 | 0.167 | 0.008 | −0.096 | 0.253 | 0.022 |
| +yz | −0.036 | −0.024 | −0.168 | 0.151 | 0.029 | 0.007 | 0.040 | 0.017 |
| −yz | 0.031 | 0.021 | 0.164 | −0.153 | −0.028 | −0.007 | 0.040 | 0.017 |
| +xz | 0.002 | 0.024 | −0.011 | 0.028 | 0.183 | −0.018 | 0.048 | 0.014 |
| −xz | −0.008 | −0.029 | 0.007 | −0.029 | −0.185 | 0.019 | 0.047 | 0.013 |
| +xy | 0.039 | 0.074 | 0.094 | 0.007 | −0.018 | 0.180 | 0.046 | 0.018 |
| −xy | −0.044 | −0.077 | −0.095 | −0.007 | 0.019 | −0.176 | 0.046 | 0.018 |

Each column of the stiffness is the difference between two such stresses over 0.012. So C₁₁ = (0.435 − (−0.463))/0.012 = 74.8 GPa. Making the matrix symmetric and giving it the relaxed structure's symmetry changes no entry by more than 0.1 GPa.

| C (GPa) | xx | yy | zz | yz | xz | xy |
| --- | --- | --- | --- | --- | --- | --- |
| xx | 74.8 | 49.5 | 62.0 | −5.6 | 0.9 | 7.0 |
| yy | 49.5 | 97.5 | 74.6 | −3.8 | 4.4 | 12.7 |
| zz | 62.0 | 74.6 | 164.1 | −27.6 | −1.4 | 15.7 |
| yz | −5.6 | −3.8 | −27.6 | 25.4 | 4.8 | 1.2 |
| xz | 0.9 | 4.4 | −1.4 | 4.8 | 30.6 | −3.1 |
| xy | 7.0 | 12.7 | 15.7 | 1.2 | −3.1 | 29.7 |

Its least eigenvalue is 15.6 GPa, so it resists every strain. Its inverse is the compliance S, and one over the sum of S's upper left nine entries is the static bulk modulus under even pressure, 61.1 GPa.

#### Grüneisen parameters

The force constants were calculated again in each of the twelve strained cells. A mode with eigenvector e and angular frequency ω then has γᵢ = −⟨e|∂D/∂εᵢ|e⟩/(2ω²) = −∂ln ω/∂εᵢ, where D is the dynamical matrix, and its volume parameter is the mean of γ along x, y and z. The optical modes at Γ are these. Modes within 0.005 THz share their mean. No separate long-range electric term is added to the phonons, so the splitting of longitudinal from transverse optical modes is missing at Γ and rough near it.

| Mode | THz | Mostly | γ xx | γ yy | γ zz | γ volume |
| --- | --- | --- | --- | --- | --- | --- |
| 4 | 0.84 | Tl 88% | 5.84 | 5.71 | 1.84 | 4.46 |
| 5 | 0.93 | Tl 44% | 6.50 | 2.22 | 1.37 | 3.36 |
| 6 | 1.03 | Tl 82% | 4.70 | 0.68 | 2.60 | 2.66 |
| 7 | 1.11 | Tl 43% | 1.45 | 2.05 | 0.95 | 1.48 |
| 8 | 1.19 | Tl 59% | 4.77 | 3.03 | 2.98 | 3.59 |
| 9 | 1.24 | Au 38% | 1.29 | 0.91 | 2.18 | 1.46 |
| 10 | 1.40 | Au 34% | 2.06 | 1.20 | 1.93 | 1.73 |
| 11 | 1.43 | Tl 44% | 1.36 | 0.76 | 2.33 | 1.48 |
| 12 | 1.51 | Tl 53% | 2.29 | 1.86 | 3.01 | 2.39 |
| 13 | 1.57 | Ag 53% | 2.24 | 0.67 | 3.33 | 2.08 |
| 14 | 1.62 | Au 35% | 2.22 | 1.30 | 3.08 | 2.20 |
| 15 | 1.67 | Au 47% | 2.00 | 1.53 | 1.34 | 1.62 |
| 16 | 1.76 | Ag 42% | 1.83 | 1.16 | 0.67 | 1.22 |
| 17 | 1.84 | Ag 41% | 1.08 | 1.41 | 0.35 | 0.94 |
| 18 | 1.95 | Au 57% | −0.07 | 1.27 | 1.00 | 0.73 |
| 19 | 1.97 | Ag 43% | 1.55 | 3.10 | 0.25 | 1.63 |
| 20 | 1.99 | Ag 44% | 1.34 | 2.74 | 0.97 | 1.68 |
| 21 | 2.12 | Ag 37% | 1.43 | 2.41 | 0.28 | 1.37 |
| 22 | 2.14 | Ag 42% | 1.86 | 1.38 | 1.51 | 1.58 |
| 23 | 2.22 | Ag 53% | 0.21 | 2.56 | 0.20 | 0.99 |
| 24 | 2.26 | Ag 40% | 0.79 | 2.09 | 2.72 | 1.87 |
| 25 | 2.28 | Ag 37% | 1.37 | 2.40 | 0.89 | 1.55 |
| 26 | 2.37 | Ag 69% | 1.91 | 0.76 | 1.56 | 1.41 |
| 27 | 2.43 | Au 53% | 1.24 | 2.46 | 0.17 | 1.29 |
| 28 | 2.48 | Ag 40% | 0.96 | 2.75 | 1.09 | 1.60 |
| 29 | 2.58 | Au 42% | 0.76 | 2.26 | 1.46 | 1.49 |
| 30 | 2.78 | Ag 30% | 1.03 | 1.40 | 0.92 | 1.12 |
| 31 | 2.90 | Ag 30% | 0.67 | 2.16 | 0.23 | 1.02 |
| 32 | 2.97 | Au 31% | 1.99 | 2.34 | 1.26 | 1.87 |
| 33 | 3.06 | K 40% | 1.56 | 2.54 | 1.55 | 1.88 |
| 34 | 3.11 | O 29% | 1.01 | 3.13 | 1.55 | 1.90 |
| 35 | 3.19 | O 40% | 1.74 | 1.94 | 1.72 | 1.80 |
| 36 | 3.27 | O 33% | 1.90 | 2.10 | 1.04 | 1.68 |
| 37 | 3.35 | K 28% | 1.97 | 1.48 | 1.17 | 1.54 |
| 38 | 3.40 | K 36% | 3.22 | 1.77 | 1.73 | 2.24 |
| 39 | 3.46 | O 38% | 0.90 | 1.73 | 0.67 | 1.10 |
| 40 | 3.56 | O 33% | 1.54 | 2.71 | 1.51 | 1.92 |
| 41 | 3.60 | K 54% | 1.92 | 2.35 | 1.01 | 1.76 |
| 42 | 3.72 | O 31% | 1.92 | 2.29 | 1.29 | 1.83 |
| 43 | 3.77 | O 37% | 1.93 | 2.32 | 0.81 | 1.68 |
| 44 | 3.91 | O 39% | 1.87 | 1.71 | 1.01 | 1.53 |
| 45 | 4.07 | O 39% | 2.11 | 2.83 | 0.85 | 1.93 |
| 46 | 4.23 | O 44% | 1.84 | 3.17 | 1.25 | 2.09 |
| 47 | 4.30 | O 48% | 1.75 | 1.37 | 0.60 | 1.24 |
| 48 | 4.46 | O 52% | 1.31 | 1.17 | 1.16 | 1.21 |
| 49 | 4.51 | O 62% | 0.92 | 1.44 | 0.34 | 0.90 |
| 50 | 4.53 | O 60% | 1.21 | 1.82 | 0.25 | 1.09 |
| 51 | 4.60 | O 59% | 1.38 | 1.62 | 0.15 | 1.05 |
| 52 | 4.68 | O 50% | 1.07 | 2.10 | 1.17 | 1.44 |
| 53 | 4.77 | O 48% | 1.42 | 1.69 | 1.25 | 1.45 |
| 54 | 4.79 | O 58% | 1.17 | 1.63 | 0.60 | 1.13 |
| 55 | 4.97 | O 54% | 1.26 | 1.35 | 0.65 | 1.09 |
| 56 | 5.06 | O 48% | 1.45 | 2.04 | 1.23 | 1.57 |
| 57 | 5.14 | O 51% | 0.94 | 2.02 | 1.14 | 1.37 |
| 58 | 5.29 | O 64% | 0.92 | 1.52 | 0.25 | 0.89 |
| 59 | 5.37 | O 63% | 1.29 | 1.54 | 0.26 | 1.03 |
| 60 | 5.55 | O 54% | 1.43 | 1.32 | 0.71 | 1.15 |
| 61 | 5.60 | V 54% | 0.98 | 1.41 | 1.25 | 1.21 |
| 62 | 5.64 | O 54% | 0.93 | 1.64 | 0.01 | 0.86 |
| 63 | 5.72 | O 59% | 1.22 | 2.28 | 0.69 | 1.39 |
| 64 | 5.87 | O 62% | 0.85 | 1.53 | 0.63 | 1.00 |
| 65 | 5.94 | O 66% | 1.15 | 1.22 | 0.29 | 0.89 |
| 66 | 6.07 | O 68% | 1.35 | 1.29 | 0.52 | 1.05 |
| 67 | 6.14 | O 65% | 1.04 | 1.39 | −0.03 | 0.80 |
| 68 | 6.21 | O 72% | 0.97 | 1.11 | 0.39 | 0.82 |
| 69 | 6.37 | O 68% | 0.53 | 1.25 | 0.10 | 0.63 |
| 70 | 6.51 | O 67% | 0.96 | 0.71 | 0.48 | 0.72 |
| 71 | 6.53 | O 71% | 0.83 | 1.34 | 0.30 | 0.82 |
| 72 | 6.61 | O 82% | 0.92 | 0.65 | 0.80 | 0.79 |
| 73 | 6.69 | O 79% | 0.55 | 1.67 | 0.76 | 0.99 |
| 74 | 6.74 | O 70% | 0.86 | 0.80 | 0.56 | 0.74 |
| 75 | 6.82 | O 74% | 0.51 | 1.58 | 0.68 | 0.92 |
| 76 | 6.92 | O 77% | 1.35 | 1.27 | 0.58 | 1.07 |
| 77 | 7.07 | O 71% | 0.58 | 0.48 | 0.66 | 0.58 |
| 78 | 7.13 | O 77% | 0.97 | 0.72 | 0.42 | 0.70 |
| 79 | 7.18 | O 68% | 1.54 | 0.68 | 0.28 | 0.83 |
| 80 | 7.28 | O 84% | 1.53 | 0.80 | 0.96 | 1.10 |
| 81 | 7.35 | O 83% | 0.48 | 0.84 | 0.35 | 0.55 |
| 82 | 7.39 | O 73% | 0.88 | 0.80 | 0.39 | 0.69 |
| 83 | 7.48 | O 78% | 1.16 | 0.87 | 0.49 | 0.84 |
| 84 | 7.65 | O 77% | 0.94 | 0.97 | 0.82 | 0.91 |
| 85 | 7.71 | O 83% | 0.88 | 1.04 | 1.61 | 1.18 |
| 86 | 7.85 | O 71% | 0.74 | 1.50 | 1.52 | 1.25 |
| 87 | 7.99 | O 74% | 0.59 | 0.56 | 1.00 | 0.72 |
| 88 | 8.08 | O 80% | 0.34 | 0.69 | 0.76 | 0.60 |
| 89 | 8.23 | O 78% | 0.77 | 0.67 | 0.89 | 0.78 |
| 90 | 8.35 | O 80% | 0.28 | 0.80 | 0.83 | 0.64 |
| 91 | 8.47 | O 83% | 0.57 | 1.07 | 0.67 | 0.77 |
| 92 | 8.74 | O 80% | 0.10 | 0.30 | 1.13 | 0.51 |
| 93 | 8.85 | O 83% | 0.39 | 0.93 | 0.70 | 0.67 |
| 94 | 9.09 | O 87% | 0.36 | 0.60 | 0.91 | 0.62 |
| 95 | 9.32 | O 84% | 0.54 | 0.66 | −0.36 | 0.28 |
| 96 | 9.41 | O 69% | 0.39 | 0.52 | 0.70 | 0.54 |
| 97 | 9.63 | O 70% | 0.54 | 0.61 | 0.87 | 0.68 |
| 98 | 9.68 | O 66% | 0.32 | 0.44 | 0.47 | 0.41 |
| 99 | 9.94 | O 72% | 0.27 | 0.41 | 0.44 | 0.37 |
| 100 | 9.99 | O 70% | 0.43 | 0.49 | 0.30 | 0.41 |
| 101 | 10.35 | O 77% | 0.63 | 0.59 | 0.06 | 0.43 |
| 102 | 10.48 | O 87% | 0.49 | 0.51 | 0.27 | 0.42 |
| 103 | 10.55 | O 86% | 0.38 | 0.37 | −0.13 | 0.21 |
| 104 | 10.60 | O 89% | 0.30 | 0.74 | 0.07 | 0.37 |
| 105 | 10.71 | O 82% | 0.38 | 0.16 | 0.04 | 0.19 |
| 106 | 11.03 | O 76% | 0.51 | 0.51 | 0.67 | 0.56 |
| 107 | 11.11 | O 78% | 0.53 | 0.68 | 0.96 | 0.72 |
| 108 | 11.15 | O 90% | 0.34 | 0.52 | 0.10 | 0.32 |
| 109 | 11.35 | O 85% | 0.46 | 0.71 | 0.35 | 0.51 |
| 110 | 11.42 | O 86% | 0.39 | 0.53 | 0.11 | 0.34 |
| 111 | 11.52 | O 81% | 0.52 | 0.97 | 1.36 | 0.95 |
| 112 | 11.64 | O 81% | 0.19 | 0.75 | 0.60 | 0.51 |
| 113 | 11.78 | O 68% | 0.30 | 0.58 | 0.90 | 0.60 |
| 114 | 11.85 | O 68% | 0.34 | 0.75 | 1.07 | 0.72 |
| 115 | 11.95 | O 74% | 0.26 | 0.65 | 0.89 | 0.60 |
| 116 | 12.03 | O 64% | 0.32 | 0.36 | 1.07 | 0.58 |
| 117 | 12.11 | O 64% | 0.37 | 0.44 | 1.37 | 0.73 |
| 118 | 12.22 | O 71% | 0.33 | 0.65 | 0.45 | 0.48 |
| 119 | 12.34 | O 76% | 0.37 | 0.67 | 0.90 | 0.65 |
| 120 | 12.40 | O 62% | 0.31 | 0.26 | 0.45 | 0.34 |
| 121 | 12.43 | O 57% | 0.37 | 0.49 | 0.88 | 0.58 |
| 122 | 12.52 | O 65% | 0.39 | 0.58 | 0.91 | 0.63 |
| 123 | 12.66 | O 52% | 0.39 | 0.35 | 0.75 | 0.50 |
| 124 | 12.71 | O 66% | 0.42 | 0.35 | 0.34 | 0.37 |
| 125 | 12.81 | O 64% | 0.39 | 0.53 | 0.77 | 0.56 |
| 126 | 12.98 | O 59% | 0.33 | 0.50 | 0.98 | 0.60 |
| 127 | 13.05 | O 64% | 0.41 | 0.67 | 0.95 | 0.68 |
| 128 | 13.21 | O 70% | 0.24 | 0.38 | 0.64 | 0.42 |
| 129 | 13.30 | O 80% | 0.38 | 0.67 | 0.70 | 0.58 |
| 130 | 13.53 | O 73% | 0.46 | 0.44 | 0.21 | 0.37 |
| 131 | 13.62 | O 81% | 0.50 | 0.61 | 0.64 | 0.58 |
| 132 | 13.64 | O 86% | 0.57 | 0.33 | 0.40 | 0.43 |
| 133 | 13.78 | O 75% | 0.53 | 0.82 | 1.04 | 0.80 |
| 134 | 13.98 | O 75% | 0.48 | 0.63 | 0.69 | 0.60 |
| 135 | 14.07 | O 76% | 0.44 | 0.44 | 0.56 | 0.48 |
| 136 | 14.18 | O 73% | 0.59 | 0.63 | 0.79 | 0.67 |
| 137 | 14.32 | O 82% | 0.52 | 0.66 | 0.96 | 0.71 |
| 138 | 14.45 | O 77% | 0.60 | 0.53 | 0.64 | 0.59 |
| 139 | 14.52 | O 79% | 0.67 | 0.68 | 0.99 | 0.78 |
| 140 | 14.67 | O 76% | 0.29 | 0.23 | 0.29 | 0.27 |
| 141 | 14.85 | O 87% | 0.95 | 1.21 | 3.38 | 1.85 |
| 142 | 15.24 | O 83% | 0.50 | 0.64 | 0.34 | 0.50 |
| 143 | 15.54 | O 85% | 0.66 | 0.88 | 1.71 | 1.08 |
| 144 | 15.61 | O 87% | 0.69 | 0.74 | 1.64 | 1.02 |
| 145 | 16.15 | O 89% | 0.70 | 0.66 | 1.81 | 1.06 |
| 146 | 16.52 | O 88% | 0.42 | 0.25 | 0.68 | 0.45 |
| 147 | 18.84 | O 88% | 1.14 | 0.80 | 1.78 | 1.24 |
| 148 | 19.77 | O 85% | 0.65 | 0.37 | 1.93 | 0.98 |
| 149 | 20.20 | O 94% | 0.76 | 0.52 | 2.36 | 1.21 |
| 150 | 20.53 | O 86% | 0.55 | 0.35 | 1.83 | 0.91 |
| 151 | 21.07 | O 84% | 0.39 | 0.33 | 1.48 | 0.73 |
| 152 | 21.38 | O 89% | 0.65 | 0.61 | 1.95 | 1.07 |
| 153 | 21.54 | O 88% | 0.45 | 0.40 | 1.58 | 0.81 |
| 154 | 21.71 | O 92% | 0.64 | 0.79 | 2.02 | 1.15 |
| 155 | 22.17 | O 87% | 0.62 | 0.63 | 1.79 | 1.01 |
| 156 | 22.49 | O 86% | 0.29 | 0.16 | 1.06 | 0.51 |
| 157 | 22.73 | O 88% | 0.58 | 0.71 | 1.69 | 0.99 |
| 158 | 23.26 | O 89% | 0.36 | 0.55 | 1.58 | 0.83 |
| 159 | 23.56 | O 85% | 0.37 | 0.34 | 1.21 | 0.64 |
| 160 | 23.80 | O 86% | 0.38 | 0.34 | 1.14 | 0.62 |
| 161 | 24.26 | O 83% | 0.40 | 0.22 | 0.71 | 0.44 |
| 162 | 24.41 | O 80% | 0.21 | 0.09 | 0.55 | 0.28 |
| 163 | 24.52 | O 81% | 0.30 | 0.45 | 0.81 | 0.52 |
| 164 | 24.79 | O 82% | 0.22 | 0.41 | 0.72 | 0.45 |
| 165 | 25.54 | O 74% | 0.05 | −0.13 | 0.45 | 0.12 |
| 166 | 25.83 | O 73% | 0.27 | 0.27 | 0.70 | 0.41 |
| 167 | 26.22 | O 75% | 0.11 | 0.14 | 0.47 | 0.24 |
| 168 | 26.44 | O 77% | 0.11 | 0.21 | 0.32 | 0.21 |
| 169 | 26.63 | O 81% | 0.05 | 0.23 | 0.34 | 0.21 |
| 170 | 26.78 | O 77% | 0.10 | 0.19 | 0.41 | 0.23 |
| 171 | 26.84 | O 79% | 0.11 | 0.33 | 0.29 | 0.24 |
| 172 | 27.05 | O 83% | 0.01 | 0.22 | 0.30 | 0.17 |
| 173 | 27.23 | O 76% | −0.03 | 0.29 | 0.23 | 0.16 |
| 174 | 27.41 | O 79% | 0.09 | 0.38 | 0.30 | 0.26 |
| 175 | 27.52 | O 80% | −0.02 | 0.01 | 0.31 | 0.10 |
| 176 | 27.58 | O 80% | −0.04 | 0.02 | 0.33 | 0.11 |
| 177 | 27.82 | O 77% | 0.01 | 0.05 | 0.22 | 0.10 |
| 178 | 28.06 | O 78% | 0.02 | 0.13 | 0.26 | 0.14 |
| 179 | 28.52 | O 77% | −0.07 | 0.08 | 0.24 | 0.08 |
| 180 | 28.89 | O 75% | −0.03 | 0.11 | 0.20 | 0.09 |

Over the whole mesh, with the branches numbered by frequency at each wave vector:

| Branch | Range (THz) | Mean γ | Its standard deviation | Heat capacity at 300 K (k) | Mostly |
| --- | --- | --- | --- | --- | --- |
| 1 | 0.16 to 0.81 | 3.50 | 0.92 | 0.999 | Tl 66% |
| 2 | 0.25 to 0.91 | 2.60 | 0.65 | 0.999 | Tl 49% |
| 3 | 0.53 to 1.01 | 2.48 | 0.73 | 0.998 | Tl 59% |
| 4 | 0.85 to 1.08 | 2.43 | 0.71 | 0.998 | Tl 42% |
| 5 | 0.93 to 1.17 | 2.02 | 0.72 | 0.998 | Tl 39% |
| 6 | 1.04 to 1.23 | 2.27 | 0.64 | 0.997 | Tl 41% |
| 7 | 1.12 to 1.26 | 2.66 | 0.68 | 0.997 | Tl 50% |
| 8 | 1.19 to 1.33 | 2.10 | 0.64 | 0.997 | Tl 38% |
| 9 | 1.25 to 1.38 | 1.71 | 0.38 | 0.996 | Au 39% |
| 10 | 1.35 to 1.44 | 1.80 | 0.35 | 0.996 | Au 39% |
| 11 | 1.39 to 1.49 | 1.95 | 0.33 | 0.996 | Tl 47% |
| 12 | 1.45 to 1.55 | 1.81 | 0.36 | 0.995 | Tl 32% |
| 13 | 1.49 to 1.62 | 2.03 | 0.33 | 0.995 | Ag 45% |
| 14 | 1.55 to 1.69 | 1.78 | 0.33 | 0.994 | Ag 39% |
| 15 | 1.63 to 1.74 | 1.67 | 0.23 | 0.994 | Au 39% |
| 16 | 1.72 to 1.81 | 1.46 | 0.22 | 0.993 | Au 46% |
| 17 | 1.77 to 1.88 | 1.40 | 0.23 | 0.993 | Au 46% |
| 18 | 1.85 to 1.95 | 1.44 | 0.27 | 0.992 | Au 42% |
| 19 | 1.90 to 1.98 | 1.47 | 0.23 | 0.992 | Ag 40% |
| 20 | 1.95 to 2.07 | 1.54 | 0.27 | 0.992 | Ag 39% |
| 21 | 2.05 to 2.14 | 1.57 | 0.32 | 0.991 | Ag 41% |
| 22 | 2.11 to 2.20 | 1.59 | 0.34 | 0.990 | Ag 45% |
| 23 | 2.16 to 2.25 | 1.41 | 0.28 | 0.990 | Ag 45% |
| 24 | 2.21 to 2.31 | 1.41 | 0.25 | 0.989 | Ag 47% |
| 25 | 2.24 to 2.38 | 1.45 | 0.23 | 0.989 | Ag 48% |
| 26 | 2.28 to 2.45 | 1.56 | 0.30 | 0.988 | Ag 47% |
| 27 | 2.38 to 2.60 | 1.41 | 0.28 | 0.987 | Ag 33% |
| 28 | 2.48 to 2.71 | 1.33 | 0.22 | 0.986 | Ag 29% |
| 29 | 2.59 to 2.78 | 1.34 | 0.16 | 0.985 | Au 32% |
| 30 | 2.70 to 2.84 | 1.30 | 0.18 | 0.984 | Ag 31% |
| 31 | 2.79 to 2.99 | 1.38 | 0.20 | 0.983 | Ag 29% |
| 32 | 2.88 to 3.05 | 1.57 | 0.23 | 0.981 | K 29% |
| 33 | 2.97 to 3.10 | 1.59 | 0.31 | 0.981 | K 30% |
| 34 | 3.04 to 3.19 | 1.29 | 0.30 | 0.979 | O 26% |
| 35 | 3.12 to 3.30 | 1.29 | 0.38 | 0.978 | O 24% |
| 36 | 3.23 to 3.36 | 1.47 | 0.32 | 0.977 | O 31% |
| 37 | 3.31 to 3.45 | 1.59 | 0.34 | 0.976 | O 31% |
| 38 | 3.39 to 3.54 | 1.82 | 0.27 | 0.975 | O 32% |
| 39 | 3.43 to 3.61 | 1.71 | 0.25 | 0.974 | O 36% |
| 40 | 3.53 to 3.68 | 1.73 | 0.21 | 0.973 | O 35% |
| 41 | 3.59 to 3.79 | 1.67 | 0.20 | 0.971 | O 39% |
| 42 | 3.68 to 3.89 | 1.61 | 0.26 | 0.970 | O 40% |
| 43 | 3.78 to 4.02 | 1.57 | 0.24 | 0.969 | O 42% |
| 44 | 3.84 to 4.12 | 1.59 | 0.22 | 0.967 | O 43% |
| 45 | 3.92 to 4.15 | 1.57 | 0.26 | 0.966 | O 46% |
| 46 | 4.06 to 4.22 | 1.50 | 0.26 | 0.964 | O 49% |
| 47 | 4.16 to 4.33 | 1.67 | 0.32 | 0.962 | O 48% |
| 48 | 4.23 to 4.45 | 1.68 | 0.34 | 0.961 | O 48% |
| 49 | 4.37 to 4.54 | 1.45 | 0.21 | 0.958 | O 52% |
| 50 | 4.48 to 4.64 | 1.34 | 0.19 | 0.957 | O 52% |
| 51 | 4.54 to 4.73 | 1.31 | 0.17 | 0.955 | O 54% |
| 52 | 4.68 to 4.87 | 1.33 | 0.15 | 0.953 | O 52% |
| 53 | 4.73 to 4.96 | 1.35 | 0.17 | 0.952 | O 52% |
| 54 | 4.80 to 5.03 | 1.30 | 0.18 | 0.950 | O 55% |
| 55 | 4.87 to 5.14 | 1.26 | 0.22 | 0.948 | O 54% |
| 56 | 5.00 to 5.22 | 1.25 | 0.18 | 0.946 | O 54% |
| 57 | 5.08 to 5.34 | 1.18 | 0.19 | 0.944 | O 57% |
| 58 | 5.21 to 5.42 | 1.03 | 0.23 | 0.942 | O 58% |
| 59 | 5.35 to 5.51 | 0.96 | 0.16 | 0.940 | O 60% |
| 60 | 5.42 to 5.62 | 0.97 | 0.15 | 0.937 | O 61% |
| 61 | 5.50 to 5.71 | 0.95 | 0.18 | 0.936 | O 61% |
| 62 | 5.58 to 5.80 | 0.93 | 0.16 | 0.934 | O 61% |
| 63 | 5.66 to 5.86 | 1.04 | 0.19 | 0.932 | O 61% |
| 64 | 5.74 to 6.00 | 0.95 | 0.13 | 0.930 | O 65% |
| 65 | 5.90 to 6.07 | 0.88 | 0.12 | 0.927 | O 64% |
| 66 | 5.95 to 6.13 | 0.86 | 0.13 | 0.925 | O 64% |
| 67 | 6.08 to 6.21 | 0.90 | 0.12 | 0.923 | O 65% |
| 68 | 6.19 to 6.31 | 0.86 | 0.09 | 0.921 | O 67% |
| 69 | 6.28 to 6.39 | 0.82 | 0.11 | 0.919 | O 67% |
| 70 | 6.40 to 6.55 | 0.82 | 0.11 | 0.915 | O 71% |
| 71 | 6.49 to 6.62 | 0.80 | 0.12 | 0.913 | O 67% |
| 72 | 6.52 to 6.67 | 0.86 | 0.12 | 0.912 | O 69% |
| 73 | 6.64 to 6.79 | 0.82 | 0.11 | 0.909 | O 73% |
| 74 | 6.73 to 6.88 | 0.88 | 0.11 | 0.907 | O 75% |
| 75 | 6.82 to 6.94 | 0.83 | 0.08 | 0.905 | O 71% |
| 76 | 6.89 to 7.02 | 0.91 | 0.14 | 0.903 | O 74% |
| 77 | 7.01 to 7.13 | 0.93 | 0.15 | 0.900 | O 75% |
| 78 | 7.10 to 7.22 | 0.78 | 0.09 | 0.898 | O 74% |
| 79 | 7.17 to 7.29 | 0.79 | 0.12 | 0.896 | O 76% |
| 80 | 7.25 to 7.37 | 0.86 | 0.10 | 0.894 | O 79% |
| 81 | 7.33 to 7.46 | 0.86 | 0.09 | 0.891 | O 78% |
| 82 | 7.39 to 7.56 | 0.81 | 0.10 | 0.889 | O 79% |
| 83 | 7.48 to 7.65 | 0.89 | 0.09 | 0.886 | O 77% |
| 84 | 7.60 to 7.75 | 1.02 | 0.13 | 0.883 | O 78% |
| 85 | 7.69 to 7.84 | 0.89 | 0.12 | 0.881 | O 79% |
| 86 | 7.82 to 7.98 | 1.06 | 0.15 | 0.877 | O 75% |
| 87 | 7.97 to 8.10 | 0.95 | 0.11 | 0.873 | O 78% |
| 88 | 8.07 to 8.34 | 0.57 | 0.16 | 0.869 | O 80% |
| 89 | 8.19 to 8.51 | 0.61 | 0.17 | 0.865 | O 78% |
| 90 | 8.31 to 8.69 | 0.72 | 0.13 | 0.859 | O 70% |
| 91 | 8.47 to 8.86 | 0.68 | 0.09 | 0.855 | O 72% |
| 92 | 8.61 to 9.10 | 0.64 | 0.10 | 0.848 | O 73% |
| 93 | 8.85 to 9.17 | 0.72 | 0.08 | 0.843 | O 75% |
| 94 | 9.08 to 9.33 | 0.58 | 0.11 | 0.837 | O 76% |
| 95 | 9.30 to 9.48 | 0.49 | 0.15 | 0.832 | O 77% |
| 96 | 9.39 to 9.62 | 0.46 | 0.06 | 0.827 | O 69% |
| 97 | 9.57 to 9.79 | 0.55 | 0.11 | 0.823 | O 70% |
| 98 | 9.69 to 9.86 | 0.46 | 0.06 | 0.819 | O 65% |
| 99 | 9.81 to 10.01 | 0.46 | 0.07 | 0.815 | O 69% |
| 100 | 9.92 to 10.12 | 0.43 | 0.12 | 0.811 | O 71% |
| 101 | 10.00 to 10.35 | 0.45 | 0.08 | 0.804 | O 75% |
| 102 | 10.15 to 10.47 | 0.49 | 0.13 | 0.800 | O 75% |
| 103 | 10.31 to 10.58 | 0.36 | 0.15 | 0.795 | O 79% |
| 104 | 10.44 to 10.67 | 0.40 | 0.10 | 0.792 | O 78% |
| 105 | 10.53 to 10.74 | 0.26 | 0.09 | 0.789 | O 80% |
| 106 | 10.61 to 11.03 | 0.51 | 0.16 | 0.783 | O 72% |
| 107 | 10.69 to 11.12 | 0.51 | 0.20 | 0.781 | O 77% |
| 108 | 10.86 to 11.16 | 0.47 | 0.15 | 0.776 | O 80% |
| 109 | 11.04 to 11.37 | 0.45 | 0.11 | 0.770 | O 81% |
| 110 | 11.17 to 11.46 | 0.44 | 0.07 | 0.766 | O 80% |
| 111 | 11.27 to 11.53 | 0.62 | 0.20 | 0.763 | O 79% |
| 112 | 11.46 to 11.66 | 0.49 | 0.07 | 0.759 | O 78% |
| 113 | 11.49 to 11.74 | 0.52 | 0.09 | 0.756 | O 74% |
| 114 | 11.56 to 11.87 | 0.52 | 0.10 | 0.752 | O 76% |
| 115 | 11.69 to 11.94 | 0.49 | 0.13 | 0.749 | O 77% |
| 116 | 11.80 to 12.05 | 0.49 | 0.05 | 0.745 | O 82% |
| 117 | 11.94 to 12.14 | 0.57 | 0.16 | 0.741 | O 75% |
| 118 | 12.00 to 12.24 | 0.49 | 0.10 | 0.739 | O 76% |
| 119 | 12.07 to 12.29 | 0.47 | 0.07 | 0.736 | O 76% |
| 120 | 12.21 to 12.43 | 0.45 | 0.07 | 0.732 | O 78% |
| 121 | 12.39 to 12.52 | 0.38 | 0.06 | 0.727 | O 79% |
| 122 | 12.46 to 12.67 | 0.57 | 0.06 | 0.723 | O 77% |
| 123 | 12.65 to 12.83 | 0.44 | 0.06 | 0.715 | O 72% |
| 124 | 12.76 to 12.92 | 0.46 | 0.08 | 0.712 | O 73% |
| 125 | 12.81 to 13.10 | 0.56 | 0.07 | 0.707 | O 74% |
| 126 | 12.95 to 13.20 | 0.53 | 0.08 | 0.703 | O 72% |
| 127 | 13.06 to 13.31 | 0.62 | 0.08 | 0.699 | O 70% |
| 128 | 13.17 to 13.39 | 0.57 | 0.10 | 0.695 | O 69% |
| 129 | 13.29 to 13.47 | 0.62 | 0.09 | 0.692 | O 72% |
| 130 | 13.44 to 13.61 | 0.53 | 0.09 | 0.687 | O 72% |
| 131 | 13.58 to 13.71 | 0.47 | 0.11 | 0.682 | O 77% |
| 132 | 13.67 to 13.83 | 0.42 | 0.07 | 0.678 | O 79% |
| 133 | 13.79 to 13.98 | 0.59 | 0.12 | 0.673 | O 76% |
| 134 | 13.95 to 14.04 | 0.69 | 0.08 | 0.669 | O 70% |
| 135 | 14.08 to 14.24 | 0.48 | 0.05 | 0.663 | O 77% |
| 136 | 14.16 to 14.35 | 0.58 | 0.09 | 0.659 | O 75% |
| 137 | 14.27 to 14.56 | 0.69 | 0.07 | 0.654 | O 71% |
| 138 | 14.46 to 14.61 | 0.69 | 0.11 | 0.650 | O 69% |
| 139 | 14.50 to 14.66 | 0.71 | 0.12 | 0.647 | O 68% |
| 140 | 14.62 to 14.77 | 0.54 | 0.13 | 0.644 | O 67% |
| 141 | 14.94 to 15.35 | 0.96 | 0.51 | 0.626 | O 81% |
| 142 | 15.29 to 15.51 | 0.69 | 0.15 | 0.617 | O 86% |
| 143 | 15.51 to 16.00 | 0.73 | 0.16 | 0.604 | O 88% |
| 144 | 15.70 to 16.42 | 0.95 | 0.36 | 0.590 | O 87% |
| 145 | 16.23 to 17.75 | 1.21 | 0.32 | 0.566 | O 87% |
| 146 | 16.52 to 18.72 | 1.12 | 0.45 | 0.540 | O 86% |
| 147 | 18.42 to 19.52 | 1.27 | 0.07 | 0.492 | O 86% |
| 148 | 19.02 to 20.17 | 1.11 | 0.09 | 0.467 | O 85% |
| 149 | 20.01 to 20.67 | 1.02 | 0.12 | 0.443 | O 88% |
| 150 | 20.47 to 20.94 | 1.00 | 0.10 | 0.432 | O 88% |
| 151 | 20.85 to 21.34 | 0.86 | 0.18 | 0.419 | O 87% |
| 152 | 21.20 to 21.64 | 0.84 | 0.15 | 0.408 | O 87% |
| 153 | 21.52 to 21.80 | 0.90 | 0.10 | 0.401 | O 88% |
| 154 | 21.68 to 22.18 | 0.99 | 0.10 | 0.396 | O 89% |
| 155 | 21.96 to 22.49 | 1.09 | 0.05 | 0.385 | O 90% |
| 156 | 22.40 to 22.76 | 0.91 | 0.17 | 0.371 | O 89% |
| 157 | 22.70 to 23.20 | 0.74 | 0.17 | 0.361 | O 88% |
| 158 | 23.10 to 23.38 | 0.79 | 0.09 | 0.352 | O 89% |
| 159 | 23.40 to 23.63 | 0.66 | 0.04 | 0.344 | O 86% |
| 160 | 23.60 to 23.81 | 0.66 | 0.06 | 0.339 | O 87% |
| 161 | 24.14 to 24.34 | 0.41 | 0.02 | 0.326 | O 80% |
| 162 | 24.34 to 24.51 | 0.32 | 0.03 | 0.320 | O 82% |
| 163 | 24.51 to 24.86 | 0.47 | 0.05 | 0.313 | O 82% |
| 164 | 24.74 to 25.17 | 0.42 | 0.05 | 0.306 | O 81% |
| 165 | 25.52 to 25.72 | 0.20 | 0.04 | 0.288 | O 74% |
| 166 | 25.80 to 26.16 | 0.33 | 0.04 | 0.280 | O 74% |
| 167 | 26.21 to 26.52 | 0.23 | 0.04 | 0.271 | O 74% |
| 168 | 26.45 to 26.66 | 0.19 | 0.05 | 0.265 | O 79% |
| 169 | 26.63 to 26.79 | 0.17 | 0.05 | 0.262 | O 80% |
| 170 | 26.76 to 26.93 | 0.23 | 0.03 | 0.259 | O 80% |
| 171 | 26.86 to 27.05 | 0.21 | 0.03 | 0.256 | O 80% |
| 172 | 27.00 to 27.19 | 0.20 | 0.03 | 0.254 | O 80% |
| 173 | 27.06 to 27.37 | 0.19 | 0.03 | 0.250 | O 79% |
| 174 | 27.33 to 27.53 | 0.14 | 0.03 | 0.245 | O 79% |
| 175 | 27.50 to 27.70 | 0.13 | 0.03 | 0.241 | O 79% |
| 176 | 27.58 to 27.85 | 0.16 | 0.02 | 0.238 | O 78% |
| 177 | 27.82 to 28.07 | 0.14 | 0.02 | 0.234 | O 77% |
| 178 | 27.97 to 28.23 | 0.13 | 0.04 | 0.231 | O 77% |
| 179 | 28.52 to 28.71 | 0.09 | 0.01 | 0.220 | O 77% |
| 180 | 28.80 to 29.13 | 0.07 | 0.02 | 0.214 | O 75% |

#### Expansion to first order

Warming at a fixed cell builds up a thermal pressure, positive in compression, whose slope with temperature is Σ c·γᵢ/V over the modes, where c is a mode's heat capacity. Letting the cell yield turns that into α = S·Σ c·γ/V. At 300 K, Cv = 2.2915 k per atom and V = 13.594 Å³ per atom, so Cv/V = 2.3273 MPa/K.

| Direction | γ, weighted by heat capacity | Thermal pressure's slope (MPa/K) | α (10⁻⁶/K) |
| --- | --- | --- | --- |
| xx | 1.062 | 2.472 | 21.18 |
| yy | 1.249 | 2.907 | 21.20 |
| zz | 0.922 | 2.147 | 2.51 |
| yz | 0.201 | 0.468 | 31.21 |
| xz | 0.047 | 0.109 | −6.88 |
| xy | −0.030 | −0.069 | −19.67 |

The first three add up to a volume coefficient of 44.9×10⁻⁶/K, and the shears are engineering strains. The tensor's principal values are −6.5, 14.6, 36.8×10⁻⁶/K. Zero-point motion alone swells the static cell by 0.65% in volume. The heat capacity at constant pressure adds T·V·α·C·α, which is 0.0398 k per atom at 300 K.

| T (K) | γ = αBV/Cv | α along a (10⁻⁶/K) | along b | along c | α volume | Volume over the static one (%) | Cp (J/(K mol of atoms)) |
| --- | --- | --- | --- | --- | --- | --- | --- |
| 30 | 2.295 | 7.81 | 4.47 | −0.95 | 12.19 | 0.662 | 2.658 |
| 40 | 2.165 | 9.70 | 6.81 | −1.64 | 16.56 | 0.676 | 3.830 |
| 50 | 2.062 | 11.30 | 8.99 | −2.35 | 20.31 | 0.694 | 4.935 |
| 75 | 1.848 | 14.39 | 13.30 | −3.83 | 27.44 | 0.755 | 7.454 |
| 100 | 1.679 | 16.47 | 16.16 | −4.73 | 32.25 | 0.830 | 9.664 |
| 125 | 1.550 | 17.88 | 18.07 | −5.18 | 35.63 | 0.915 | 11.583 |
| 150 | 1.453 | 18.87 | 19.35 | −5.34 | 38.11 | 1.007 | 13.235 |
| 200 | 1.321 | 20.10 | 20.86 | −5.17 | 41.43 | 1.207 | 15.878 |
| 250 | 1.236 | 20.78 | 21.63 | −4.74 | 43.51 | 1.419 | 17.866 |
| 300 | 1.178 | 21.19 | 22.07 | −4.28 | 44.90 | 1.641 | 19.384 |
| 350 | 1.138 | 21.43 | 22.33 | −3.87 | 45.86 | 1.868 | 20.554 |
| 400 | 1.108 | 21.60 | 22.50 | −3.53 | 46.55 | 2.099 | 21.468 |
| 450 | 1.086 | 21.70 | 22.62 | −3.25 | 47.06 | 2.333 | 22.192 |
| 500 | 1.070 | 21.78 | 22.70 | −3.02 | 47.44 | 2.569 | 22.774 |
| 600 | 1.047 | 21.88 | 22.81 | −2.69 | 47.97 | 3.046 | 23.645 |
| 700 | 1.033 | 21.93 | 22.88 | −2.47 | 48.31 | 3.528 | 24.264 |
| 800 | 1.023 | 21.97 | 22.92 | −2.31 | 48.54 | 4.012 | 24.730 |

Under 30 K the mesh is too coarse for the few modes that count. By 900 K the strain from warming has passed 1.7% in the mean or 3% in one direction, and a theory of first order gives no value.

#### The quasi-harmonic approximation over volume

At each of these volumes the cell's shape and the atoms were relaxed in the static potential, and the phonons were calculated again. Energies are in meV per atom, the static one being measured from the static minimum.

| Change (%) | Volume (Å³/atom) | Static energy | Static pressure (GPa) | Lowest mode (THz) | Mean (THz) | Phonons' free energy at 0 K | 300 K | 600 K | 900 K | In the fit |
| --- | --- | --- | --- | --- | --- | --- | --- | --- | --- | --- |
| −3.5 | 13.118 | 3.54 | 2.503 | 0.17 | 10.821 | 67.13 | 30.63 | −66.40 | −199.96 | no |
| −2.0 | 13.322 | 1.10 | 1.341 | 0.16 | 10.728 | 66.55 | 29.29 | −68.85 | −203.56 | no |
| −1.0 | 13.458 | 0.27 | 0.641 | 0.16 | 10.671 | 66.20 | 28.48 | −70.33 | −205.74 | yes |
| 0.0 | 13.594 | 0.00 | 0.000 | 0.15 | 10.615 | 65.85 | 27.65 | −71.86 | −207.99 | yes |
| 1.0 | 13.730 | 0.25 | −0.584 | 0.15 | 10.565 | 65.54 | 26.84 | −73.36 | −210.21 | yes |
| 2.0 | 13.866 | 0.98 | −1.117 | 0.14 | 10.516 | 65.24 | 26.08 | −74.79 | −212.32 | yes |
| 3.5 | 14.070 | 2.85 | −1.798 | 0.11 | 10.446 | 64.80 | 24.65 | −77.50 | −216.34 | yes |
| 5.0 | 14.274 | 5.50 | −2.343 | 0.12 | 10.394 | 64.48 | 23.70 | −79.32 | −219.04 | yes |
| 7.0 | 14.546 | 9.96 | −2.868 | 0.06 | 10.341 | 64.15 | 22.52 | −81.60 | −222.45 | yes |
| 9.5 | 14.886 | 16.41 | −3.121 | 0.17i | 10.311 | 63.96 | 21.24 | −84.20 | −226.34 | no |

Modes that are imaginary or under 0.1 THz are left out of the sums, and take their entropy with them. So the fit uses the longest run of volumes round the static one in which a real lowest mode keeps a third of its frequency, the share that is left out changes by under 0.05%, the cell relaxed, and the results lie on smooth curves.

The static energy is fitted by a third-order Birch–Murnaghan curve, which gives the calculated pressures within 0.03 GPa, and the phonons' free energy by a parabola, which misses it at 300 K by at most 0.144 meV per atom. Their sum F is least at the equilibrium volume. There B = V·∂²F/∂V², α = (∂s/∂V)/B with s the entropy, and Cp = Cv + T·V·B·α².

| T (K) | Volume (Å³/atom) | B (GPa) | α volume (10⁻⁶/K) | The same to first order | Cp (J/(K mol of atoms)) |
| --- | --- | --- | --- | --- | --- |
| 0 | 13.6799 | 62.3 | 0.0 | 0.0 | 0.000 |
| 50 | 13.6869 | 62.0 | 21.5 | 20.3 | 4.996 |
| 75 | 13.6956 | 61.6 | 28.6 | 27.4 | 7.516 |
| 100 | 13.7062 | 61.2 | 33.5 | 32.3 | 9.724 |
| 125 | 13.7185 | 60.8 | 36.9 | 35.6 | 11.641 |
| 150 | 13.7315 | 60.3 | 39.5 | 38.1 | 13.289 |
| 200 | 13.7601 | 59.3 | 43.1 | 41.4 | 15.929 |
| 250 | 13.7905 | 58.3 | 45.4 | 43.5 | 17.913 |
| 300 | 13.8226 | 57.4 | 47.1 | 44.9 | 19.425 |
| 350 | 13.8555 | 56.4 | 48.4 | 45.9 | 20.591 |
| 400 | 13.8895 | 55.5 | 49.4 | 46.5 | 21.499 |
| 450 | 13.9240 | 54.5 | 50.1 | 47.1 | 22.216 |
| 500 | 13.9594 | 53.6 | 50.8 | 47.4 | 22.791 |
| 600 | 14.0311 | 51.9 | 51.7 | 48.0 | 23.645 |
| 700 | 14.1043 | 50.2 | 52.4 | 48.3 | 24.243 |
| 800 | 14.1788 | 48.6 | 52.9 | 48.5 | 24.682 |
| 900 | 14.2541 | 47.2 | 53.2 | none | 25.019 |
| 1000 | 14.3302 | 45.8 | 53.3 | none | 25.284 |

#### Error bars

The first-order calculation was repeated with a supercell of 1320 atoms, a mesh of 6×4×4 and strains of ±1.0%. Its lowest mode is 1.07i THz. At 300 K the two runs give the following.

| Run | α along a (10⁻⁶/K) | along b | along c | α volume | γ = αBV/Cv | Static B (GPa) | Cp (J/(K mol of atoms)) | Entropy (J/(K mol of atoms)) |
| --- | --- | --- | --- | --- | --- | --- | --- | --- |
| Main | 21.19 | 22.07 | −4.28 | 44.90 | 1.18 | 61.07 | 19.38 | 24.03 |
| Repeated | 21.21 | 22.53 | −4.50 | 43.04 | 1.13 | 61.07 | 19.34 | 24.00 |

The fit over volume was repeated without an outer volume.

| Fit | B (GPa) | α volume (10⁻⁶/K) |
| --- | --- | --- |
| All volumes | 57.36 | 47.14 |
| Without the smallest | 59.14 | 47.52 |
| Without the largest | 54.33 | 49.87 |

The potential was tested against r²SCAN+rVV10 in a cell of 60 atoms of ordering F1-1, at rest and with every atom moved at random by about 0.06 Å along each axis, one way and then the opposite way. The part of the forces that changes sign is harmonic, and the part that keeps its sign is anharmonic.

| Part | DFT's rms force (eV/Å) | The potential's over DFT's, by least squares | Rms miss |
| --- | --- | --- | --- |
| Harmonic | 1.2433 | 1.02 | 4% |
| Anharmonic | 0.2433 | 1.01 | 7% |

Scaling each set of constants to match DFT gives a further row. The expansion goes as the cubic constants over the square of the harmonic ones, γ as their plain ratio, B as the harmonic ones, and the entropy as −1.5R times their logarithm.

| Value | Source | Arithmetic | Change |
| --- | --- | --- | --- |
| Volume expansion, first order (10⁻⁶/K) | supercell, mesh and strain | 43.04 − 44.90 | −1.86 |
| Volume expansion, first order (10⁻⁶/K) | the two theories | 47.14 − 44.90 | 2.24 |
| Volume expansion, first order (10⁻⁶/K) | the potential against DFT | 44.90 × (1.02²/1.01 − 1) | 1.35 |
| Volume expansion, quasi-harmonic over volume (10⁻⁶/K) | the two theories | 44.90 − 47.14 | −2.24 |
| Volume expansion, quasi-harmonic over volume (10⁻⁶/K) | the fit's range | 49.87 − 47.14 | 2.73 |
| Volume expansion, quasi-harmonic over volume (10⁻⁶/K) | the potential against DFT | 47.14 × (1.02²/1.01 − 1) | 1.42 |
| Grüneisen parameter, αBV/Cv | supercell, mesh and strain | 1.13 − 1.18 | −0.05 |
| Grüneisen parameter, αBV/Cv | the two theories | 2.24 × 0.0262, which is BV/Cv in 10⁶ K | 0.06 |
| Grüneisen parameter, αBV/Cv | the potential against DFT | 1.18 × (1.02/1.01 − 1) | 0.01 |
| Cp (J/(K mol of atoms)) | supercell, mesh and strain | 19.34 − 19.38 | −0.04 |
| Cp (J/(K mol of atoms)) | the expansion's bar | 2 × 3.21/57.84 × 0.33, which is Cp − Cv; 57.84 is the sum of the principal expansions without their signs | 0.04 |
| Vibrational entropy (J/(K mol of atoms)) | supercell, mesh and strain | 24.00 − 24.03 | −0.03 |
| Vibrational entropy (J/(K mol of atoms)) | the potential against DFT | 1.5R × ln 1.02 | 0.25 |
| Static bulk modulus (GPa) | supercell, mesh and strain | 61.07 − 61.07 | 0.00 |
| Static bulk modulus (GPa) | the potential against DFT | 61.07 × (1/1.02 − 1) | −1.20 |
| Bulk modulus, quasi-harmonic over volume (GPa) | the fit's range | 54.33 − 57.36 | −3.03 |
| Bulk modulus, quasi-harmonic over volume (GPa) | the potential against DFT | 57.36 × (1/1.02 − 1) | −1.12 |

A value's bar is the root of the sum of the squares of its changes, and at least one in the last place that is printed.

### The polymorph's values

| At 300 K | Value | Error bar | The bar covers | Spread among orderings |
| --- | --- | --- | --- | --- |
| Volume expansion, first order (10⁻⁶/K) | 45.9 | ±2.0 | supercell, mesh and strain; the two theories; the potential against DFT | 0.7 |
| Volume expansion, quasi-harmonic over volume (10⁻⁶/K) | 46.2 | ±2.1 | the two theories; the fit's range; the potential against DFT | 0.6 |
| Grüneisen parameter, αBV/Cv | 1.23 | ±0.05 | supercell, mesh and strain; the two theories; the potential against DFT | 0.04 |
| Cp (J/(K mol of atoms)) | 19.42 | ±0.04 | supercell, mesh and strain; the expansion's bar | 0.02 |
| Vibrational entropy (J/(K mol of atoms)) | 24.13 | ±0.17 | supercell, mesh and strain; the potential against DFT | 0.07 |
| Static bulk modulus (GPa) | 62.6 | ±0.8 | supercell, mesh and strain; the potential against DFT | 1.1 |
| Bulk modulus, quasi-harmonic over volume (GPa) | 57.5 | ±1.7 | the fit's range; the potential against DFT | 0.1 |
| Cp (J/(g K)) | 0.403 | ±0.001 | supercell, mesh and strain; the expansion's bar | 0.000 |
| Debye temperature of the hot limit, from the mean square frequency (K) | 822 | not calculated | nothing | 0 |

The linear expansion of ordering F1-3 at 300 K, to first order and in 10⁻⁶/K, is:

| Run | Along a | Along b | Along c | Least principal value | Middle | Greatest |
| --- | --- | --- | --- | --- | --- | --- |
| Main | 30.6 | 15.1 | −6.6 | −10.8 | 18.1 | 39.0 |
| Repeated with other settings | 28.7 | 17.1 | −7.1 | −9.3 | 15.9 | 38.4 |

As a test, six supercells were drawn from the harmonic phonons' own distribution of displacements, with zero-point motion. This is the rms force that the harmonic constants miss in them, as a share of the whole, at the first of 100, 300 and 600 K where it passes 40%. The test's supercell is smaller than the phonons', and has harmonic constants of its own. A large share need not shift an element's mean frequency much.

| T (K) | All atoms of ordering F1-3 | O | K | V | Ag | Au | Tl |
| --- | --- | --- | --- | --- | --- | --- | --- |
| 300 | 30% | 31% | 28% | 29% | 41% | 25% | 42% |

| T (K) | All atoms of ordering F1-1 | O | K | V | Ag | Au | Tl |
| --- | --- | --- | --- | --- | --- | --- | --- |
| 300 | 25% | 24% | 32% | 25% | 42% | 28% | 43% |

Each error bar is the weighted mean of the orderings' own. No bar covers anharmonicity beyond the quasi-harmonic level or the functional's error. The test against DFT enters only as overall ratios of the forces in a fixed cell, and strains nothing, so the potential's error can be far over these bars, most of all in the bulk modulus. With the force constants interpolated between the supercell's own wave vectors, ordering F1-3 has imaginary modes down to 0.11i THz, which are left out of any sum that meets them. At q = (0, 1/8, 0) in the conventional cell's reciprocal axes, interpolation gives 0.11i THz, and a supercell that holds that wave vector gives 0.20 THz. So that mode is an artefact of the interpolation. For Tl in ordering F1-3 42% of the rms force isn't harmonic at 300 K, so that element's motion is rough from there. For Tl in ordering F1-1 43% of the rms force isn't harmonic at 300 K, so that element's motion is rough from there. No separate long-range electric term is added to the phonons, so the splitting of longitudinal from transverse optical modes is missing at Γ and rough near it. Values above room temperature assume that the phase survives.

## Powder patterns and thermal motion of polymorph F1

DFT here is VASP in r²SCAN+rVV10.

The phonons here are calculated in the learned interatomic potential that was used for the structure search.

A powder pattern is how a laboratory would recognise the phase. The lines' places follow from the cell by Bragg's law, λ = 2d sin θ, and their strengths from the structure factor F = Σ f·exp(−2π² g·U·g)·exp(2πi g·r), summed over the atoms. Here g is the reciprocal vector of length 1/d, r an atom's place, U its tensor of mean square displacements, and f its scattering strength. For X-rays f starts at the atomic number and falls with sin θ/λ, and for neutrons it's a fixed length, which doesn't grow with the atomic number. Both come from standard tables for neutral, natural atoms. The wavelength is set to λ = 1.5406 Å (copper Kα₁) throughout.

Polymorph F1 is an ensemble of orderings. Patterns were simulated for ordering F1-3 (P1, 60 atoms) and ordering F1-1 (P1, 60 atoms), which stand for 68% and 32% of its weight at 300 K, each for itself and for any uncalculated orderings that are assigned to it. The drawn pattern is their sum with those weights. Each is a periodic ordering, so disorder within a crystal isn't included.

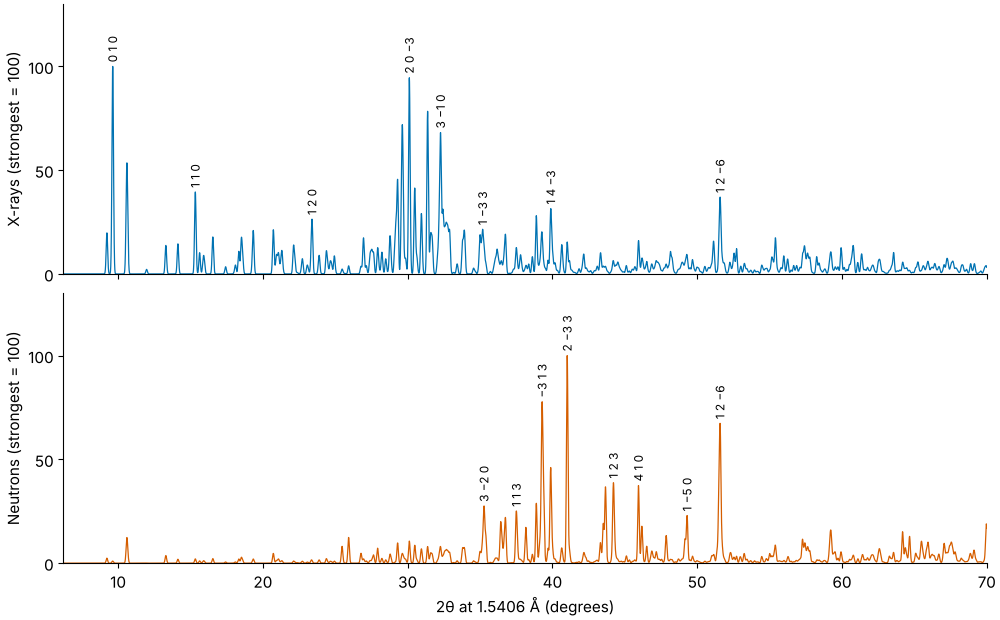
The calculated powder pattern of ordering F1-3 and ordering F1-1, added by their weights as separate crystallites, for X-rays (top) and neutrons (bottom). Lines are given a full width of 0.12°, and some strong peaks are labelled, in the conventional cell of ordering F1-3, by the reflection that adds the most at their top.

### Ordering F1-3

DFT's static cell, in P1, has a = 8.612, b = 9.819 and c = 10.633 Å, with α = 110.7°, β = 104.2° and γ = 92.2°. The thermal strain comes from the learned potential's phonons in twelve strained cells. To first order it is the elastic compliance times Σ E·γ/V, where E is a mode's energy with its zero-point part, γ its Grüneisen tensor and V the volume. At 300 K that gives 0.95%, 0.53% and −0.01% along a, b and c. The cell then has a = 8.694, b = 9.870 and c = 10.631 Å, with α = 110.2°, β = 104.3° and γ = 92.5°, which is 1.7% larger in volume. The fractional coordinates are left as DFT's.

#### Thermal motion

An atom of mass m has U = Σ E·e·e*/(m·ω²), averaged over the mesh's wave vectors and summed over the branches, where E is a mode's energy with its zero-point part and e the atom's part of its eigenvector. These come from the learned potential's harmonic phonons, on a mesh of 8×6×6. A finite mesh misses a little of the longest waves' motion. At 300 K the distinct sites have the following, in Å², with B = 8π²U for the mean.

| Element and Wyckoff letter | x | y | z | Least U | Middle | Greatest | Mean U | B |
| --- | --- | --- | --- | --- | --- | --- | --- | --- |
| O a | 0.7057 | 0.6633 | 0.8370 | 0.0055 | 0.0106 | 0.0132 | 0.0097 | 0.77 |
| O a | 0.2565 | 0.5239 | 0.7097 | 0.0077 | 0.0114 | 0.0144 | 0.0112 | 0.88 |
| O a | 0.6040 | 0.1844 | 0.4881 | 0.0098 | 0.0205 | 0.0227 | 0.0177 | 1.40 |
| O a | 0.9494 | 0.7367 | 0.7339 | 0.0070 | 0.0141 | 0.0179 | 0.0130 | 1.03 |
| O a | 0.2867 | 0.3203 | 0.4759 | 0.0054 | 0.0135 | 0.0318 | 0.0169 | 1.34 |
| O a | 0.0508 | 0.2778 | 0.5970 | 0.0092 | 0.0157 | 0.0219 | 0.0156 | 1.23 |
| O a | 0.5170 | 0.3857 | 0.7064 | 0.0057 | 0.0111 | 0.0125 | 0.0098 | 0.77 |
| O a | 0.7590 | 0.4515 | 0.6010 | 0.0100 | 0.0126 | 0.0200 | 0.0142 | 1.12 |
| O a | 0.5019 | 0.6034 | 0.6108 | 0.0051 | 0.0089 | 0.0121 | 0.0087 | 0.69 |
| O a | 0.2735 | 0.0967 | 0.5626 | 0.0078 | 0.0155 | 0.0170 | 0.0134 | 1.06 |
| O a | 0.6965 | 0.8853 | 0.7439 | 0.0096 | 0.0152 | 0.0191 | 0.0146 | 1.16 |
| O a | 0.4080 | 0.7945 | 0.8244 | 0.0089 | 0.0149 | 0.0168 | 0.0136 | 1.07 |
| O a | 0.6972 | 0.6638 | 0.1688 | 0.0056 | 0.0098 | 0.0133 | 0.0096 | 0.76 |
| O a | 0.2587 | 0.5286 | 0.0388 | 0.0079 | 0.0121 | 0.0164 | 0.0121 | 0.96 |
| O a | 0.6014 | 0.1765 | 0.8136 | 0.0093 | 0.0196 | 0.0213 | 0.0167 | 1.32 |
| O a | 0.9538 | 0.7321 | 0.0792 | 0.0071 | 0.0132 | 0.0186 | 0.0130 | 1.02 |
| O a | 0.3215 | 0.3140 | 0.8115 | 0.0054 | 0.0085 | 0.0130 | 0.0090 | 0.71 |
| O a | 0.0638 | 0.2773 | 0.9034 | 0.0081 | 0.0137 | 0.0158 | 0.0125 | 0.99 |
| O a | 0.5116 | 0.3753 | 0.0374 | 0.0054 | 0.0083 | 0.0166 | 0.0101 | 0.80 |
| O a | 0.7672 | 0.4424 | 0.9520 | 0.0077 | 0.0115 | 0.0173 | 0.0122 | 0.96 |
| O a | 0.5103 | 0.6002 | 0.9444 | 0.0051 | 0.0078 | 0.0116 | 0.0082 | 0.64 |
| O a | 0.2818 | 0.0927 | 0.8995 | 0.0077 | 0.0148 | 0.0163 | 0.0129 | 1.02 |
| O a | 0.6989 | 0.8819 | 0.0745 | 0.0098 | 0.0153 | 0.0180 | 0.0144 | 1.13 |
| O a | 0.4082 | 0.8008 | 0.1532 | 0.0103 | 0.0143 | 0.0189 | 0.0145 | 1.15 |
| O a | 0.6947 | 0.6720 | 0.5032 | 0.0056 | 0.0101 | 0.0140 | 0.0099 | 0.78 |
| O a | 0.2494 | 0.5401 | 0.3706 | 0.0082 | 0.0115 | 0.0141 | 0.0113 | 0.89 |
| O a | 0.5987 | 0.1795 | 0.1716 | 0.0109 | 0.0187 | 0.0250 | 0.0182 | 1.44 |
| O a | 0.9486 | 0.7350 | 0.4058 | 0.0071 | 0.0141 | 0.0185 | 0.0132 | 1.05 |
| O a | 0.3084 | 0.3170 | 0.1439 | 0.0054 | 0.0098 | 0.0136 | 0.0096 | 0.76 |
| O a | 0.0464 | 0.2925 | 0.2327 | 0.0085 | 0.0138 | 0.0197 | 0.0140 | 1.11 |
| O a | 0.4917 | 0.3852 | 0.3732 | 0.0060 | 0.0082 | 0.0119 | 0.0087 | 0.69 |
| O a | 0.7461 | 0.4511 | 0.2859 | 0.0081 | 0.0117 | 0.0255 | 0.0151 | 1.19 |
| O a | 0.5001 | 0.6069 | 0.2776 | 0.0051 | 0.0087 | 0.0136 | 0.0091 | 0.72 |
| O a | 0.2641 | 0.1029 | 0.2347 | 0.0075 | 0.0160 | 0.0185 | 0.0140 | 1.10 |
| O a | 0.6983 | 0.8865 | 0.4019 | 0.0098 | 0.0159 | 0.0172 | 0.0143 | 1.13 |
| O a | 0.4143 | 0.8064 | 0.4941 | 0.0095 | 0.0149 | 0.0175 | 0.0139 | 1.10 |
| K a | 0.0097 | 0.5139 | 0.4972 | 0.0104 | 0.0160 | 0.0210 | 0.0158 | 1.25 |
| K a | 0.0037 | 0.5166 | 0.8364 | 0.0102 | 0.0164 | 0.0207 | 0.0158 | 1.25 |
| V a | 0.5767 | 0.3588 | 0.5430 | 0.0051 | 0.0083 | 0.0101 | 0.0078 | 0.62 |
| V a | 0.2444 | 0.2820 | 0.6224 | 0.0056 | 0.0064 | 0.0103 | 0.0074 | 0.59 |
| V a | 0.4396 | 0.6218 | 0.7721 | 0.0049 | 0.0067 | 0.0080 | 0.0066 | 0.52 |
| V a | 0.7416 | 0.7199 | 0.6960 | 0.0056 | 0.0063 | 0.0094 | 0.0071 | 0.56 |
| V a | 0.5728 | 0.3475 | 0.8719 | 0.0057 | 0.0070 | 0.0086 | 0.0071 | 0.56 |
| V a | 0.2580 | 0.2788 | 0.9542 | 0.0055 | 0.0057 | 0.0096 | 0.0069 | 0.55 |
| V a | 0.4418 | 0.6281 | 0.1055 | 0.0050 | 0.0066 | 0.0095 | 0.0070 | 0.56 |
| V a | 0.7415 | 0.7158 | 0.0275 | 0.0057 | 0.0059 | 0.0098 | 0.0071 | 0.56 |
| V a | 0.5655 | 0.3517 | 0.2102 | 0.0055 | 0.0068 | 0.0109 | 0.0077 | 0.61 |
| V a | 0.2464 | 0.2879 | 0.2890 | 0.0058 | 0.0064 | 0.0092 | 0.0071 | 0.56 |
| V a | 0.4397 | 0.6318 | 0.4411 | 0.0051 | 0.0068 | 0.0090 | 0.0069 | 0.55 |
| V a | 0.7395 | 0.7183 | 0.3599 | 0.0055 | 0.0060 | 0.0097 | 0.0071 | 0.56 |
| Ag a | 0.4201 | 0.9684 | 0.0493 | 0.0120 | 0.0168 | 0.0363 | 0.0217 | 1.71 |
| Ag a | 0.4180 | 0.9656 | 0.7191 | 0.0126 | 0.0140 | 0.0249 | 0.0171 | 1.35 |
| Ag a | 0.4202 | 0.9730 | 0.3824 | 0.0139 | 0.0165 | 0.0264 | 0.0189 | 1.49 |
| Ag a | 0.1110 | 0.6373 | 0.2237 | 0.0101 | 0.0277 | 0.0306 | 0.0228 | 1.80 |
| Au a | 0.9047 | 0.3680 | 0.0945 | 0.0088 | 0.0108 | 0.0194 | 0.0130 | 1.03 |
| Au a | 0.1101 | 0.9168 | 0.8146 | 0.0075 | 0.0112 | 0.0185 | 0.0124 | 0.98 |
| Au a | 0.1050 | 0.9205 | 0.1582 | 0.0075 | 0.0113 | 0.0192 | 0.0127 | 1.00 |
| Au a | 0.1075 | 0.9177 | 0.4845 | 0.0077 | 0.0113 | 0.0172 | 0.0121 | 0.95 |
| Tl a | 0.8423 | 0.0850 | 0.6791 | 0.0168 | 0.0290 | 0.0379 | 0.0279 | 2.20 |
| Tl a | 0.8387 | 0.0955 | 0.3169 | 0.0175 | 0.0282 | 0.0486 | 0.0315 | 2.48 |

| T (K) | Mean U of O | Mean U of K | Mean U of V | Mean U of Ag | Mean U of Au | Mean U of Tl |
| --- | --- | --- | --- | --- | --- | --- |
| 0 | 0.0038 | 0.0036 | 0.0016 | 0.0024 | 0.0014 | 0.0023 |
| 100 | 0.0057 | 0.0061 | 0.0029 | 0.0070 | 0.0044 | 0.0101 |
| 200 | 0.0090 | 0.0108 | 0.0050 | 0.0135 | 0.0084 | 0.0198 |
| 300 | 0.0126 | 0.0158 | 0.0072 | 0.0201 | 0.0125 | 0.0297 |
| 400 | 0.0164 | 0.0209 | 0.0094 | 0.0268 | 0.0167 | 0.0396 |
| 600 | 0.0241 | 0.0311 | 0.0140 | 0.0401 | 0.0250 | 0.0593 |
| 900 | 0.0359 | 0.0465 | 0.0208 | 0.0601 | 0.0374 | 0.0889 |

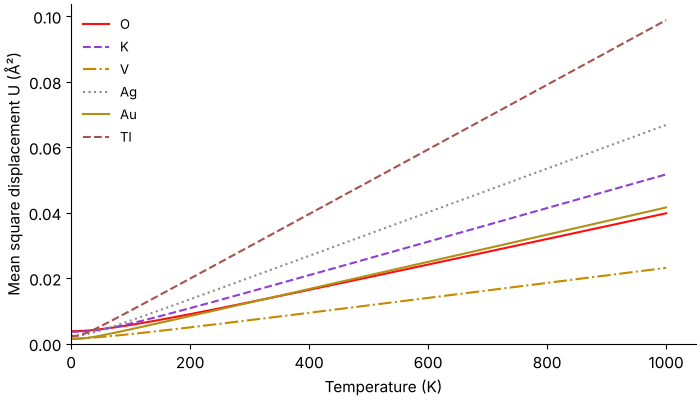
The harmonic mean square displacement along one direction in ordering F1-3, averaged over directions and over each element's atoms. What remains at 0 K is zero-point motion.

#### The strongest X-ray line, worked through

For 2 0 −3, d = 2.9664 Å, so 2θ = 30.10° and sin θ/λ = 0.1686 per Å. Each element's sum is over its atoms in the calculated cell of 60, and holds their phases and thermal factors.

| Element | f (electrons) | Sum, real part | Imaginary part |
| --- | --- | --- | --- |
| O | 6.16 | 1.411 | 0.067 |
| K | 14.68 | −1.913 | −0.158 |
| V | 18.03 | −10.005 | −1.887 |
| Ag | 40.05 | −1.981 | −2.946 |
| Au | 69.87 | −0.820 | −3.030 |
| Tl | 71.37 | −0.692 | −1.634 |

Adding f times each sum gives |F| = 617.6 electrons. The line's strength is |F|² times the number of equivalent reflections, 2, times the Lorentz and polarisation factor (1 + cos²2θ)/(sin²θ·cos θ) = 26.9. Neutrons have the same form without the factor 1 + cos²2θ.

#### Lines

From 2θ = 3.1° to 70°, 341 distinct reflections reach 1% of the strongest for X-rays or for neutrons. These are the 150 strongest. Reflections that overlap are listed apart.

| h k l | d (Å) | 2θ (°) | Equivalents | X-ray F (electrons) | X-ray strength (strongest = 100) | Neutron F (fm) | Neutron strength (strongest = 100) |
| --- | --- | --- | --- | --- | --- | --- | --- |
| 0 0 1 | 9.5816 | 9.22 | 2 | 75.1 | 16.9 | 7.7 | 2.2 |
| 0 1 0 | 9.1702 | 9.64 | 2 | 188.3 | 97.0 | 4.7 | 0.8 |
| 1 0 0 | 8.3409 | 10.60 | 2 | 109.2 | 26.9 | 18.7 | 9.8 |
| 0 1 −1 | 8.3292 | 10.61 | 2 | 108.0 | 26.3 | 12.1 | 4.1 |
| 1 −1 0 | 6.6567 | 13.29 | 2 | 93.4 | 12.5 | 14.4 | 3.7 |
| 1 1 −1 | 6.2615 | 14.13 | 2 | 98.7 | 12.3 | 10.7 | 1.8 |
| 1 1 0 | 5.7769 | 15.33 | 2 | 198.8 | 42.3 | 13.4 | 2.4 |
| 0 1 1 | 5.6656 | 15.63 | 2 | 104.1 | 11.1 | 9.3 | 1.1 |
| 1 0 1 | 5.5687 | 15.90 | 2 | 77.3 | 5.9 | 8.6 | 0.9 |
| −1 1 1 | 5.3568 | 16.54 | 2 | 136.4 | 17.0 | 13.8 | 2.2 |
| 0 2 −1 | 4.8959 | 18.10 | 2 | 89.3 | 6.1 | 9.2 | 0.8 |
| 1 1 −2 | 4.8318 | 18.35 | 2 | 112.9 | 9.4 | 13.8 | 1.8 |
| 0 0 2 | 4.7908 | 18.51 | 2 | 133.4 | 12.9 | 16.2 | 2.4 |
| 1 0 −2 | 4.7683 | 18.59 | 2 | 95.2 | 6.5 | 10.4 | 1.0 |
| 0 2 0 | 4.5851 | 19.34 | 2 | 196.1 | 25.5 | 17.3 | 2.6 |
| 1 −2 0 | 4.2818 | 20.73 | 2 | 199.2 | 22.8 | 25.8 | 5.0 |
| 1 −2 1 | 4.2380 | 20.94 | 2 | 127.7 | 9.2 | 13.5 | 1.3 |
| 1 1 1 | 4.2180 | 21.05 | 2 | 107.3 | 6.4 | 12.3 | 1.1 |
| 1 2 −1 | 4.2067 | 21.10 | 2 | 115.2 | 7.4 | 14.1 | 1.4 |
| 0 2 −2 | 4.1646 | 21.32 | 2 | 153.4 | 12.8 | 14.9 | 1.6 |
| 2 −1 0 | 4.0164 | 22.11 | 2 | 191.2 | 18.4 | 14.5 | 1.4 |
| 1 2 −2 | 3.9083 | 22.73 | 2 | 132.2 | 8.3 | 13.4 | 1.1 |
| −2 1 1 | 3.8550 | 23.05 | 2 | 107.0 | 5.3 | 10.3 | 0.6 |
| −1 1 2 | 3.8093 | 23.33 | 2 | 130.5 | 7.7 | 14.6 | 1.3 |
| 1 2 0 | 3.7977 | 23.41 | 2 | 223.1 | 22.2 | 10.1 | 0.6 |
| 0 1 2 | 3.7216 | 23.89 | 2 | 130.6 | 7.3 | 15.5 | 1.4 |
| 0 2 1 | 3.6467 | 24.39 | 2 | 136.2 | 7.6 | 18.5 | 1.9 |
| 2 1 0 | 3.6088 | 24.65 | 2 | 138.0 | 7.6 | 14.7 | 1.2 |
| 1 −2 2 | 3.5670 | 24.94 | 2 | 155.0 | 9.4 | 14.6 | 1.1 |
| 1 1 −3 | 3.4933 | 25.48 | 2 | 77.4 | 2.2 | 41.4 | 8.6 |
| 0 1 −3 | 3.4337 | 25.93 | 2 | 107.9 | 4.2 | 51.9 | 13.0 |
| 2 −2 0 | 3.3284 | 26.76 | 2 | 110.2 | 4.1 | 34.0 | 5.3 |
| 1 0 −3 | 3.3065 | 26.94 | 2 | 230.6 | 17.7 | 21.2 | 2.0 |
| 0 3 −1 | 3.2825 | 27.14 | 2 | 130.7 | 5.6 | 18.6 | 1.5 |
| −2 1 2 | 3.2551 | 27.38 | 2 | 150.8 | 7.3 | 16.5 | 1.2 |
| 0 2 −3 | 3.2380 | 27.52 | 2 | 182.7 | 10.6 | 10.5 | 0.5 |
| 1 2 −3 | 3.2240 | 27.65 | 2 | 205.6 | 13.3 | 35.6 | 5.4 |
| 0 0 3 | 3.1939 | 27.91 | 2 | 194.4 | 11.6 | 41.9 | 7.4 |
| 2 −2 1 | 3.1882 | 27.96 | 2 | 124.6 | 4.8 | 12.9 | 0.7 |
| 2 2 −1 | 3.1615 | 28.20 | 2 | 160.7 | 7.8 | 20.9 | 1.8 |
| 0 3 −2 | 3.1563 | 28.25 | 2 | 127.9 | 4.9 | 14.8 | 0.9 |
| 2 2 −2 | 3.1307 | 28.49 | 2 | 168.3 | 8.4 | 20.6 | 1.7 |
| −2 2 1 | 3.1018 | 28.76 | 2 | 141.6 | 5.8 | 15.8 | 1.0 |
| 1 2 1 | 3.1016 | 28.76 | 2 | 146.7 | 6.2 | 20.4 | 1.7 |
| 1 1 2 | 3.0974 | 28.80 | 2 | 187.4 | 10.1 | 26.7 | 2.8 |
| 0 3 0 | 3.0567 | 29.19 | 2 | 320.3 | 28.7 | 12.6 | 0.6 |
| 2 1 −3 | 3.0454 | 29.30 | 2 | 409.0 | 46.4 | 53.5 | 11.0 |
| 2 1 1 | 3.0150 | 29.61 | 2 | 169.4 | 7.8 | 24.4 | 2.2 |
| 1 −3 0 | 3.0110 | 29.65 | 2 | 532.7 | 76.9 | 29.9 | 3.4 |
| 1 3 −2 | 2.9896 | 29.86 | 2 | 188.5 | 9.5 | 25.2 | 2.4 |
| 2 0 −3 | 2.9664 | 30.10 | 2 | 617.6 | 100.0 | 57.6 | 12.1 |
| 1 −1 3 | 2.9307 | 30.48 | 2 | 407.5 | 42.4 | 47.0 | 7.9 |
| 2 2 0 | 2.8885 | 30.93 | 2 | 358.0 | 31.7 | 47.6 | 7.8 |
| 1 −2 3 | 2.8479 | 31.39 | 2 | 576.6 | 79.7 | 49.9 | 8.4 |
| 0 2 2 | 2.8328 | 31.56 | 2 | 142.7 | 4.8 | 25.0 | 2.1 |
| −1 1 3 | 2.8311 | 31.58 | 2 | 206.6 | 10.1 | 23.0 | 1.8 |
| 2 2 −3 | 2.8196 | 31.71 | 2 | 249.4 | 14.6 | 33.3 | 3.7 |
| 3 0 0 | 2.7803 | 32.17 | 2 | 316.1 | 22.7 | 32.0 | 3.3 |
| 0 3 −3 | 2.7764 | 32.22 | 2 | 207.6 | 9.8 | 27.0 | 2.3 |
| 3 −1 0 | 2.7718 | 32.27 | 2 | 610.8 | 84.2 | 54.1 | 9.4 |
| 1 3 0 | 2.7473 | 32.57 | 2 | 301.2 | 20.1 | 42.5 | 5.7 |
| 1 0 3 | 2.7385 | 32.67 | 2 | 260.6 | 14.9 | 40.4 | 5.1 |
| 1 3 −3 | 2.7292 | 32.79 | 2 | 295.5 | 19.0 | 42.8 | 5.7 |
| 0 1 3 | 2.7213 | 32.89 | 2 | 290.7 | 18.3 | 38.0 | 4.5 |
| 2 −3 0 | 2.6507 | 33.79 | 2 | 241.0 | 11.9 | 46.4 | 6.3 |
| −2 1 3 | 2.6421 | 33.90 | 2 | 308.1 | 19.3 | 49.4 | 7.1 |
| 3 1 0 | 2.5620 | 35.00 | 2 | 326.7 | 20.2 | 49.5 | 6.8 |
| 1 −3 3 | 2.5487 | 35.18 | 2 | 320.8 | 19.2 | 61.0 | 10.2 |
| 3 −2 0 | 2.5421 | 35.28 | 2 | 276.3 | 14.2 | 118.5 | 38.1 |
| 3 1 −3 | 2.4811 | 36.18 | 2 | 262.6 | 12.1 | 28.4 | 2.1 |
| 3 0 −3 | 2.4650 | 36.42 | 2 | 118.5 | 2.4 | 101.2 | 26.2 |
| 2 1 2 | 2.4617 | 36.47 | 2 | 169.5 | 5.0 | 18.4 | 0.9 |
| 3 2 −2 | 2.4446 | 36.73 | 2 | 180.8 | 5.6 | 37.8 | 3.6 |
| 2 3 −3 | 2.4431 | 36.76 | 2 | 325.5 | 18.0 | 101.2 | 25.8 |
| 1 1 3 | 2.3970 | 37.49 | 2 | 298.6 | 14.5 | 113.0 | 31.0 |
| 2 −1 3 | 2.3783 | 37.80 | 2 | 272.7 | 11.9 | 28.5 | 1.9 |
| 2 −2 3 | 2.3572 | 38.15 | 2 | 124.0 | 2.4 | 90.1 | 19.1 |
| −1 2 3 | 2.3450 | 38.35 | 2 | 185.4 | 5.3 | 26.1 | 1.6 |
| 3 2 −3 | 2.3305 | 38.60 | 2 | 218.5 | 7.3 | 42.7 | 4.2 |
| 2 3 0 | 2.3143 | 38.88 | 2 | 426.2 | 27.3 | 113.2 | 29.1 |
| 0 4 −3 | 2.3072 | 39.01 | 2 | 175.2 | 4.6 | 17.8 | 0.7 |
| 1 −4 0 | 2.2951 | 39.22 | 2 | 208.1 | 6.4 | 101.3 | 23.0 |
| 0 4 0 | 2.2926 | 39.27 | 2 | 230.4 | 7.8 | 39.5 | 3.5 |
| −3 1 3 | 2.2913 | 39.29 | 2 | 302.6 | 13.4 | 208.1 | 96.6 |
| 0 2 3 | 2.2598 | 39.86 | 2 | 349.2 | 17.3 | 124.4 | 33.7 |
| 1 4 −3 | 2.2583 | 39.89 | 2 | 357.0 | 18.1 | 95.6 | 19.9 |
| −2 2 3 | 2.2551 | 39.95 | 2 | 239.3 | 8.1 | 54.3 | 6.4 |
| 2 0 3 | 2.2507 | 40.03 | 2 | 251.4 | 8.9 | 46.8 | 4.7 |
| 3 −3 0 | 2.2189 | 40.63 | 2 | 338.8 | 15.6 | 64.2 | 8.7 |
| 2 −3 3 | 2.1984 | 41.02 | 2 | 320.9 | 13.7 | 220.0 | 100.0 |
| 1 −4 3 | 2.1906 | 41.17 | 2 | 226.4 | 6.8 | 63.8 | 8.4 |
| 2 −4 0 | 2.1409 | 42.18 | 2 | 283.7 | 10.1 | 49.2 | 4.8 |
| 3 3 −3 | 2.0872 | 43.32 | 2 | 244.1 | 7.0 | 69.5 | 9.1 |
| 2 4 −3 | 2.0714 | 43.66 | 2 | 152.6 | 2.7 | 169.4 | 53.1 |
| 1 2 3 | 2.0475 | 44.20 | 2 | 156.1 | 2.7 | 156.0 | 44.1 |
| 2 1 3 | 2.0336 | 44.52 | 2 | 240.6 | 6.4 | 33.4 | 2.0 |
| 4 −2 0 | 2.0082 | 45.11 | 2 | 195.3 | 4.1 | 51.4 | 4.6 |
| 4 1 0 | 1.9738 | 45.94 | 2 | 428.0 | 18.9 | 179.6 | 54.7 |
| −1 3 3 | 1.9510 | 46.51 | 2 | 210.1 | 4.4 | 69.3 | 8.0 |
| −4 1 3 | 1.9373 | 46.86 | 2 | 191.2 | 3.6 | 57.8 | 5.5 |
| 0 5 −3 | 1.9253 | 47.17 | 2 | 155.0 | 2.3 | 52.8 | 4.5 |
| 2 4 0 | 1.8988 | 47.87 | 2 | 201.1 | 3.8 | 94.0 | 13.9 |
| 0 3 3 | 1.8885 | 48.14 | 2 | 338.6 | 10.7 | 35.3 | 1.9 |
| 1 5 −3 | 1.8841 | 48.26 | 2 | 328.8 | 10.0 | 38.7 | 2.3 |
| 1 −5 0 | 1.8469 | 49.30 | 2 | 312.0 | 8.6 | 145.8 | 32.0 |
| 0 5 0 | 1.8340 | 49.67 | 2 | 297.2 | 7.6 | 53.9 | 4.3 |
| −3 3 3 | 1.7856 | 51.11 | 2 | 456.3 | 16.9 | 46.3 | 3.0 |
| 2 −5 0 | 1.7739 | 51.47 | 2 | 152.9 | 1.9 | 105.4 | 15.5 |
| 1 2 −6 | 1.7701 | 51.59 | 2 | 738.9 | 43.3 | 242.5 | 81.9 |
| 4 3 −3 | 1.7669 | 51.69 | 2 | 275.5 | 6.0 | 75.3 | 7.9 |
| 2 5 −3 | 1.7612 | 51.87 | 2 | 244.0 | 4.7 | 37.8 | 2.0 |
| 1 3 3 | 1.7493 | 52.25 | 2 | 261.9 | 5.3 | 44.3 | 2.7 |
| 2 −5 3 | 1.7351 | 52.71 | 2 | 459.2 | 15.9 | 52.8 | 3.8 |
| 3 1 3 | 1.7192 | 53.24 | 2 | 249.3 | 4.6 | 64.4 | 5.5 |
| 5 0 −3 | 1.6839 | 54.45 | 2 | 268.4 | 5.1 | 13.4 | 0.2 |
| 5 −1 0 | 1.6837 | 54.45 | 2 | 82.7 | 0.5 | 59.0 | 4.4 |
| 5 0 0 | 1.6682 | 55.00 | 2 | 176.8 | 2.1 | 72.5 | 6.6 |
| 4 −4 0 | 1.6642 | 55.14 | 2 | 367.2 | 9.2 | 57.5 | 4.1 |
| 3 4 0 | 1.6574 | 55.39 | 2 | 486.0 | 16.0 | 80.2 | 8.0 |
| −5 1 3 | 1.6414 | 55.98 | 2 | 404.2 | 10.8 | 29.6 | 1.1 |
| 4 −2 3 | 1.6232 | 56.66 | 2 | 277.7 | 4.9 | 22.5 | 0.6 |
| 5 2 −3 | 1.6075 | 57.27 | 2 | 379.4 | 9.0 | 112.8 | 15.0 |
| 0 4 3 | 1.6039 | 57.41 | 2 | 296.5 | 5.5 | 38.4 | 1.7 |
| 1 6 −3 | 1.5990 | 57.60 | 2 | 329.4 | 6.7 | 52.7 | 3.2 |
| 2 5 0 | 1.5977 | 57.65 | 2 | 307.0 | 5.8 | 77.6 | 7.0 |
| 4 −3 3 | 1.5829 | 58.24 | 2 | 391.2 | 9.2 | 24.7 | 0.7 |
| −3 4 3 | 1.5600 | 59.18 | 2 | 278.5 | 4.5 | 38.7 | 1.7 |
| 5 −3 0 | 1.5600 | 59.18 | 2 | 146.6 | 1.2 | 98.1 | 10.8 |
| 4 0 3 | 1.5584 | 59.25 | 2 | 365.6 | 7.8 | 116.0 | 15.1 |
| 1 −6 0 | 1.5425 | 59.92 | 2 | 394.6 | 8.8 | 75.2 | 6.2 |
| −2 1 6 | 1.5420 | 59.94 | 2 | 365.3 | 7.5 | 36.6 | 1.5 |
| 4 1 −6 | 1.5231 | 60.76 | 2 | 425.4 | 9.9 | 47.7 | 2.4 |
| 0 5 −6 | 1.5104 | 61.33 | 2 | 353.7 | 6.7 | 17.9 | 0.3 |
| 1 4 3 | 1.5095 | 61.37 | 2 | 289.4 | 4.5 | 43.9 | 2.0 |
| 4 −5 0 | 1.4853 | 62.48 | 2 | 295.5 | 4.5 | 50.0 | 2.6 |
| 4 0 −6 | 1.4832 | 62.58 | 2 | 194.7 | 1.9 | 81.1 | 6.8 |
| 2 −3 6 | 1.4624 | 63.57 | 2 | 416.5 | 8.6 | 55.8 | 3.1 |
| 5 −4 0 | 1.4500 | 64.18 | 2 | 329.1 | 5.3 | 145.5 | 21.0 |
| 3 5 0 | 1.4402 | 64.67 | 2 | 102.1 | 0.5 | 111.1 | 12.1 |
| 2 −1 6 | 1.4320 | 65.08 | 2 | 256.2 | 3.1 | 74.4 | 5.4 |
| 2 −4 6 | 1.4239 | 65.50 | 2 | 143.8 | 1.0 | 108.5 | 11.4 |
| 3 5 −6 | 1.4177 | 65.82 | 2 | 282.7 | 3.7 | 89.3 | 7.6 |
| −2 2 6 | 1.4155 | 65.94 | 2 | 169.2 | 1.3 | 90.5 | 7.8 |
| 1 1 6 | 1.3946 | 67.06 | 2 | 282.3 | 3.5 | 88.3 | 7.3 |
| 5 4 −3 | 1.3915 | 67.23 | 2 | 366.1 | 5.9 | 62.4 | 3.6 |
| 0 6 −6 | 1.3882 | 67.41 | 2 | 152.1 | 1.0 | 90.3 | 7.6 |
| 0 5 3 | 1.3856 | 67.55 | 2 | 186.5 | 1.5 | 90.9 | 7.6 |
| 1 7 −3 | 1.3811 | 67.80 | 2 | 181.2 | 1.4 | 79.1 | 5.8 |
| 4 2 3 | 1.3619 | 68.89 | 2 | 365.7 | 5.6 | 63.4 | 3.6 |
| 5 3 −6 | 1.3436 | 69.96 | 2 | 288.8 | 3.4 | 150.0 | 19.9 |

### Ordering F1-1

DFT's static cell, in P1, has a = 8.592, b = 9.845 and c = 10.639 Å, with α = 110.8°, β = 104.3° and γ = 92.1°. The thermal strain comes from the learned potential's phonons in twelve strained cells. To first order it is the elastic compliance times Σ E·γ/V, where E is a mode's energy with its zero-point part, γ its Grüneisen tensor and V the volume. At 300 K that gives 0.69%, 0.72% and 0.06% along a, b and c. The cell then has a = 8.650, b = 9.916 and c = 10.645 Å, with α = 110.4°, β = 104.3° and γ = 92.4°, which is 1.6% larger in volume. The fractional coordinates are left as DFT's.

#### Thermal motion

An atom of mass m has U = Σ E·e·e*/(m·ω²), averaged over the mesh's wave vectors and summed over the branches, where E is a mode's energy with its zero-point part and e the atom's part of its eigenvector. These come from the learned potential's harmonic phonons, on a mesh of 8×6×6. A finite mesh misses a little of the longest waves' motion. At 300 K the distinct sites have the following, in Å², with B = 8π²U for the mean.

| Element and Wyckoff letter | x | y | z | Least U | Middle | Greatest | Mean U | B |
| --- | --- | --- | --- | --- | --- | --- | --- | --- |
| O a | 0.7166 | 0.6644 | 0.8392 | 0.0052 | 0.0121 | 0.0168 | 0.0114 | 0.90 |
| O a | 0.2507 | 0.5317 | 0.7126 | 0.0079 | 0.0117 | 0.0195 | 0.0131 | 1.03 |
| O a | 0.6062 | 0.1892 | 0.4900 | 0.0089 | 0.0177 | 0.0201 | 0.0156 | 1.23 |
| O a | 0.9516 | 0.7363 | 0.7283 | 0.0069 | 0.0135 | 0.0175 | 0.0126 | 1.00 |
| O a | 0.3010 | 0.3218 | 0.4772 | 0.0052 | 0.0108 | 0.0150 | 0.0103 | 0.82 |
| O a | 0.0541 | 0.2803 | 0.5887 | 0.0083 | 0.0151 | 0.0176 | 0.0136 | 1.08 |
| O a | 0.5079 | 0.3887 | 0.7053 | 0.0050 | 0.0089 | 0.0120 | 0.0086 | 0.68 |
| O a | 0.7530 | 0.4598 | 0.6044 | 0.0078 | 0.0118 | 0.0161 | 0.0119 | 0.94 |
| O a | 0.4944 | 0.6056 | 0.6099 | 0.0049 | 0.0092 | 0.0114 | 0.0085 | 0.67 |
| O a | 0.2752 | 0.0965 | 0.5596 | 0.0078 | 0.0145 | 0.0168 | 0.0130 | 1.03 |
| O a | 0.6984 | 0.8830 | 0.7436 | 0.0092 | 0.0151 | 0.0181 | 0.0141 | 1.12 |
| O a | 0.4129 | 0.7975 | 0.8282 | 0.0091 | 0.0140 | 0.0179 | 0.0137 | 1.08 |
| O a | 0.6978 | 0.6635 | 0.1709 | 0.0052 | 0.0091 | 0.0134 | 0.0092 | 0.73 |
| O a | 0.2646 | 0.5217 | 0.0294 | 0.0078 | 0.0110 | 0.0131 | 0.0106 | 0.84 |
| O a | 0.6037 | 0.1788 | 0.8102 | 0.0091 | 0.0181 | 0.0211 | 0.0161 | 1.27 |
| O a | 0.9621 | 0.7214 | 0.0943 | 0.0070 | 0.0113 | 0.0166 | 0.0116 | 0.92 |
| O a | 0.3138 | 0.3126 | 0.8097 | 0.0052 | 0.0093 | 0.0132 | 0.0092 | 0.73 |
| O a | 0.0550 | 0.2800 | 0.9179 | 0.0079 | 0.0146 | 0.0170 | 0.0132 | 1.04 |
| O a | 0.5129 | 0.3725 | 0.0364 | 0.0052 | 0.0087 | 0.0174 | 0.0104 | 0.82 |
| O a | 0.7601 | 0.4464 | 0.9429 | 0.0076 | 0.0102 | 0.0144 | 0.0107 | 0.85 |
| O a | 0.5141 | 0.6018 | 0.9442 | 0.0050 | 0.0072 | 0.0114 | 0.0079 | 0.62 |
| O a | 0.2776 | 0.0964 | 0.8983 | 0.0074 | 0.0151 | 0.0163 | 0.0129 | 1.02 |
| O a | 0.7075 | 0.8764 | 0.0733 | 0.0089 | 0.0146 | 0.0183 | 0.0139 | 1.10 |
| O a | 0.4054 | 0.7982 | 0.1483 | 0.0100 | 0.0137 | 0.0178 | 0.0138 | 1.09 |
| O a | 0.6876 | 0.6704 | 0.5015 | 0.0052 | 0.0084 | 0.0133 | 0.0089 | 0.71 |
| O a | 0.2405 | 0.5464 | 0.3602 | 0.0074 | 0.0117 | 0.0172 | 0.0121 | 0.95 |
| O a | 0.6000 | 0.1783 | 0.1708 | 0.0112 | 0.0188 | 0.0250 | 0.0183 | 1.45 |
| O a | 0.9413 | 0.7447 | 0.4244 | 0.0069 | 0.0140 | 0.0146 | 0.0118 | 0.93 |
| O a | 0.3076 | 0.3151 | 0.1436 | 0.0051 | 0.0103 | 0.0132 | 0.0095 | 0.75 |
| O a | 0.0512 | 0.2827 | 0.2481 | 0.0088 | 0.0131 | 0.0194 | 0.0137 | 1.09 |
| O a | 0.4949 | 0.3892 | 0.3716 | 0.0051 | 0.0081 | 0.0112 | 0.0081 | 0.64 |
| O a | 0.7528 | 0.4466 | 0.2771 | 0.0078 | 0.0123 | 0.0248 | 0.0150 | 1.18 |
| O a | 0.4987 | 0.6076 | 0.2773 | 0.0048 | 0.0080 | 0.0138 | 0.0089 | 0.70 |
| O a | 0.2684 | 0.0953 | 0.2309 | 0.0079 | 0.0158 | 0.0171 | 0.0136 | 1.08 |
| O a | 0.6898 | 0.8900 | 0.4021 | 0.0098 | 0.0148 | 0.0168 | 0.0138 | 1.09 |
| O a | 0.4155 | 0.8090 | 0.4963 | 0.0094 | 0.0141 | 0.0167 | 0.0134 | 1.06 |
| K a | 0.0079 | 0.5117 | 0.4945 | 0.0102 | 0.0173 | 0.0190 | 0.0155 | 1.22 |
| K a | 0.0036 | 0.5144 | 0.8346 | 0.0101 | 0.0144 | 0.0225 | 0.0157 | 1.24 |
| V a | 0.5715 | 0.3609 | 0.5417 | 0.0049 | 0.0069 | 0.0079 | 0.0066 | 0.52 |
| V a | 0.2491 | 0.2811 | 0.6214 | 0.0052 | 0.0057 | 0.0098 | 0.0069 | 0.54 |
| V a | 0.4358 | 0.6224 | 0.7715 | 0.0046 | 0.0070 | 0.0084 | 0.0067 | 0.53 |
| V a | 0.7443 | 0.7176 | 0.6948 | 0.0054 | 0.0060 | 0.0091 | 0.0068 | 0.54 |
| V a | 0.5720 | 0.3499 | 0.8718 | 0.0052 | 0.0067 | 0.0082 | 0.0067 | 0.53 |
| V a | 0.2516 | 0.2819 | 0.9555 | 0.0054 | 0.0055 | 0.0092 | 0.0067 | 0.53 |
| V a | 0.4439 | 0.6276 | 0.1050 | 0.0047 | 0.0063 | 0.0089 | 0.0066 | 0.52 |
| V a | 0.7441 | 0.7090 | 0.0254 | 0.0054 | 0.0059 | 0.0086 | 0.0066 | 0.52 |
| V a | 0.5688 | 0.3507 | 0.2090 | 0.0051 | 0.0067 | 0.0111 | 0.0076 | 0.60 |
| V a | 0.2487 | 0.2796 | 0.2865 | 0.0053 | 0.0058 | 0.0102 | 0.0071 | 0.56 |
| V a | 0.4377 | 0.6350 | 0.4418 | 0.0049 | 0.0065 | 0.0090 | 0.0068 | 0.53 |
| V a | 0.7344 | 0.7228 | 0.3619 | 0.0051 | 0.0056 | 0.0096 | 0.0068 | 0.54 |
| Ag a | 0.9005 | 0.3641 | 0.0976 | 0.0093 | 0.0191 | 0.0266 | 0.0183 | 1.45 |
| Ag a | 0.4223 | 0.9682 | 0.0478 | 0.0126 | 0.0148 | 0.0430 | 0.0234 | 1.85 |
| Ag a | 0.4227 | 0.9685 | 0.7238 | 0.0124 | 0.0143 | 0.0235 | 0.0167 | 1.32 |
| Ag a | 0.4235 | 0.9740 | 0.3834 | 0.0124 | 0.0159 | 0.0201 | 0.0161 | 1.27 |
| Au a | 0.1104 | 0.9178 | 0.8102 | 0.0074 | 0.0110 | 0.0180 | 0.0121 | 0.96 |
| Au a | 0.1089 | 0.9138 | 0.1634 | 0.0076 | 0.0114 | 0.0170 | 0.0120 | 0.95 |
| Au a | 0.1029 | 0.6332 | 0.2278 | 0.0082 | 0.0102 | 0.0142 | 0.0109 | 0.86 |
| Au a | 0.1061 | 0.9217 | 0.4940 | 0.0076 | 0.0113 | 0.0159 | 0.0116 | 0.91 |
| Tl a | 0.8384 | 0.0866 | 0.6797 | 0.0175 | 0.0280 | 0.0324 | 0.0260 | 2.05 |
| Tl a | 0.8443 | 0.0922 | 0.3185 | 0.0176 | 0.0266 | 0.0440 | 0.0294 | 2.32 |

| T (K) | Mean U of O | Mean U of K | Mean U of V | Mean U of Ag | Mean U of Au | Mean U of Tl |
| --- | --- | --- | --- | --- | --- | --- |
| 0 | 0.0037 | 0.0036 | 0.0016 | 0.0024 | 0.0014 | 0.0022 |
| 100 | 0.0055 | 0.0061 | 0.0028 | 0.0065 | 0.0041 | 0.0094 |
| 200 | 0.0086 | 0.0107 | 0.0047 | 0.0125 | 0.0078 | 0.0185 |
| 300 | 0.0120 | 0.0156 | 0.0068 | 0.0187 | 0.0116 | 0.0277 |
| 400 | 0.0156 | 0.0206 | 0.0090 | 0.0248 | 0.0155 | 0.0369 |
| 600 | 0.0229 | 0.0307 | 0.0133 | 0.0371 | 0.0232 | 0.0553 |
| 900 | 0.0341 | 0.0459 | 0.0198 | 0.0556 | 0.0348 | 0.0829 |

#### The strongest X-ray line, worked through

For 0 1 0, d = 9.1976 Å, so 2θ = 9.61° and sin θ/λ = 0.0544 per Å. Each element's sum is over its atoms in the calculated cell of 60, and holds their phases and thermal factors.

| Element | f (electrons) | Sum, real part | Imaginary part |
| --- | --- | --- | --- |
| O | 7.76 | −7.067 | 0.143 |
| K | 18.08 | −1.984 | −0.163 |
| V | 22.08 | −5.091 | 0.230 |
| Ag | 45.99 | 2.285 | 0.195 |
| Au | 77.76 | 1.935 | −2.219 |
| Tl | 79.61 | 1.684 | 1.059 |

Adding f times each sum gives |F| = 201.3 electrons. The line's strength is |F|² times the number of equivalent reflections, 2, times the Lorentz and polarisation factor (1 + cos²2θ)/(sin²θ·cos θ) = 282.2. Neutrons have the same form without the factor 1 + cos²2θ.

#### Lines

From 2θ = 3.1° to 70°, 344 distinct reflections reach 1% of the strongest for X-rays or for neutrons. These are the 150 strongest. Reflections that overlap are listed apart.

| h k l | d (Å) | 2θ (°) | Equivalents | X-ray F (electrons) | X-ray strength (strongest = 100) | Neutron F (fm) | Neutron strength (strongest = 100) |
| --- | --- | --- | --- | --- | --- | --- | --- |
| 0 0 1 | 9.5754 | 9.23 | 2 | 91.3 | 22.3 | 9.0 | 3.0 |
| 0 1 0 | 9.1976 | 9.61 | 2 | 201.3 | 100.0 | 7.1 | 1.7 |
| 0 1 −1 | 8.3657 | 10.57 | 2 | 129.3 | 34.0 | 13.5 | 5.1 |
| 1 0 0 | 8.2966 | 10.65 | 2 | 129.8 | 33.8 | 19.3 | 10.3 |
| 1 −1 0 | 6.6463 | 13.31 | 2 | 107.5 | 14.7 | 15.0 | 4.0 |
| 1 1 −1 | 6.2654 | 14.12 | 2 | 121.0 | 16.6 | 11.6 | 2.1 |
| 1 1 0 | 5.7678 | 15.35 | 2 | 178.5 | 30.4 | 10.6 | 1.5 |
| 0 1 1 | 5.6645 | 15.63 | 2 | 86.4 | 6.9 | 9.0 | 1.0 |
| 1 0 1 | 5.5481 | 15.96 | 2 | 112.4 | 11.1 | 11.6 | 1.7 |
| −1 1 1 | 5.3505 | 16.55 | 2 | 145.5 | 17.3 | 14.5 | 2.4 |
| 1 1 −2 | 4.8392 | 18.32 | 2 | 139.8 | 13.0 | 17.0 | 2.7 |
| 0 0 2 | 4.7877 | 18.52 | 2 | 169.7 | 18.7 | 18.2 | 3.1 |
| 1 0 −2 | 4.7647 | 18.61 | 2 | 111.9 | 8.1 | 12.1 | 1.3 |
| 0 2 0 | 4.5988 | 19.28 | 2 | 160.3 | 15.4 | 13.7 | 1.6 |
| 1 −2 0 | 4.2878 | 20.70 | 2 | 159.3 | 13.1 | 23.3 | 4.0 |
| 1 −2 1 | 4.2458 | 20.91 | 2 | 125.0 | 7.9 | 12.7 | 1.2 |
| 1 2 −1 | 4.2179 | 21.05 | 2 | 89.3 | 4.0 | 12.5 | 1.1 |
| 0 2 −2 | 4.1828 | 21.22 | 2 | 144.5 | 10.2 | 14.6 | 1.5 |
| 2 −1 0 | 3.9996 | 22.21 | 2 | 185.6 | 15.4 | 13.9 | 1.3 |
| −2 1 1 | 3.8419 | 23.13 | 2 | 108.7 | 4.8 | 10.8 | 0.7 |
| −1 1 2 | 3.8059 | 23.35 | 2 | 107.9 | 4.7 | 12.9 | 1.0 |
| 1 2 0 | 3.8006 | 23.39 | 2 | 226.9 | 20.6 | 13.1 | 1.0 |
| 1 0 2 | 3.7201 | 23.90 | 2 | 107.6 | 4.4 | 11.7 | 0.8 |
| 0 2 1 | 3.6499 | 24.37 | 2 | 143.8 | 7.6 | 18.9 | 2.0 |
| 2 1 −2 | 3.6300 | 24.50 | 2 | 110.1 | 4.4 | 10.8 | 0.6 |
| 2 1 0 | 3.5955 | 24.74 | 2 | 176.6 | 11.1 | 18.3 | 1.8 |
| 1 −2 2 | 3.5722 | 24.91 | 2 | 138.2 | 6.7 | 11.5 | 0.7 |
| 1 1 −3 | 3.4976 | 25.45 | 2 | 78.6 | 2.1 | 41.6 | 8.6 |
| 0 1 −3 | 3.4368 | 25.90 | 2 | 95.9 | 3.0 | 51.2 | 12.7 |
| 2 −2 0 | 3.3231 | 26.81 | 2 | 97.4 | 2.9 | 33.6 | 5.1 |
| 1 0 −3 | 3.3054 | 26.95 | 2 | 204.5 | 12.4 | 19.0 | 1.6 |
| 0 3 −1 | 3.2973 | 27.02 | 2 | 130.9 | 5.1 | 18.6 | 1.5 |
| −2 1 2 | 3.2478 | 27.44 | 2 | 185.0 | 9.8 | 20.0 | 1.7 |
| 0 2 −3 | 3.2477 | 27.44 | 2 | 169.3 | 8.2 | 11.0 | 0.5 |
| 1 2 −3 | 3.2342 | 27.56 | 2 | 165.3 | 7.7 | 31.3 | 4.2 |
| 0 0 3 | 3.1918 | 27.93 | 2 | 135.2 | 5.0 | 38.9 | 6.3 |
| 2 −2 1 | 3.1832 | 28.01 | 2 | 131.6 | 4.7 | 13.6 | 0.8 |
| 2 2 −1 | 3.1597 | 28.22 | 2 | 158.0 | 6.7 | 22.0 | 2.0 |
| 2 2 −2 | 3.1327 | 28.47 | 2 | 125.8 | 4.2 | 17.9 | 1.3 |
| 1 2 1 | 3.0999 | 28.78 | 2 | 161.9 | 6.8 | 20.9 | 1.7 |
| 1 1 2 | 3.0910 | 28.86 | 2 | 180.9 | 8.4 | 26.6 | 2.8 |
| 0 3 0 | 3.0659 | 29.10 | 2 | 340.0 | 29.2 | 15.5 | 0.9 |
| 2 1 −3 | 3.0446 | 29.31 | 2 | 357.8 | 31.8 | 44.6 | 7.6 |
| 1 −3 0 | 3.0181 | 29.57 | 2 | 544.9 | 72.4 | 32.5 | 4.0 |
| 2 1 1 | 3.0042 | 29.71 | 2 | 154.2 | 5.7 | 22.9 | 2.0 |
| 1 3 −2 | 3.0024 | 29.73 | 2 | 199.5 | 9.6 | 26.1 | 2.5 |
| 2 0 −3 | 2.9623 | 30.14 | 2 | 613.8 | 88.2 | 53.7 | 10.5 |
| 1 −1 3 | 2.9280 | 30.51 | 2 | 380.4 | 33.0 | 53.9 | 10.3 |
| 2 2 0 | 2.8839 | 30.98 | 2 | 352.1 | 27.4 | 46.6 | 7.5 |
| 1 −2 3 | 2.8504 | 31.36 | 2 | 574.9 | 71.1 | 50.4 | 8.5 |
| 0 2 2 | 2.8322 | 31.56 | 2 | 161.2 | 5.5 | 28.7 | 2.7 |
| −1 1 3 | 2.8289 | 31.60 | 2 | 267.4 | 15.1 | 34.1 | 3.9 |
| 2 2 −3 | 2.8234 | 31.67 | 2 | 308.8 | 20.1 | 43.4 | 6.2 |
| 0 3 −3 | 2.7886 | 32.07 | 2 | 252.3 | 13.0 | 24.1 | 1.9 |
| 3 0 0 | 2.7655 | 32.35 | 2 | 367.3 | 27.1 | 36.5 | 4.2 |
| 3 −1 0 | 2.7583 | 32.43 | 2 | 592.9 | 70.3 | 50.6 | 8.1 |
| 1 3 0 | 2.7519 | 32.51 | 2 | 296.5 | 17.5 | 41.6 | 5.5 |
| 1 3 −3 | 2.7410 | 32.64 | 2 | 362.2 | 25.9 | 44.1 | 6.1 |
| 1 0 3 | 2.7334 | 32.74 | 2 | 320.7 | 20.1 | 41.9 | 5.4 |
| 0 1 3 | 2.7187 | 32.92 | 2 | 326.4 | 20.6 | 46.0 | 6.5 |
| 2 −3 0 | 2.6515 | 33.78 | 2 | 259.7 | 12.3 | 46.7 | 6.4 |
| −2 1 3 | 2.6383 | 33.95 | 2 | 362.0 | 23.7 | 55.5 | 9.0 |
| 2 3 −2 | 2.5688 | 34.90 | 2 | 167.3 | 4.8 | 19.6 | 1.1 |
| 1 −3 3 | 2.5553 | 35.09 | 2 | 342.7 | 19.8 | 54.1 | 8.0 |
| 3 1 0 | 2.5507 | 35.15 | 2 | 299.7 | 15.1 | 48.6 | 6.4 |
| 3 −2 0 | 2.5337 | 35.40 | 2 | 279.1 | 12.9 | 120.2 | 38.9 |
| 3 1 −3 | 2.4763 | 36.25 | 2 | 195.4 | 6.0 | 24.1 | 1.5 |
| 3 0 −3 | 2.4586 | 36.52 | 2 | 132.5 | 2.7 | 103.2 | 27.0 |
| 2 1 2 | 2.4539 | 36.59 | 2 | 173.1 | 4.6 | 16.9 | 0.7 |
| 2 3 −3 | 2.4496 | 36.66 | 2 | 308.4 | 14.6 | 99.5 | 25.0 |
| 3 2 −2 | 2.4408 | 36.79 | 2 | 172.5 | 4.5 | 34.2 | 2.9 |
| 1 1 3 | 2.3926 | 37.56 | 2 | 291.5 | 12.3 | 114.0 | 31.3 |
| 2 −1 3 | 2.3724 | 37.89 | 2 | 221.3 | 7.0 | 34.7 | 2.9 |
| 2 −2 3 | 2.3544 | 38.19 | 2 | 153.6 | 3.3 | 87.6 | 18.0 |
| 3 2 −3 | 2.3290 | 38.63 | 2 | 266.5 | 9.7 | 46.8 | 5.0 |
| 2 3 0 | 2.3140 | 38.89 | 2 | 422.1 | 23.9 | 114.7 | 29.8 |
| 1 −4 0 | 2.3013 | 39.11 | 2 | 197.5 | 5.2 | 99.2 | 22.1 |
| 0 4 0 | 2.2994 | 39.15 | 2 | 231.3 | 7.1 | 38.2 | 3.3 |
| −3 1 3 | 2.2855 | 39.39 | 2 | 292.6 | 11.2 | 206.4 | 94.3 |
| 1 4 −3 | 2.2690 | 39.69 | 2 | 334.8 | 14.4 | 98.2 | 21.0 |
| 0 2 3 | 2.2584 | 39.89 | 2 | 337.3 | 14.4 | 122.9 | 32.7 |
| −2 2 3 | 2.2529 | 39.99 | 2 | 193.3 | 4.7 | 57.0 | 7.0 |
| 2 0 3 | 2.2440 | 40.15 | 2 | 280.2 | 9.8 | 45.5 | 4.4 |
| 3 −3 0 | 2.2154 | 40.69 | 2 | 353.5 | 15.2 | 63.9 | 8.5 |
| 2 −3 3 | 2.1992 | 41.01 | 2 | 317.7 | 12.0 | 220.3 | 100.0 |
| 1 −4 3 | 2.1986 | 41.02 | 2 | 170.4 | 3.5 | 65.5 | 8.8 |
| 2 −4 0 | 2.1439 | 42.11 | 2 | 288.8 | 9.4 | 48.9 | 4.7 |
| 3 3 −3 | 2.0885 | 43.29 | 2 | 218.2 | 5.0 | 69.7 | 9.1 |
| 2 4 −3 | 2.0783 | 43.51 | 2 | 141.3 | 2.1 | 170.6 | 54.0 |
| 4 0 0 | 2.0741 | 43.60 | 2 | 200.7 | 4.2 | 35.0 | 2.3 |
| 1 2 3 | 2.0447 | 44.26 | 2 | 160.7 | 2.6 | 153.6 | 42.5 |
| −3 2 3 | 2.0366 | 44.45 | 2 | 199.7 | 4.0 | 42.9 | 3.3 |
| 2 1 3 | 2.0280 | 44.65 | 2 | 244.6 | 5.9 | 29.8 | 1.6 |
| 4 −2 0 | 1.9998 | 45.31 | 2 | 173.3 | 2.9 | 52.6 | 4.8 |
| 2 −4 3 | 1.9734 | 45.95 | 2 | 208.3 | 4.0 | 27.9 | 1.3 |
| 4 1 0 | 1.9645 | 46.17 | 2 | 420.4 | 16.2 | 179.1 | 53.7 |
| −1 3 3 | 1.9509 | 46.51 | 2 | 213.9 | 4.1 | 68.2 | 7.7 |
| 0 5 −3 | 1.9349 | 46.92 | 2 | 160.1 | 2.3 | 52.9 | 4.6 |
| −4 1 3 | 1.9307 | 47.03 | 2 | 192.6 | 3.3 | 57.8 | 5.4 |
| 4 2 −3 | 1.9163 | 47.40 | 2 | 237.8 | 4.9 | 29.5 | 1.4 |
| 2 4 0 | 1.9003 | 47.83 | 2 | 248.7 | 5.2 | 97.2 | 14.9 |
| 1 5 −3 | 1.8931 | 48.02 | 2 | 325.4 | 8.9 | 43.7 | 3.0 |
| 0 3 3 | 1.8882 | 48.15 | 2 | 305.2 | 7.7 | 28.4 | 1.3 |
| 1 −5 0 | 1.8522 | 49.15 | 2 | 315.2 | 7.9 | 146.7 | 32.4 |
| 0 5 0 | 1.8395 | 49.51 | 2 | 261.0 | 5.3 | 47.8 | 3.4 |
| −3 3 3 | 1.7835 | 51.18 | 2 | 422.1 | 12.9 | 43.7 | 2.7 |
| 2 −5 0 | 1.7774 | 51.36 | 2 | 152.4 | 1.7 | 105.2 | 15.5 |
| 1 2 −6 | 1.7725 | 51.52 | 2 | 733.9 | 38.4 | 241.1 | 80.9 |
| 4 3 −3 | 1.7652 | 51.75 | 2 | 301.6 | 6.4 | 78.5 | 8.5 |
| 1 5 0 | 1.7445 | 52.41 | 2 | 241.6 | 4.0 | 35.2 | 1.7 |
| 2 −5 3 | 1.7397 | 52.56 | 2 | 417.2 | 11.9 | 38.9 | 2.0 |
| 3 1 3 | 1.7133 | 53.43 | 2 | 278.9 | 5.1 | 63.7 | 5.3 |
| 5 −1 0 | 1.6749 | 54.76 | 2 | 83.9 | 0.4 | 58.5 | 4.3 |
| 4 −4 0 | 1.6616 | 55.24 | 2 | 399.1 | 9.7 | 57.5 | 4.1 |
| 5 0 0 | 1.6593 | 55.32 | 2 | 192.3 | 2.2 | 75.6 | 7.1 |
| 3 4 0 | 1.6566 | 55.42 | 2 | 487.1 | 14.3 | 80.9 | 8.1 |
| −5 1 3 | 1.6348 | 56.22 | 2 | 424.5 | 10.5 | 29.9 | 1.1 |
| 1 −6 3 | 1.6111 | 57.12 | 2 | 232.2 | 3.0 | 62.1 | 4.5 |
| 1 6 −3 | 1.6065 | 57.30 | 2 | 356.6 | 7.1 | 47.8 | 2.7 |
| 0 4 3 | 1.6043 | 57.39 | 2 | 326.4 | 5.9 | 41.7 | 2.0 |
| 5 2 −3 | 1.6027 | 57.45 | 2 | 386.0 | 8.3 | 117.4 | 16.1 |
| 2 5 0 | 1.5998 | 57.57 | 2 | 276.5 | 4.2 | 72.5 | 6.1 |
| 4 −3 3 | 1.5789 | 58.40 | 2 | 408.7 | 9.0 | 33.8 | 1.3 |
| −3 4 3 | 1.5593 | 59.21 | 2 | 294.6 | 4.5 | 40.3 | 1.8 |
| 5 −3 0 | 1.5543 | 59.42 | 2 | 160.6 | 1.3 | 96.5 | 10.3 |
| 4 0 3 | 1.5519 | 59.52 | 2 | 362.0 | 6.7 | 115.4 | 14.7 |
| 1 −6 0 | 1.5471 | 59.72 | 2 | 389.4 | 7.7 | 75.2 | 6.2 |
| −2 1 6 | 1.5409 | 59.99 | 2 | 357.7 | 6.5 | 40.4 | 1.8 |
| 2 −6 3 | 1.5290 | 60.50 | 2 | 311.5 | 4.8 | 44.5 | 2.1 |
| 4 1 −6 | 1.5217 | 60.82 | 2 | 398.3 | 7.8 | 34.5 | 1.3 |
| 2 6 −3 | 1.5212 | 60.85 | 2 | 309.6 | 4.7 | 46.3 | 2.3 |
| 0 5 −6 | 1.5162 | 61.07 | 2 | 377.1 | 6.9 | 22.5 | 0.5 |
| 1 4 3 | 1.5091 | 61.38 | 2 | 336.3 | 5.4 | 53.3 | 3.0 |
| 4 0 −6 | 1.4812 | 62.67 | 2 | 187.9 | 1.6 | 78.7 | 6.4 |
| 4 1 3 | 1.4630 | 63.54 | 2 | 221.9 | 2.2 | 62.9 | 4.0 |
| 2 −3 6 | 1.4624 | 63.57 | 2 | 398.6 | 7.1 | 50.0 | 2.5 |
| 5 −4 0 | 1.4462 | 64.37 | 2 | 334.5 | 4.8 | 147.1 | 21.3 |
| 3 5 0 | 1.4405 | 64.65 | 2 | 78.9 | 0.3 | 113.9 | 12.7 |
| 2 −1 6 | 1.4298 | 65.20 | 2 | 220.9 | 2.1 | 69.8 | 4.7 |
| 2 −4 6 | 1.4252 | 65.43 | 2 | 150.3 | 0.9 | 111.8 | 12.0 |
| 3 5 −6 | 1.4221 | 65.59 | 2 | 289.3 | 3.5 | 96.9 | 9.0 |
| −2 2 6 | 1.4145 | 65.99 | 2 | 168.7 | 1.2 | 90.7 | 7.8 |
| 1 6 −6 | 1.4018 | 66.67 | 2 | 195.9 | 1.5 | 70.4 | 4.7 |
| 0 6 −6 | 1.3943 | 67.07 | 2 | 136.4 | 0.7 | 84.6 | 6.7 |
| 1 1 6 | 1.3926 | 67.17 | 2 | 262.7 | 2.7 | 85.3 | 6.8 |
| 5 4 −3 | 1.3899 | 67.31 | 2 | 324.5 | 4.1 | 53.6 | 2.7 |
| 1 7 −3 | 1.3874 | 67.45 | 2 | 145.7 | 0.8 | 78.6 | 5.7 |
| 0 5 3 | 1.3864 | 67.51 | 2 | 170.2 | 1.1 | 91.6 | 7.7 |
| 5 0 −6 | 1.3555 | 69.26 | 2 | 126.8 | 0.6 | 68.8 | 4.2 |
| 5 3 −6 | 1.3430 | 70.00 | 2 | 258.3 | 2.4 | 149.0 | 19.5 |

### Limits

As a test, six supercells were drawn from the harmonic phonons' own distribution of displacements, with zero-point motion. This is the rms force that the harmonic constants miss in them, as a share of the whole, at the first of 100, 300 and 600 K where it passes 40%. The test's supercell is smaller than the phonons', and has harmonic constants of its own. A large share need not shift an element's mean frequency much.

| T (K) | All atoms of ordering F1-3 | O | K | V | Ag | Au | Tl |
| --- | --- | --- | --- | --- | --- | --- | --- |
| 300 | 30% | 31% | 28% | 29% | 41% | 25% | 42% |

| T (K) | All atoms of ordering F1-1 | O | K | V | Ag | Au | Tl |
| --- | --- | --- | --- | --- | --- | --- | --- |
| 300 | 25% | 24% | 32% | 25% | 42% | 28% | 43% |

Texture, absorption, anomalous scattering and diffuse scattering are left out. Each ordering is periodic, so lines that come only from its order would be weaker, broader or absent in a disordered sample. With the force constants interpolated between the supercell's own wave vectors, ordering F1-3 has imaginary modes down to 0.11i THz, which are left out of any sum that meets them. At q = (0, 1/8, 0) in the conventional cell's reciprocal axes, interpolation gives 0.11i THz, and a supercell that holds that wave vector gives 0.20 THz. So that mode is an artefact of the interpolation. For Tl in ordering F1-3 42% of the rms force isn't harmonic at 300 K, so that element's motion is rough from there. For Tl in ordering F1-1 43% of the rms force isn't harmonic at 300 K, so that element's motion is rough from there. No separate long-range electric term is added to the phonons, so the splitting of longitudinal from transverse optical modes is missing at Γ and rough near it.

## Local structure and the atoms' vibrations of polymorph F1

The phonons here are calculated in the learned interatomic potential that was used for the structure search.

Total scattering and X-ray absorption fine structure see distances between atoms, blurred by vibration. Neighbours tend to move together, so the blur is less than their separate motions would give. For two atoms joined by the unit vector d, the mean square relative displacement is σ² = d·U₁·d + d·U₂·d − 2⟨(d·u₁)(d·u₂)⟩, where U is an atom's own mean square displacement and the last term is summed over all the phonons with their phases.

Polymorph F1 is an ensemble of orderings. This covers ordering F1-3 (P1, 60 atoms) and ordering F1-1 (P1, 60 atoms), which stand for 68% and 32% of its weight at 300 K, each for itself and for any uncalculated orderings that are assigned to it.

### Ordering F1-3

The phonons are the learned potential's, from a supercell of 3180 atoms and a mesh of 8×6×6 wave vectors. Distances are those of its static structure, with no thermal expansion.

#### Near contacts

Each row is a set of contacts that symmetry makes equal, in the first shell of its two elements. Two elements are listed if their shortest distance is within 1.25 times the larger of their nearest-neighbour distances. A shell ends at the widest gap in their distances that begins within 1.35 times the shortest. σ² is in Å². The last column is the share of the two atoms' separate motion at 300 K that their moving together removes.

| Pair | Length (Å) | In the primitive cell | σ² at 20 K | σ² at 100 K | σ² at 200 K | σ² at 300 K | σ² at 450 K | σ² at 600 K | Correlation |
| --- | --- | --- | --- | --- | --- | --- | --- | --- | --- |
| K–O | 2.629 | 1 | 0.0051 | 0.0058 | 0.0081 | 0.0110 | 0.0156 | 0.0203 | 47% |
| K–O | 2.647 | 1 | 0.0050 | 0.0059 | 0.0084 | 0.0115 | 0.0164 | 0.0214 | 46% |
| K–O | 2.655 | 1 | 0.0052 | 0.0060 | 0.0083 | 0.0113 | 0.0160 | 0.0209 | 44% |
| K–O | 2.682 | 1 | 0.0058 | 0.0070 | 0.0102 | 0.0140 | 0.0201 | 0.0263 | 51% |
| K–O | 2.706 | 1 | 0.0056 | 0.0067 | 0.0098 | 0.0135 | 0.0194 | 0.0254 | 43% |
| K–O | 2.733 | 1 | 0.0065 | 0.0080 | 0.0118 | 0.0164 | 0.0237 | 0.0312 | 45% |
| K–O | 2.740 | 1 | 0.0062 | 0.0077 | 0.0115 | 0.0159 | 0.0229 | 0.0300 | 43% |
| K–O | 2.786 | 1 | 0.0066 | 0.0084 | 0.0130 | 0.0183 | 0.0265 | 0.0349 | 30% |
| K–O | 2.824 | 1 | 0.0066 | 0.0088 | 0.0139 | 0.0197 | 0.0287 | 0.0378 | 29% |
| K–O | 2.831 | 1 | 0.0069 | 0.0091 | 0.0143 | 0.0202 | 0.0293 | 0.0386 | 28% |
| K–O | 2.835 | 1 | 0.0075 | 0.0100 | 0.0158 | 0.0223 | 0.0326 | 0.0430 | 35% |
| K–O | 2.858 | 1 | 0.0077 | 0.0106 | 0.0172 | 0.0244 | 0.0357 | 0.0471 | 31% |
| K–O | 2.870 | 1 | 0.0071 | 0.0096 | 0.0154 | 0.0219 | 0.0320 | 0.0422 | 21% |
| K–O | 2.904 | 1 | 0.0080 | 0.0108 | 0.0172 | 0.0244 | 0.0356 | 0.0470 | 26% |
| K–O | 2.972 | 1 | 0.0071 | 0.0094 | 0.0146 | 0.0206 | 0.0299 | 0.0395 | 23% |
| K–O | 2.977 | 1 | 0.0086 | 0.0123 | 0.0203 | 0.0292 | 0.0428 | 0.0566 | 18% |
| K–O | 3.058 | 1 | 0.0090 | 0.0134 | 0.0223 | 0.0320 | 0.0471 | 0.0623 | 16% |
| K–O | 3.121 | 1 | 0.0094 | 0.0148 | 0.0253 | 0.0366 | 0.0539 | 0.0714 | 10% |
| K–O | 3.184 | 1 | 0.0072 | 0.0098 | 0.0157 | 0.0223 | 0.0324 | 0.0428 | 16% |
| K–O | 3.493 | 1 | 0.0070 | 0.0094 | 0.0148 | 0.0209 | 0.0305 | 0.0402 | 19% |
| V–O | 1.613 | 1 | 0.0015 | 0.0015 | 0.0015 | 0.0015 | 0.0017 | 0.0019 | 92% |
| V–O | 1.614 | 1 | 0.0015 | 0.0015 | 0.0015 | 0.0015 | 0.0017 | 0.0019 | 92% |
| V–O | 1.624 | 1 | 0.0015 | 0.0015 | 0.0015 | 0.0016 | 0.0017 | 0.0019 | 92% |
| V–O | 1.624 | 1 | 0.0015 | 0.0015 | 0.0015 | 0.0016 | 0.0017 | 0.0019 | 91% |
| V–O | 1.627 | 1 | 0.0015 | 0.0015 | 0.0016 | 0.0016 | 0.0018 | 0.0020 | 90% |
| V–O | 1.627 | 1 | 0.0015 | 0.0015 | 0.0016 | 0.0016 | 0.0018 | 0.0020 | 92% |
| V–O | 1.640 | 1 | 0.0016 | 0.0016 | 0.0016 | 0.0016 | 0.0018 | 0.0020 | 90% |
| V–O | 1.643 | 1 | 0.0016 | 0.0016 | 0.0016 | 0.0017 | 0.0019 | 0.0022 | 92% |
| V–O | 1.643 | 1 | 0.0016 | 0.0016 | 0.0016 | 0.0016 | 0.0018 | 0.0021 | 91% |
| V–O | 1.646 | 1 | 0.0016 | 0.0016 | 0.0016 | 0.0017 | 0.0018 | 0.0021 | 92% |
| V–O | 1.651 | 1 | 0.0016 | 0.0016 | 0.0017 | 0.0017 | 0.0020 | 0.0023 | 90% |
| V–O | 1.654 | 1 | 0.0016 | 0.0016 | 0.0016 | 0.0017 | 0.0019 | 0.0022 | 91% |
| V–O | 1.656 | 1 | 0.0016 | 0.0016 | 0.0016 | 0.0017 | 0.0019 | 0.0021 | 92% |
| V–O | 1.670 | 1 | 0.0017 | 0.0017 | 0.0017 | 0.0018 | 0.0021 | 0.0024 | 88% |
| V–O | 1.672 | 1 | 0.0017 | 0.0017 | 0.0017 | 0.0018 | 0.0021 | 0.0024 | 88% |
| V–O | 1.691 | 1 | 0.0018 | 0.0018 | 0.0018 | 0.0019 | 0.0022 | 0.0025 | 88% |
| V–O | 1.699 | 1 | 0.0018 | 0.0018 | 0.0019 | 0.0020 | 0.0023 | 0.0027 | 88% |
| V–O | 1.724 | 1 | 0.0019 | 0.0020 | 0.0020 | 0.0022 | 0.0026 | 0.0031 | 88% |
| V–O | 1.730 | 1 | 0.0018 | 0.0018 | 0.0019 | 0.0020 | 0.0023 | 0.0027 | 87% |
| V–O | 1.736 | 1 | 0.0019 | 0.0019 | 0.0020 | 0.0021 | 0.0024 | 0.0029 | 87% |
| V–O | 1.745 | 1 | 0.0020 | 0.0020 | 0.0021 | 0.0023 | 0.0027 | 0.0032 | 86% |
| V–O | 1.751 | 1 | 0.0020 | 0.0021 | 0.0021 | 0.0023 | 0.0028 | 0.0033 | 87% |
| V–O | 1.753 | 1 | 0.0021 | 0.0021 | 0.0022 | 0.0024 | 0.0029 | 0.0034 | 87% |
| V–O | 1.766 | 1 | 0.0020 | 0.0020 | 0.0021 | 0.0023 | 0.0027 | 0.0032 | 85% |
| V–O | 1.845 | 1 | 0.0029 | 0.0032 | 0.0039 | 0.0049 | 0.0066 | 0.0084 | 60% |
| V–O | 1.849 | 1 | 0.0026 | 0.0028 | 0.0032 | 0.0038 | 0.0050 | 0.0062 | 68% |
| V–O | 1.853 | 1 | 0.0024 | 0.0025 | 0.0028 | 0.0032 | 0.0041 | 0.0051 | 72% |
| V–O | 1.858 | 1 | 0.0026 | 0.0027 | 0.0031 | 0.0037 | 0.0047 | 0.0059 | 68% |
| V–O | 1.859 | 1 | 0.0026 | 0.0026 | 0.0030 | 0.0035 | 0.0045 | 0.0056 | 70% |
| V–O | 1.866 | 1 | 0.0025 | 0.0026 | 0.0029 | 0.0034 | 0.0043 | 0.0054 | 71% |
| V–O | 1.870 | 1 | 0.0026 | 0.0027 | 0.0031 | 0.0037 | 0.0047 | 0.0059 | 68% |
| V–O | 1.872 | 1 | 0.0025 | 0.0026 | 0.0029 | 0.0034 | 0.0044 | 0.0054 | 70% |
| V–O | 1.873 | 1 | 0.0028 | 0.0030 | 0.0037 | 0.0045 | 0.0060 | 0.0076 | 62% |
| V–O | 1.876 | 1 | 0.0023 | 0.0024 | 0.0026 | 0.0030 | 0.0037 | 0.0045 | 73% |
| V–O | 1.877 | 1 | 0.0026 | 0.0027 | 0.0031 | 0.0037 | 0.0048 | 0.0060 | 69% |
| V–O | 1.878 | 1 | 0.0026 | 0.0027 | 0.0030 | 0.0036 | 0.0046 | 0.0057 | 68% |
| V–O | 1.881 | 1 | 0.0025 | 0.0026 | 0.0030 | 0.0035 | 0.0045 | 0.0056 | 71% |
| V–O | 1.882 | 1 | 0.0024 | 0.0025 | 0.0028 | 0.0032 | 0.0040 | 0.0050 | 71% |
| V–O | 1.884 | 1 | 0.0024 | 0.0025 | 0.0027 | 0.0031 | 0.0039 | 0.0049 | 74% |
| V–O | 1.887 | 1 | 0.0025 | 0.0025 | 0.0028 | 0.0032 | 0.0041 | 0.0051 | 70% |
| V–O | 1.887 | 1 | 0.0023 | 0.0024 | 0.0026 | 0.0029 | 0.0037 | 0.0045 | 72% |
| V–O | 1.889 | 1 | 0.0027 | 0.0028 | 0.0033 | 0.0039 | 0.0051 | 0.0064 | 67% |
| V–O | 1.891 | 1 | 0.0024 | 0.0024 | 0.0026 | 0.0030 | 0.0038 | 0.0047 | 72% |
| V–O | 1.892 | 1 | 0.0024 | 0.0024 | 0.0027 | 0.0031 | 0.0039 | 0.0047 | 72% |
| V–O | 1.894 | 1 | 0.0025 | 0.0025 | 0.0028 | 0.0032 | 0.0040 | 0.0050 | 72% |
| V–O | 1.898 | 1 | 0.0024 | 0.0025 | 0.0027 | 0.0031 | 0.0039 | 0.0049 | 74% |
| V–O | 1.903 | 1 | 0.0027 | 0.0028 | 0.0032 | 0.0038 | 0.0049 | 0.0061 | 69% |
| V–O | 1.922 | 1 | 0.0025 | 0.0026 | 0.0029 | 0.0034 | 0.0043 | 0.0053 | 73% |
| Ag–O | 2.248 | 1 | 0.0039 | 0.0044 | 0.0058 | 0.0077 | 0.0108 | 0.0140 | 63% |
| Ag–O | 2.271 | 1 | 0.0039 | 0.0044 | 0.0061 | 0.0081 | 0.0114 | 0.0149 | 66% |
| Ag–O | 2.309 | 1 | 0.0041 | 0.0051 | 0.0074 | 0.0101 | 0.0145 | 0.0190 | 60% |
| Ag–O | 2.311 | 1 | 0.0042 | 0.0052 | 0.0076 | 0.0104 | 0.0149 | 0.0195 | 76% |
| Ag–O | 2.322 | 1 | 0.0043 | 0.0053 | 0.0079 | 0.0109 | 0.0156 | 0.0204 | 73% |
| Ag–O | 2.349 | 1 | 0.0045 | 0.0057 | 0.0087 | 0.0120 | 0.0173 | 0.0227 | 66% |
| Ag–O | 2.362 | 1 | 0.0045 | 0.0057 | 0.0086 | 0.0120 | 0.0172 | 0.0226 | 52% |
| Ag–O | 2.374 | 1 | 0.0047 | 0.0061 | 0.0094 | 0.0130 | 0.0189 | 0.0248 | 53% |
| Ag–O | 2.394 | 1 | 0.0048 | 0.0063 | 0.0097 | 0.0136 | 0.0197 | 0.0259 | 49% |
| Ag–O | 2.431 | 1 | 0.0051 | 0.0074 | 0.0118 | 0.0168 | 0.0244 | 0.0322 | 46% |
| Ag–O | 2.434 | 1 | 0.0048 | 0.0062 | 0.0093 | 0.0129 | 0.0186 | 0.0244 | 54% |
| Ag–O | 2.457 | 1 | 0.0055 | 0.0080 | 0.0129 | 0.0184 | 0.0268 | 0.0354 | 40% |
| Ag–O | 2.482 | 1 | 0.0054 | 0.0072 | 0.0113 | 0.0158 | 0.0230 | 0.0303 | 48% |
| Ag–O | 2.524 | 1 | 0.0053 | 0.0073 | 0.0115 | 0.0161 | 0.0235 | 0.0309 | 45% |
| Ag–O | 2.532 | 1 | 0.0057 | 0.0084 | 0.0136 | 0.0194 | 0.0284 | 0.0374 | 42% |
| Ag–O | 2.556 | 1 | 0.0058 | 0.0083 | 0.0134 | 0.0190 | 0.0278 | 0.0367 | 39% |
| Ag–O | 2.598 | 1 | 0.0076 | 0.0136 | 0.0237 | 0.0344 | 0.0509 | 0.0674 | 18% |
| Ag–O | 2.604 | 1 | 0.0063 | 0.0108 | 0.0187 | 0.0270 | 0.0398 | 0.0527 | 26% |
| Ag–O | 2.617 | 1 | 0.0064 | 0.0110 | 0.0189 | 0.0273 | 0.0403 | 0.0534 | 26% |
| Ag–O | 2.647 | 1 | 0.0071 | 0.0124 | 0.0215 | 0.0312 | 0.0460 | 0.0610 | 30% |
| Ag–O | 2.668 | 1 | 0.0070 | 0.0134 | 0.0237 | 0.0346 | 0.0512 | 0.0679 | 23% |
| Ag–O | 2.679 | 1 | 0.0071 | 0.0126 | 0.0219 | 0.0318 | 0.0469 | 0.0622 | 27% |
| Au–O | 1.978 | 1 | 0.0020 | 0.0020 | 0.0021 | 0.0024 | 0.0030 | 0.0037 | 85% |
| Au–O | 1.984 | 1 | 0.0020 | 0.0020 | 0.0022 | 0.0025 | 0.0031 | 0.0038 | 85% |
| Au–O | 1.985 | 1 | 0.0020 | 0.0020 | 0.0022 | 0.0025 | 0.0032 | 0.0039 | 84% |
| Au–O | 1.989 | 1 | 0.0020 | 0.0020 | 0.0022 | 0.0025 | 0.0031 | 0.0038 | 85% |
| Au–O | 1.992 | 1 | 0.0020 | 0.0021 | 0.0022 | 0.0026 | 0.0032 | 0.0040 | 85% |
| Au–O | 1.995 | 1 | 0.0020 | 0.0021 | 0.0022 | 0.0026 | 0.0032 | 0.0040 | 84% |
| Au–O | 2.031 | 1 | 0.0023 | 0.0024 | 0.0028 | 0.0034 | 0.0045 | 0.0057 | 83% |
| Au–O | 2.039 | 1 | 0.0024 | 0.0025 | 0.0028 | 0.0033 | 0.0042 | 0.0053 | 84% |
| Tl–O | 2.560 | 1 | 0.0048 | 0.0070 | 0.0112 | 0.0159 | 0.0232 | 0.0306 | 62% |
| Tl–O | 2.662 | 1 | 0.0050 | 0.0081 | 0.0134 | 0.0191 | 0.0280 | 0.0370 | 43% |
| Tl–O | 2.681 | 1 | 0.0047 | 0.0076 | 0.0126 | 0.0180 | 0.0263 | 0.0348 | 39% |
| Tl–O | 2.700 | 1 | 0.0054 | 0.0087 | 0.0145 | 0.0208 | 0.0305 | 0.0403 | 43% |
| Tl–O | 2.812 | 1 | 0.0059 | 0.0098 | 0.0166 | 0.0239 | 0.0351 | 0.0465 | 31% |
| Tl–O | 2.856 | 1 | 0.0070 | 0.0141 | 0.0252 | 0.0369 | 0.0546 | 0.0725 | 28% |
| Tl–O | 2.914 | 1 | 0.0071 | 0.0150 | 0.0271 | 0.0397 | 0.0588 | 0.0781 | 22% |
| Tl–O | 2.933 | 1 | 0.0079 | 0.0171 | 0.0311 | 0.0456 | 0.0677 | 0.0899 | 13% |
| Tl–O | 2.977 | 1 | 0.0064 | 0.0110 | 0.0190 | 0.0274 | 0.0405 | 0.0536 | 21% |
| Tl–O | 3.023 | 1 | 0.0068 | 0.0136 | 0.0242 | 0.0354 | 0.0524 | 0.0695 | 13% |
| Tl–O | 3.034 | 1 | 0.0072 | 0.0171 | 0.0312 | 0.0459 | 0.0681 | 0.0904 | 11% |
| Tl–O | 3.065 | 1 | 0.0099 | 0.0251 | 0.0471 | 0.0697 | 0.1038 | 0.1380 | −3% |

Where a shell is narrow, a measurement sees its thermal σ² and the static variance of its lengths added together. By kind, and split at any gap of over 0.2 Å, these are:

| Pair | Contacts in the primitive cell | Mean length (Å) | Static variance (Å²) | Thermal σ² at 20 K (Å²) | At 300 K | Range of lengths (Å) | Range of σ² at 300 K |
| --- | --- | --- | --- | --- | --- | --- | --- |
| K–O from 2.63 Å | 19 | 2.843 | 0.0247 | 0.0069 | 0.0203 | 2.629 to 3.184 | 0.0110 to 0.0366 |
| K–O from 3.49 Å | 1 | 3.493 | 0.0000 | 0.0070 | 0.0209 | 3.493 to 3.493 | 0.0209 to 0.0209 |
| V–O | 48 | 1.777 | 0.0117 | 0.0021 | 0.0027 | 1.613 to 1.922 | 0.0015 to 0.0049 |
| Ag–O | 22 | 2.462 | 0.0177 | 0.0054 | 0.0183 | 2.248 to 2.679 | 0.0077 to 0.0346 |
| Au–O | 8 | 1.999 | 0.0005 | 0.0021 | 0.0027 | 1.978 to 2.039 | 0.0024 to 0.0034 |
| Tl–O | 12 | 2.851 | 0.0258 | 0.0065 | 0.0332 | 2.560 to 3.065 | 0.0159 to 0.0697 |

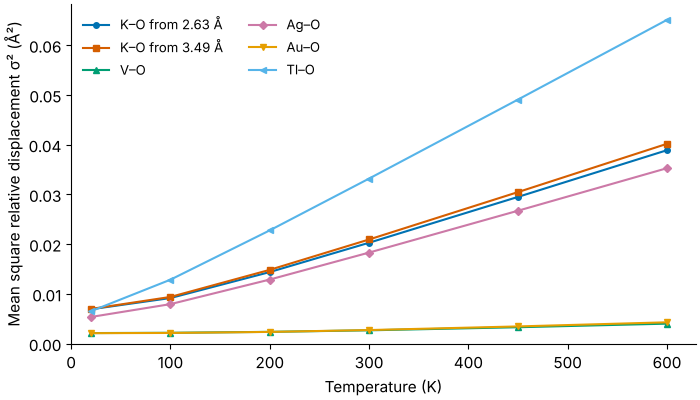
The mean σ² of each kind of near contact in ordering F1-3. A stiff bond has a small value that rises slowly.

#### Pair distribution

Every pair within 13.5 Å adds a Gaussian of variance σ² at its distance. With ρᵢⱼ(r) the pairs of two elements per Å and per atom, each counted from both of its atoms, ρ the atoms per Å³ and w an element's weight, G(r) = Σ wᵢ·wⱼ·ρᵢⱼ(r)/(⟨w⟩²·r) − 4πr·ρ. Here ρ = 1/13.589. For X-rays w is taken as the atomic number, and for neutrons it is the natural element's scattering length in pymatgen's table. That length is negative for V, whose pairs with the other elements give negative peaks. At 300 K, in 1/Å²:

| r (Å) | X-rays | neutrons |
| --- | --- | --- |
| 1.20 | −1.11 | −1.11 |
| 1.30 | −1.20 | −1.20 |
| 1.40 | −1.29 | −1.29 |
| 1.50 | −1.38 | −1.39 |
| 1.60 | −0.67 | −1.67 |
| 1.70 | −0.66 | −1.79 |
| 1.80 | −0.92 | −1.84 |
| 1.90 | −0.38 | −1.62 |
| 2.00 | −0.16 | −0.02 |
| 2.10 | −1.28 | −1.56 |
| 2.20 | −1.49 | −1.57 |
| 2.30 | −1.35 | −0.84 |
| 2.40 | −1.29 | 0.07 |
| 2.50 | −1.34 | 0.46 |
| 2.60 | −1.11 | 2.93 |
| 2.70 | −0.74 | 5.43 |
| 2.80 | −0.58 | 4.14 |
| 2.90 | −0.44 | 1.59 |
| 3.00 | 0.06 | 0.16 |
| 3.10 | 0.63 | −0.55 |
| 3.20 | 0.68 | −0.86 |
| 3.30 | 1.53 | −0.89 |
| 3.40 | 2.38 | −0.78 |
| 3.50 | 2.29 | −0.36 |
| 3.60 | 2.25 | −0.10 |
| 3.70 | 1.76 | −0.71 |
| 3.80 | 1.59 | −1.13 |
| 3.90 | 1.39 | −1.07 |
| 4.00 | 1.14 | −0.67 |
| 4.10 | 1.01 | −0.55 |
| 4.20 | 0.45 | −0.49 |
| 4.30 | −0.74 | −0.47 |
| 4.40 | −1.82 | −0.34 |
| 4.50 | −2.30 | 0.12 |
| 4.60 | −2.27 | 0.55 |
| 4.70 | −1.80 | 0.54 |
| 4.80 | −1.03 | 0.42 |
| 4.90 | −0.37 | 0.48 |
| 5.00 | −0.14 | 0.68 |
| 5.10 | −0.36 | 0.88 |
| 5.20 | −0.68 | 0.78 |
| 5.30 | −0.64 | 0.40 |
| 5.40 | −0.54 | 0.04 |
| 5.50 | −0.98 | −0.10 |
| 5.60 | −1.44 | 0.11 |
| 5.70 | −1.48 | 0.23 |
| 5.80 | −0.79 | 0.06 |
| 5.90 | 0.61 | −0.22 |
| 6.00 | 2.06 | −0.34 |
| 6.10 | 2.71 | −0.40 |
| 6.20 | 2.42 | −0.58 |
| 6.30 | 1.67 | −0.73 |
| 6.40 | 0.65 | −0.84 |
| 6.50 | −0.30 | −0.97 |
| 6.60 | −0.63 | −0.94 |
| 6.70 | −0.44 | −0.61 |
| 6.80 | −0.09 | −0.05 |
| 6.90 | 0.31 | 0.47 |
| 7.00 | 0.70 | 0.74 |
| 7.10 | 1.04 | 0.82 |
| 7.20 | 0.97 | 0.47 |
| 7.30 | 0.41 | −0.01 |
| 7.40 | −0.20 | −0.06 |
| 7.50 | −0.67 | 0.32 |
| 7.60 | −0.92 | 1.05 |
| 7.70 | −0.83 | 1.72 |
| 7.80 | −0.58 | 1.69 |
| 7.90 | −0.43 | 1.09 |
| 8.00 | −0.71 | 0.26 |

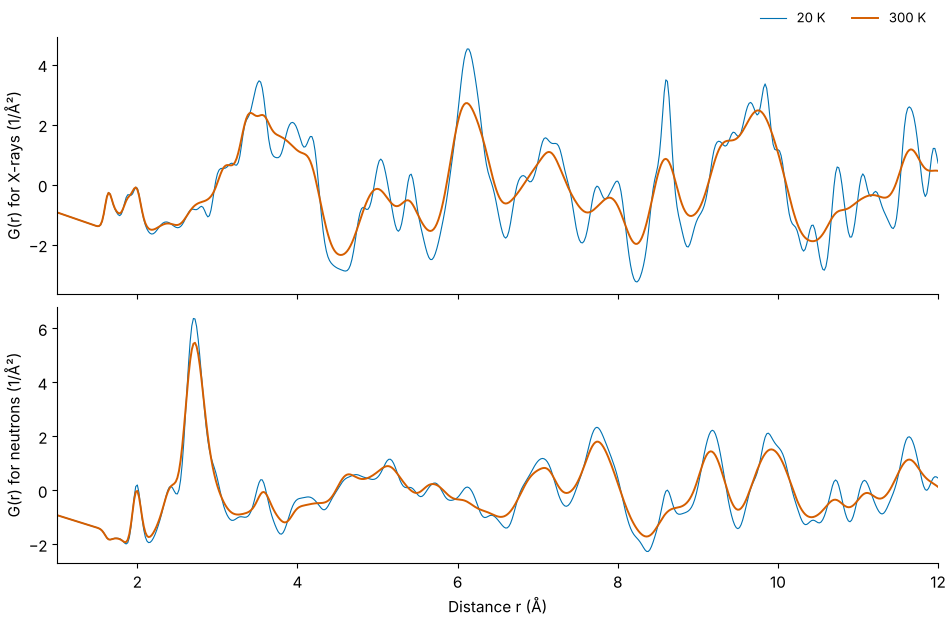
The reduced pair distribution function of ordering F1-3 at 20 and 300 K, weighted for X-rays and for neutrons. The peaks' widths come from harmonic vibration alone, with no instrument's blur.

#### Kinetic energies and isotopes

An atom's kinetic energy K is half of its share of every mode's energy, and its mean force constant is its mass times its mean square angular frequency. K exceeds the classical 3kT/2 by an amount that, when hot, goes as the force constant over the mass, so among one element's sites the stiffest draws the heavy isotopes most. Modes too soft to count elsewhere are given their classical energy here. For a nominal isotope one unit heavier than the element's mean mass m, whether or not it has one, ln β = (K/kT − 3/2)/(m + 1), to first order in the mass. For the first site below at 300 K that is (54.453/25.852 − 1.5)/(16.00 + 1) = 35.67×10⁻³. Between two phases at equilibrium the difference of their 1000 ln β is the vibrational part of the fractionation, per thousand. In the heaviest elements the nucleus's size matters more.

| Element | Atoms | Nearest neighbour (Å) | K at 20 K (meV) | K at 300 K | K at 600 K | Force constant (N/m) | 1000 ln β at 300 K | At 600 K |
| --- | --- | --- | --- | --- | --- | --- | --- | --- |
| O | 1 | 1.859 | 41.607 | 54.453 | 86.153 | 226 | 35.67 | 9.78 |
| O | 1 | 1.670 | 40.846 | 55.353 | 86.969 | 252 | 37.72 | 10.71 |
| O | 1 | 1.654 | 37.116 | 53.978 | 86.275 | 234 | 34.59 | 9.92 |
| O | 1 | 1.730 | 42.478 | 55.927 | 87.153 | 255 | 39.02 | 10.92 |
| O | 1 | 1.845 | 37.721 | 52.690 | 85.197 | 201 | 31.66 | 8.69 |
| O | 1 | 1.624 | 38.564 | 54.872 | 86.875 | 252 | 36.62 | 10.60 |
| O | 1 | 1.884 | 41.742 | 54.568 | 86.206 | 227 | 35.93 | 9.84 |
| O | 1 | 1.643 | 39.591 | 55.228 | 87.026 | 255 | 37.43 | 10.78 |
| O | 1 | 1.887 | 44.554 | 56.246 | 87.172 | 253 | 39.75 | 10.94 |
| O | 1 | 1.753 | 40.287 | 54.287 | 86.141 | 227 | 35.29 | 9.77 |
| O | 1 | 1.614 | 38.984 | 55.285 | 87.173 | 261 | 37.56 | 10.94 |
| O | 1 | 1.640 | 38.786 | 54.667 | 86.691 | 246 | 36.16 | 10.39 |
| O | 1 | 1.853 | 42.904 | 55.271 | 86.621 | 239 | 37.53 | 10.31 |
| O | 1 | 1.672 | 39.818 | 54.819 | 86.664 | 244 | 36.50 | 10.36 |
| O | 1 | 1.624 | 38.357 | 54.907 | 86.915 | 253 | 36.70 | 10.65 |
| O | 1 | 1.766 | 41.608 | 54.917 | 86.464 | 235 | 36.72 | 10.14 |
| O | 1 | 1.870 | 43.956 | 55.841 | 86.928 | 247 | 38.83 | 10.66 |
| O | 1 | 1.627 | 39.240 | 54.840 | 86.795 | 249 | 36.55 | 10.51 |
| O | 1 | 1.894 | 42.038 | 54.731 | 86.293 | 230 | 36.30 | 9.94 |
| O | 1 | 1.745 | 40.967 | 54.280 | 86.070 | 224 | 35.28 | 9.69 |
| O | 1 | 1.887 | 46.193 | 57.291 | 87.773 | 269 | 42.13 | 11.62 |
| O | 1 | 1.751 | 40.892 | 54.596 | 86.317 | 232 | 35.99 | 9.97 |
| O | 1 | 1.613 | 39.061 | 55.277 | 87.160 | 260 | 37.54 | 10.93 |
| O | 1 | 1.646 | 38.376 | 54.385 | 86.500 | 240 | 35.51 | 10.18 |
| O | 1 | 1.866 | 42.907 | 55.280 | 86.620 | 239 | 37.55 | 10.31 |
| O | 1 | 1.699 | 40.151 | 54.386 | 86.278 | 232 | 35.52 | 9.92 |
| O | 1 | 1.656 | 37.985 | 54.216 | 86.378 | 237 | 35.13 | 10.04 |
| O | 1 | 1.736 | 41.587 | 55.306 | 86.768 | 244 | 37.61 | 10.48 |
| O | 1 | 1.858 | 41.748 | 54.441 | 86.134 | 226 | 35.64 | 9.76 |
| O | 1 | 1.691 | 40.509 | 54.795 | 86.543 | 239 | 36.45 | 10.23 |
| O | 1 | 1.898 | 45.055 | 56.479 | 87.267 | 255 | 40.28 | 11.05 |
| O | 1 | 1.651 | 39.217 | 54.725 | 86.668 | 245 | 36.29 | 10.37 |
| O | 1 | 1.876 | 44.631 | 56.432 | 87.298 | 257 | 40.17 | 11.08 |
| O | 1 | 1.724 | 40.532 | 54.761 | 86.490 | 237 | 36.37 | 10.16 |
| O | 1 | 1.627 | 38.412 | 54.651 | 86.716 | 247 | 36.12 | 10.42 |
| O | 1 | 1.643 | 38.808 | 54.528 | 86.575 | 242 | 35.84 | 10.26 |
| K | 1 | 2.647 | 12.586 | 40.287 | 78.319 | 48 | 1.46 | 0.37 |
| K | 1 | 2.629 | 12.667 | 40.304 | 78.327 | 48 | 1.47 | 0.37 |
| V | 1 | 1.643 | 34.216 | 51.894 | 84.969 | 631 | 9.77 | 2.76 |
| V | 1 | 1.624 | 33.133 | 50.600 | 84.139 | 556 | 8.80 | 2.45 |
| V | 1 | 1.640 | 34.987 | 51.905 | 84.939 | 626 | 9.78 | 2.75 |
| V | 1 | 1.614 | 34.342 | 51.474 | 84.675 | 604 | 9.45 | 2.65 |
| V | 1 | 1.624 | 33.166 | 50.671 | 84.193 | 561 | 8.86 | 2.47 |
| V | 1 | 1.627 | 33.613 | 50.675 | 84.162 | 557 | 8.86 | 2.46 |
| V | 1 | 1.646 | 34.942 | 51.886 | 84.912 | 624 | 9.76 | 2.74 |
| V | 1 | 1.613 | 33.901 | 51.088 | 84.428 | 582 | 9.17 | 2.56 |
| V | 1 | 1.651 | 34.543 | 51.754 | 84.851 | 619 | 9.66 | 2.72 |
| V | 1 | 1.691 | 33.289 | 50.088 | 83.733 | 517 | 8.42 | 2.30 |
| V | 1 | 1.643 | 34.250 | 51.287 | 84.537 | 590 | 9.32 | 2.60 |
| V | 1 | 1.627 | 34.308 | 51.323 | 84.545 | 591 | 9.34 | 2.60 |
| Ag | 1 | 2.309 | 7.555 | 39.407 | 77.874 | 55 | 0.22 | 0.06 |
| Ag | 1 | 2.349 | 7.749 | 39.398 | 77.869 | 54 | 0.22 | 0.06 |
| Ag | 1 | 2.322 | 7.439 | 39.356 | 77.848 | 50 | 0.21 | 0.05 |
| Ag | 1 | 2.248 | 7.874 | 39.517 | 77.931 | 64 | 0.26 | 0.07 |
| Au | 1 | 2.031 | 8.570 | 39.827 | 78.097 | 171 | 0.20 | 0.05 |
| Au | 1 | 1.978 | 8.707 | 40.021 | 78.207 | 207 | 0.24 | 0.06 |
| Au | 1 | 1.985 | 8.659 | 39.999 | 78.196 | 203 | 0.24 | 0.06 |
| Au | 1 | 1.984 | 8.667 | 40.010 | 78.201 | 205 | 0.24 | 0.06 |
| Tl | 1 | 2.681 | 4.366 | 38.944 | 77.640 | 27 | 0.03 | 0.01 |
| Tl | 1 | 2.560 | 4.379 | 38.952 | 77.644 | 29 | 0.03 | 0.01 |

### Ordering F1-1

The phonons are the learned potential's, from a supercell of 3180 atoms and a mesh of 8×6×6 wave vectors. Distances are those of its static structure, with no thermal expansion.

#### Near contacts

Each row is a set of contacts that symmetry makes equal, in the first shell of its two elements. Two elements are listed if their shortest distance is within 1.25 times the larger of their nearest-neighbour distances. A shell ends at the widest gap in their distances that begins within 1.35 times the shortest. σ² is in Å². The last column is the share of the two atoms' separate motion at 300 K that their moving together removes.

| Pair | Length (Å) | In the primitive cell | σ² at 20 K | σ² at 100 K | σ² at 200 K | σ² at 300 K | σ² at 450 K | σ² at 600 K | Correlation |
| --- | --- | --- | --- | --- | --- | --- | --- | --- | --- |
| K–O | 2.626 | 1 | 0.0050 | 0.0057 | 0.0079 | 0.0107 | 0.0152 | 0.0198 | 48% |
| K–O | 2.630 | 1 | 0.0049 | 0.0057 | 0.0080 | 0.0109 | 0.0155 | 0.0202 | 48% |
| K–O | 2.644 | 1 | 0.0052 | 0.0059 | 0.0082 | 0.0110 | 0.0157 | 0.0205 | 47% |
| K–O | 2.682 | 1 | 0.0057 | 0.0070 | 0.0102 | 0.0140 | 0.0201 | 0.0264 | 52% |
| K–O | 2.717 | 1 | 0.0056 | 0.0068 | 0.0099 | 0.0137 | 0.0196 | 0.0257 | 40% |
| K–O | 2.777 | 1 | 0.0071 | 0.0088 | 0.0134 | 0.0187 | 0.0271 | 0.0356 | 39% |
| K–O | 2.782 | 1 | 0.0065 | 0.0084 | 0.0127 | 0.0178 | 0.0258 | 0.0339 | 38% |
| K–O | 2.797 | 1 | 0.0065 | 0.0083 | 0.0129 | 0.0182 | 0.0264 | 0.0347 | 29% |
| K–O | 2.797 | 1 | 0.0063 | 0.0080 | 0.0124 | 0.0174 | 0.0252 | 0.0331 | 28% |
| K–O | 2.830 | 1 | 0.0071 | 0.0093 | 0.0146 | 0.0205 | 0.0299 | 0.0394 | 28% |
| K–O | 2.832 | 1 | 0.0072 | 0.0097 | 0.0154 | 0.0218 | 0.0317 | 0.0419 | 34% |
| K–O | 2.836 | 1 | 0.0074 | 0.0094 | 0.0146 | 0.0206 | 0.0299 | 0.0394 | 32% |
| K–O | 2.870 | 1 | 0.0070 | 0.0096 | 0.0155 | 0.0220 | 0.0321 | 0.0424 | 21% |
| K–O | 2.906 | 1 | 0.0073 | 0.0095 | 0.0149 | 0.0209 | 0.0305 | 0.0402 | 26% |
| K–O | 2.908 | 1 | 0.0079 | 0.0108 | 0.0174 | 0.0247 | 0.0360 | 0.0476 | 29% |
| K–O | 2.952 | 1 | 0.0088 | 0.0122 | 0.0200 | 0.0286 | 0.0419 | 0.0554 | 22% |
| K–O | 2.999 | 1 | 0.0087 | 0.0125 | 0.0207 | 0.0297 | 0.0436 | 0.0577 | 15% |
| K–O | 3.194 | 1 | 0.0080 | 0.0111 | 0.0181 | 0.0258 | 0.0377 | 0.0498 | 15% |
| K–O | 3.230 | 1 | 0.0071 | 0.0096 | 0.0154 | 0.0217 | 0.0317 | 0.0418 | 18% |
| K–O | 3.432 | 1 | 0.0071 | 0.0094 | 0.0149 | 0.0210 | 0.0305 | 0.0403 | 19% |
| V–O | 1.610 | 1 | 0.0015 | 0.0015 | 0.0015 | 0.0015 | 0.0017 | 0.0019 | 91% |
| V–O | 1.617 | 1 | 0.0015 | 0.0015 | 0.0015 | 0.0016 | 0.0017 | 0.0019 | 91% |
| V–O | 1.630 | 1 | 0.0015 | 0.0015 | 0.0015 | 0.0016 | 0.0017 | 0.0020 | 90% |
| V–O | 1.632 | 1 | 0.0015 | 0.0016 | 0.0016 | 0.0016 | 0.0018 | 0.0020 | 92% |
| V–O | 1.633 | 1 | 0.0016 | 0.0016 | 0.0016 | 0.0016 | 0.0018 | 0.0020 | 91% |
| V–O | 1.634 | 1 | 0.0016 | 0.0016 | 0.0016 | 0.0017 | 0.0018 | 0.0021 | 90% |
| V–O | 1.639 | 1 | 0.0015 | 0.0016 | 0.0016 | 0.0016 | 0.0018 | 0.0020 | 91% |
| V–O | 1.644 | 1 | 0.0016 | 0.0016 | 0.0016 | 0.0016 | 0.0018 | 0.0020 | 91% |
| V–O | 1.646 | 1 | 0.0016 | 0.0016 | 0.0016 | 0.0016 | 0.0018 | 0.0021 | 91% |
| V–O | 1.648 | 1 | 0.0016 | 0.0016 | 0.0016 | 0.0017 | 0.0019 | 0.0022 | 90% |
| V–O | 1.650 | 1 | 0.0016 | 0.0016 | 0.0016 | 0.0017 | 0.0019 | 0.0021 | 90% |
| V–O | 1.652 | 1 | 0.0016 | 0.0016 | 0.0017 | 0.0018 | 0.0020 | 0.0023 | 89% |
| V–O | 1.654 | 1 | 0.0016 | 0.0016 | 0.0016 | 0.0017 | 0.0019 | 0.0021 | 92% |
| V–O | 1.656 | 1 | 0.0016 | 0.0016 | 0.0017 | 0.0017 | 0.0020 | 0.0023 | 88% |
| V–O | 1.657 | 1 | 0.0016 | 0.0016 | 0.0017 | 0.0018 | 0.0020 | 0.0023 | 90% |
| V–O | 1.669 | 1 | 0.0017 | 0.0017 | 0.0017 | 0.0018 | 0.0020 | 0.0023 | 88% |
| V–O | 1.694 | 1 | 0.0018 | 0.0018 | 0.0018 | 0.0020 | 0.0022 | 0.0026 | 87% |
| V–O | 1.719 | 1 | 0.0018 | 0.0018 | 0.0018 | 0.0020 | 0.0022 | 0.0026 | 87% |
| V–O | 1.725 | 1 | 0.0018 | 0.0018 | 0.0019 | 0.0020 | 0.0023 | 0.0026 | 87% |
| V–O | 1.725 | 1 | 0.0019 | 0.0019 | 0.0020 | 0.0021 | 0.0025 | 0.0030 | 89% |
| V–O | 1.741 | 1 | 0.0020 | 0.0020 | 0.0021 | 0.0023 | 0.0027 | 0.0032 | 88% |
| V–O | 1.745 | 1 | 0.0020 | 0.0020 | 0.0021 | 0.0023 | 0.0027 | 0.0032 | 85% |
| V–O | 1.751 | 1 | 0.0020 | 0.0021 | 0.0022 | 0.0024 | 0.0028 | 0.0034 | 86% |
| V–O | 1.818 | 1 | 0.0025 | 0.0027 | 0.0031 | 0.0036 | 0.0047 | 0.0059 | 68% |
| V–O | 1.839 | 1 | 0.0023 | 0.0023 | 0.0025 | 0.0028 | 0.0034 | 0.0042 | 81% |
| V–O | 1.849 | 1 | 0.0025 | 0.0026 | 0.0030 | 0.0035 | 0.0045 | 0.0056 | 68% |
| V–O | 1.850 | 1 | 0.0024 | 0.0025 | 0.0027 | 0.0032 | 0.0040 | 0.0049 | 72% |
| V–O | 1.859 | 1 | 0.0025 | 0.0026 | 0.0030 | 0.0035 | 0.0045 | 0.0056 | 69% |
| V–O | 1.863 | 1 | 0.0027 | 0.0028 | 0.0032 | 0.0038 | 0.0049 | 0.0061 | 67% |
| V–O | 1.870 | 1 | 0.0026 | 0.0028 | 0.0032 | 0.0038 | 0.0049 | 0.0061 | 66% |
| V–O | 1.872 | 1 | 0.0026 | 0.0027 | 0.0031 | 0.0037 | 0.0047 | 0.0059 | 66% |
| V–O | 1.874 | 1 | 0.0025 | 0.0026 | 0.0029 | 0.0034 | 0.0043 | 0.0054 | 69% |
| V–O | 1.874 | 1 | 0.0025 | 0.0026 | 0.0029 | 0.0034 | 0.0043 | 0.0053 | 71% |
| V–O | 1.874 | 1 | 0.0023 | 0.0024 | 0.0026 | 0.0029 | 0.0036 | 0.0045 | 72% |
| V–O | 1.875 | 1 | 0.0024 | 0.0025 | 0.0028 | 0.0032 | 0.0041 | 0.0051 | 70% |
| V–O | 1.878 | 1 | 0.0025 | 0.0026 | 0.0030 | 0.0035 | 0.0044 | 0.0055 | 69% |
| V–O | 1.884 | 1 | 0.0024 | 0.0025 | 0.0027 | 0.0031 | 0.0040 | 0.0049 | 72% |
| V–O | 1.885 | 1 | 0.0023 | 0.0024 | 0.0026 | 0.0030 | 0.0037 | 0.0045 | 71% |
| V–O | 1.887 | 1 | 0.0027 | 0.0028 | 0.0032 | 0.0039 | 0.0050 | 0.0063 | 65% |
| V–O | 1.889 | 1 | 0.0023 | 0.0024 | 0.0026 | 0.0029 | 0.0037 | 0.0045 | 72% |
| V–O | 1.892 | 1 | 0.0025 | 0.0026 | 0.0030 | 0.0035 | 0.0045 | 0.0056 | 67% |
| V–O | 1.895 | 1 | 0.0026 | 0.0026 | 0.0029 | 0.0034 | 0.0044 | 0.0055 | 69% |
| V–O | 1.900 | 1 | 0.0024 | 0.0025 | 0.0027 | 0.0031 | 0.0040 | 0.0049 | 72% |
| V–O | 1.900 | 1 | 0.0024 | 0.0024 | 0.0026 | 0.0030 | 0.0037 | 0.0046 | 71% |
| V–O | 1.901 | 1 | 0.0024 | 0.0025 | 0.0027 | 0.0031 | 0.0039 | 0.0048 | 72% |
| V–O | 1.903 | 1 | 0.0028 | 0.0029 | 0.0034 | 0.0042 | 0.0055 | 0.0069 | 63% |
| V–O | 1.915 | 1 | 0.0026 | 0.0027 | 0.0030 | 0.0035 | 0.0045 | 0.0057 | 68% |
| V–O | 1.916 | 1 | 0.0025 | 0.0026 | 0.0029 | 0.0033 | 0.0042 | 0.0053 | 71% |
| Ag–O | 2.225 | 1 | 0.0036 | 0.0040 | 0.0052 | 0.0067 | 0.0093 | 0.0121 | 66% |
| Ag–O | 2.235 | 1 | 0.0037 | 0.0042 | 0.0057 | 0.0076 | 0.0107 | 0.0140 | 64% |
| Ag–O | 2.310 | 1 | 0.0043 | 0.0054 | 0.0080 | 0.0110 | 0.0159 | 0.0208 | 76% |
| Ag–O | 2.320 | 1 | 0.0042 | 0.0052 | 0.0076 | 0.0104 | 0.0149 | 0.0195 | 59% |
| Ag–O | 2.330 | 1 | 0.0043 | 0.0053 | 0.0079 | 0.0108 | 0.0155 | 0.0203 | 67% |
| Ag–O | 2.339 | 1 | 0.0043 | 0.0053 | 0.0079 | 0.0109 | 0.0157 | 0.0205 | 64% |
| Ag–O | 2.357 | 1 | 0.0045 | 0.0057 | 0.0085 | 0.0118 | 0.0170 | 0.0224 | 53% |
| Ag–O | 2.377 | 1 | 0.0046 | 0.0060 | 0.0091 | 0.0126 | 0.0182 | 0.0239 | 53% |
| Ag–O | 2.379 | 1 | 0.0047 | 0.0063 | 0.0097 | 0.0136 | 0.0196 | 0.0258 | 51% |
| Ag–O | 2.414 | 1 | 0.0049 | 0.0067 | 0.0104 | 0.0146 | 0.0212 | 0.0279 | 46% |
| Ag–O | 2.478 | 1 | 0.0053 | 0.0071 | 0.0111 | 0.0156 | 0.0226 | 0.0298 | 50% |
| Ag–O | 2.484 | 1 | 0.0052 | 0.0070 | 0.0109 | 0.0153 | 0.0222 | 0.0292 | 48% |
| Ag–O | 2.486 | 1 | 0.0062 | 0.0095 | 0.0157 | 0.0224 | 0.0329 | 0.0434 | 40% |
| Ag–O | 2.488 | 1 | 0.0057 | 0.0084 | 0.0137 | 0.0195 | 0.0285 | 0.0376 | 34% |
| Ag–O | 2.493 | 1 | 0.0053 | 0.0079 | 0.0129 | 0.0183 | 0.0267 | 0.0353 | 42% |
| Ag–O | 2.502 | 1 | 0.0052 | 0.0068 | 0.0104 | 0.0146 | 0.0212 | 0.0279 | 49% |
| Ag–O | 2.523 | 1 | 0.0056 | 0.0082 | 0.0133 | 0.0189 | 0.0276 | 0.0365 | 41% |
| Ag–O | 2.592 | 1 | 0.0060 | 0.0087 | 0.0143 | 0.0204 | 0.0298 | 0.0393 | 37% |
| Ag–O | 2.607 | 1 | 0.0061 | 0.0102 | 0.0174 | 0.0250 | 0.0368 | 0.0487 | 29% |
| Ag–O | 2.619 | 1 | 0.0066 | 0.0111 | 0.0191 | 0.0276 | 0.0406 | 0.0538 | 34% |
| Ag–O | 2.628 | 1 | 0.0071 | 0.0124 | 0.0215 | 0.0312 | 0.0461 | 0.0611 | 20% |
| Ag–O | 2.779 | 1 | 0.0081 | 0.0173 | 0.0314 | 0.0461 | 0.0684 | 0.0908 | 11% |
| Au–O | 1.978 | 1 | 0.0020 | 0.0020 | 0.0021 | 0.0024 | 0.0030 | 0.0037 | 85% |
| Au–O | 1.983 | 1 | 0.0020 | 0.0020 | 0.0022 | 0.0025 | 0.0031 | 0.0038 | 85% |
| Au–O | 1.989 | 1 | 0.0020 | 0.0020 | 0.0022 | 0.0025 | 0.0032 | 0.0039 | 84% |
| Au–O | 1.993 | 1 | 0.0020 | 0.0021 | 0.0022 | 0.0026 | 0.0032 | 0.0040 | 84% |
| Au–O | 1.993 | 1 | 0.0020 | 0.0021 | 0.0023 | 0.0026 | 0.0033 | 0.0041 | 84% |
| Au–O | 2.010 | 1 | 0.0021 | 0.0021 | 0.0023 | 0.0026 | 0.0033 | 0.0041 | 84% |
| Au–O | 2.044 | 1 | 0.0025 | 0.0025 | 0.0028 | 0.0033 | 0.0043 | 0.0055 | 84% |
| Au–O | 2.061 | 1 | 0.0024 | 0.0025 | 0.0028 | 0.0034 | 0.0045 | 0.0056 | 83% |
| Tl–O | 2.628 | 1 | 0.0053 | 0.0083 | 0.0138 | 0.0198 | 0.0290 | 0.0384 | 55% |
| Tl–O | 2.684 | 1 | 0.0050 | 0.0082 | 0.0136 | 0.0195 | 0.0286 | 0.0378 | 41% |
| Tl–O | 2.709 | 1 | 0.0056 | 0.0093 | 0.0158 | 0.0227 | 0.0333 | 0.0441 | 41% |
| Tl–O | 2.728 | 1 | 0.0052 | 0.0083 | 0.0138 | 0.0198 | 0.0290 | 0.0383 | 35% |
| Tl–O | 2.761 | 1 | 0.0063 | 0.0117 | 0.0205 | 0.0298 | 0.0441 | 0.0584 | 34% |
| Tl–O | 2.826 | 1 | 0.0060 | 0.0100 | 0.0169 | 0.0244 | 0.0359 | 0.0476 | 28% |
| Tl–O | 2.869 | 1 | 0.0066 | 0.0125 | 0.0220 | 0.0321 | 0.0474 | 0.0629 | 25% |
| Tl–O | 2.913 | 1 | 0.0061 | 0.0105 | 0.0179 | 0.0259 | 0.0381 | 0.0505 | 21% |
| Tl–O | 2.914 | 1 | 0.0067 | 0.0140 | 0.0250 | 0.0365 | 0.0540 | 0.0717 | 14% |
| Tl–O | 2.919 | 1 | 0.0074 | 0.0154 | 0.0278 | 0.0408 | 0.0605 | 0.0803 | 13% |
| Tl–O | 3.073 | 1 | 0.0092 | 0.0229 | 0.0426 | 0.0629 | 0.0937 | 0.1246 | −2% |
| Tl–O | 3.117 | 1 | 0.0070 | 0.0143 | 0.0255 | 0.0373 | 0.0553 | 0.0734 | 4% |
| Tl–Au | 3.278 | 1 | 0.0041 | 0.0126 | 0.0246 | 0.0367 | 0.0549 | 0.0731 | 18% |
| Tl–Au | 3.357 | 1 | 0.0050 | 0.0169 | 0.0332 | 0.0496 | 0.0743 | 0.0991 | 12% |
| Tl–Au | 3.465 | 1 | 0.0039 | 0.0119 | 0.0233 | 0.0348 | 0.0521 | 0.0694 | 14% |
| Tl–Au | 3.483 | 1 | 0.0041 | 0.0125 | 0.0245 | 0.0366 | 0.0547 | 0.0729 | 13% |

Where a shell is narrow, a measurement sees its thermal σ² and the static variance of its lengths added together. By kind, and split at any gap of over 0.2 Å, these are:

| Pair | Contacts in the primitive cell | Mean length (Å) | Static variance (Å²) | Thermal σ² at 20 K (Å²) | At 300 K | Range of lengths (Å) | Range of σ² at 300 K |
| --- | --- | --- | --- | --- | --- | --- | --- |
| K–O from 2.63 Å | 19 | 2.843 | 0.0266 | 0.0068 | 0.0194 | 2.626 to 3.230 | 0.0107 to 0.0297 |
| K–O from 3.43 Å | 1 | 3.432 | 0.0000 | 0.0071 | 0.0210 | 3.432 to 3.432 | 0.0210 to 0.0210 |
| V–O | 48 | 1.778 | 0.0122 | 0.0021 | 0.0026 | 1.610 to 1.916 | 0.0015 to 0.0042 |
| Ag–O | 22 | 2.453 | 0.0185 | 0.0052 | 0.0175 | 2.225 to 2.779 | 0.0067 to 0.0461 |
| Au–O | 8 | 2.006 | 0.0008 | 0.0021 | 0.0027 | 1.978 to 2.061 | 0.0024 to 0.0034 |
| Tl–O | 12 | 2.845 | 0.0212 | 0.0064 | 0.0310 | 2.628 to 3.117 | 0.0195 to 0.0629 |
| Tl–Au | 4 | 3.396 | 0.0069 | 0.0043 | 0.0394 | 3.278 to 3.483 | 0.0348 to 0.0496 |

#### Pair distribution

Every pair within 13.5 Å adds a Gaussian of variance σ² at its distance. With ρᵢⱼ(r) the pairs of two elements per Å and per atom, each counted from both of its atoms, ρ the atoms per Å³ and w an element's weight, G(r) = Σ wᵢ·wⱼ·ρᵢⱼ(r)/(⟨w⟩²·r) − 4πr·ρ. Here ρ = 1/13.594. For X-rays w is taken as the atomic number, and for neutrons it is the natural element's scattering length in pymatgen's table. That length is negative for V, whose pairs with the other elements give negative peaks. At 300 K, in 1/Å²:

| r (Å) | X-rays | neutrons |
| --- | --- | --- |
| 1.20 | −1.11 | −1.11 |
| 1.30 | −1.20 | −1.20 |
| 1.40 | −1.29 | −1.29 |
| 1.50 | −1.38 | −1.39 |
| 1.60 | −0.67 | −1.68 |
| 1.70 | −0.67 | −1.79 |
| 1.80 | −0.96 | −1.83 |
| 1.90 | −0.38 | −1.68 |
| 2.00 | −0.21 | −0.10 |
| 2.10 | −1.23 | −1.41 |
| 2.20 | −1.44 | −1.53 |
| 2.30 | −1.35 | −0.86 |
| 2.40 | −1.31 | 0.01 |
| 2.50 | −1.37 | 0.44 |
| 2.60 | −1.15 | 2.89 |
| 2.70 | −0.70 | 5.37 |
| 2.80 | −0.48 | 4.15 |
| 2.90 | −0.42 | 1.65 |
| 3.00 | 0.18 | 0.21 |
| 3.10 | 0.89 | −0.50 |
| 3.20 | 1.17 | −0.81 |
| 3.30 | 1.92 | −0.81 |
| 3.40 | 2.50 | −0.70 |
| 3.50 | 2.24 | −0.33 |
| 3.60 | 2.23 | −0.08 |
| 3.70 | 1.66 | −0.68 |
| 3.80 | 1.72 | −1.07 |
| 3.90 | 1.59 | −1.10 |
| 4.00 | 1.14 | −0.82 |
| 4.10 | 0.79 | −0.71 |
| 4.20 | 0.13 | −0.59 |
| 4.30 | −1.05 | −0.50 |
| 4.40 | −1.99 | −0.34 |
| 4.50 | −2.38 | 0.06 |
| 4.60 | −2.28 | 0.46 |
| 4.70 | −1.79 | 0.62 |
| 4.80 | −1.07 | 0.65 |
| 4.90 | −0.46 | 0.59 |
| 5.00 | −0.24 | 0.70 |
| 5.10 | −0.29 | 0.93 |
| 5.20 | −0.53 | 0.73 |
| 5.30 | −0.76 | 0.21 |
| 5.40 | −0.88 | −0.24 |
| 5.50 | −1.30 | −0.30 |
| 5.60 | −1.65 | 0.11 |
| 5.70 | −1.58 | 0.36 |
| 5.80 | −0.80 | 0.18 |
| 5.90 | 0.67 | −0.12 |
| 6.00 | 2.06 | −0.25 |
| 6.10 | 2.86 | −0.32 |
| 6.20 | 2.93 | −0.46 |
| 6.30 | 2.17 | −0.64 |
| 6.40 | 0.87 | −0.84 |
| 6.50 | −0.23 | −1.07 |
| 6.60 | −0.66 | −1.08 |
| 6.70 | −0.49 | −0.67 |
| 6.80 | 0.00 | 0.02 |
| 6.90 | 0.52 | 0.60 |
| 7.00 | 0.79 | 0.79 |
| 7.10 | 0.87 | 0.71 |
| 7.20 | 0.62 | 0.31 |
| 7.30 | 0.02 | −0.11 |
| 7.40 | −0.57 | −0.02 |
| 7.50 | −0.99 | 0.39 |
| 7.60 | −1.20 | 1.02 |
| 7.70 | −0.99 | 1.63 |
| 7.80 | −0.53 | 1.66 |
| 7.90 | −0.33 | 1.11 |
| 8.00 | −0.79 | 0.27 |

#### Kinetic energies and isotopes

An atom's kinetic energy K is half of its share of every mode's energy, and its mean force constant is its mass times its mean square angular frequency. K exceeds the classical 3kT/2 by an amount that, when hot, goes as the force constant over the mass, so among one element's sites the stiffest draws the heavy isotopes most. Modes too soft to count elsewhere are given their classical energy here. For a nominal isotope one unit heavier than the element's mean mass m, whether or not it has one, ln β = (K/kT − 3/2)/(m + 1), to first order in the mass. For the first site below at 300 K that is (53.735/25.852 − 1.5)/(16.00 + 1) = 34.03×10⁻³. Between two phases at equilibrium the difference of their 1000 ln β is the vibrational part of the fractionation, per thousand. In the heaviest elements the nucleus's size matters more.

| Element | Atoms | Nearest neighbour (Å) | K at 20 K (meV) | K at 300 K | K at 600 K | Force constant (N/m) | 1000 ln β at 300 K | At 600 K |
| --- | --- | --- | --- | --- | --- | --- | --- | --- |
| O | 1 | 1.818 | 39.781 | 53.735 | 85.793 | 217 | 34.03 | 9.37 |
| O | 1 | 1.652 | 40.178 | 55.471 | 87.139 | 258 | 37.98 | 10.90 |
| O | 1 | 1.650 | 37.256 | 54.018 | 86.306 | 235 | 34.68 | 9.96 |
| O | 1 | 1.725 | 42.732 | 56.091 | 87.252 | 258 | 39.40 | 11.03 |
| O | 1 | 1.863 | 40.239 | 53.681 | 85.714 | 214 | 33.91 | 9.28 |
| O | 1 | 1.630 | 38.370 | 54.628 | 86.705 | 247 | 36.07 | 10.41 |
| O | 1 | 1.900 | 43.479 | 55.459 | 86.689 | 240 | 37.96 | 10.39 |
| O | 1 | 1.656 | 39.781 | 54.974 | 86.804 | 248 | 36.86 | 10.52 |
| O | 1 | 1.874 | 43.408 | 55.542 | 86.773 | 243 | 38.15 | 10.49 |
| O | 1 | 1.741 | 40.742 | 54.658 | 86.371 | 233 | 36.13 | 10.03 |
| O | 1 | 1.617 | 38.820 | 55.112 | 87.049 | 257 | 37.17 | 10.80 |
| O | 1 | 1.646 | 38.779 | 54.598 | 86.623 | 244 | 36.00 | 10.32 |
| O | 1 | 1.850 | 42.704 | 55.081 | 86.500 | 235 | 37.10 | 10.18 |
| O | 1 | 1.669 | 41.146 | 55.420 | 86.996 | 253 | 37.87 | 10.74 |
| O | 1 | 1.639 | 37.973 | 54.497 | 86.615 | 244 | 35.77 | 10.31 |
| O | 1 | 1.839 | 43.093 | 55.275 | 86.552 | 236 | 37.54 | 10.24 |
| O | 1 | 1.859 | 42.548 | 54.980 | 86.441 | 234 | 36.87 | 10.11 |
| O | 1 | 1.634 | 38.279 | 54.366 | 86.512 | 241 | 35.47 | 10.19 |
| O | 1 | 1.884 | 41.511 | 54.535 | 86.198 | 227 | 35.86 | 9.83 |
| O | 1 | 1.694 | 40.315 | 54.417 | 86.283 | 232 | 35.59 | 9.93 |
| O | 1 | 1.889 | 47.199 | 57.954 | 88.142 | 279 | 43.64 | 12.04 |
| O | 1 | 1.751 | 40.664 | 54.518 | 86.282 | 231 | 35.82 | 9.93 |
| O | 1 | 1.610 | 38.836 | 55.172 | 87.102 | 259 | 37.30 | 10.86 |
| O | 1 | 1.644 | 38.352 | 54.396 | 86.523 | 241 | 35.54 | 10.20 |
| O | 1 | 1.874 | 44.577 | 56.314 | 87.209 | 254 | 39.90 | 10.98 |
| O | 1 | 1.745 | 41.119 | 54.489 | 86.212 | 228 | 35.75 | 9.85 |
| O | 1 | 1.654 | 37.814 | 54.195 | 86.375 | 237 | 35.08 | 10.03 |
| O | 1 | 1.719 | 42.619 | 55.928 | 87.158 | 255 | 39.03 | 10.92 |
| O | 1 | 1.849 | 41.588 | 54.435 | 86.147 | 226 | 35.63 | 9.77 |
| O | 1 | 1.648 | 38.485 | 54.312 | 86.427 | 238 | 35.35 | 10.09 |
| O | 1 | 1.901 | 44.422 | 56.048 | 87.027 | 249 | 39.30 | 10.78 |
| O | 1 | 1.657 | 39.008 | 54.571 | 86.569 | 242 | 35.94 | 10.25 |
| O | 1 | 1.874 | 44.509 | 56.356 | 87.253 | 256 | 40.00 | 11.03 |
| O | 1 | 1.725 | 40.812 | 54.925 | 86.584 | 240 | 36.74 | 10.27 |
| O | 1 | 1.632 | 38.531 | 54.618 | 86.676 | 246 | 36.04 | 10.38 |
| O | 1 | 1.633 | 39.313 | 54.841 | 86.774 | 248 | 36.55 | 10.49 |
| K | 1 | 2.630 | 12.737 | 40.328 | 78.340 | 49 | 1.50 | 0.38 |
| K | 1 | 2.626 | 12.582 | 40.279 | 78.315 | 47 | 1.45 | 0.37 |
| V | 1 | 1.650 | 34.568 | 51.845 | 84.918 | 625 | 9.73 | 2.74 |
| V | 1 | 1.630 | 33.537 | 50.810 | 84.254 | 566 | 8.96 | 2.49 |
| V | 1 | 1.646 | 34.706 | 51.916 | 84.967 | 630 | 9.78 | 2.76 |
| V | 1 | 1.617 | 33.889 | 51.200 | 84.513 | 590 | 9.25 | 2.59 |
| V | 1 | 1.639 | 33.938 | 51.262 | 84.546 | 592 | 9.30 | 2.60 |
| V | 1 | 1.634 | 33.247 | 50.428 | 84.011 | 544 | 8.68 | 2.40 |
| V | 1 | 1.644 | 35.297 | 52.087 | 85.034 | 634 | 9.91 | 2.78 |
| V | 1 | 1.610 | 33.237 | 50.480 | 84.065 | 550 | 8.71 | 2.42 |
| V | 1 | 1.654 | 34.393 | 51.714 | 84.830 | 617 | 9.63 | 2.71 |
| V | 1 | 1.648 | 33.705 | 50.766 | 84.196 | 559 | 8.93 | 2.47 |
| V | 1 | 1.633 | 33.537 | 50.716 | 84.188 | 560 | 8.89 | 2.47 |
| V | 1 | 1.632 | 34.896 | 51.671 | 84.746 | 608 | 9.60 | 2.68 |
| Ag | 1 | 2.225 | 8.247 | 39.589 | 77.968 | 71 | 0.29 | 0.07 |
| Ag | 1 | 2.310 | 7.453 | 39.390 | 77.865 | 53 | 0.22 | 0.05 |
| Ag | 1 | 2.330 | 7.727 | 39.397 | 77.868 | 54 | 0.22 | 0.06 |
| Ag | 1 | 2.339 | 7.798 | 39.403 | 77.871 | 54 | 0.22 | 0.06 |
| Au | 1 | 1.978 | 8.724 | 40.027 | 78.211 | 208 | 0.24 | 0.06 |
| Au | 1 | 1.993 | 8.784 | 39.982 | 78.185 | 200 | 0.24 | 0.06 |
| Au | 1 | 2.044 | 8.910 | 39.857 | 78.112 | 176 | 0.21 | 0.05 |
| Au | 1 | 1.983 | 8.599 | 39.993 | 78.193 | 202 | 0.24 | 0.06 |
| Tl | 1 | 2.709 | 4.404 | 38.946 | 77.641 | 28 | 0.03 | 0.01 |
| Tl | 1 | 2.628 | 4.372 | 38.946 | 77.641 | 28 | 0.03 | 0.01 |

### Limits

As a test, six supercells were drawn from the harmonic phonons' own distribution of displacements, with zero-point motion. This is the rms force that the harmonic constants miss in them, as a share of the whole, at the first of 100, 300 and 600 K where it passes 40%. The test's supercell is smaller than the phonons', and has harmonic constants of its own. A large share need not shift an element's mean frequency much.

| T (K) | All atoms of ordering F1-3 | O | K | V | Ag | Au | Tl |
| --- | --- | --- | --- | --- | --- | --- | --- |
| 300 | 30% | 31% | 28% | 29% | 41% | 25% | 42% |

| T (K) | All atoms of ordering F1-1 | O | K | V | Ag | Au | Tl |
| --- | --- | --- | --- | --- | --- | --- | --- |
| 300 | 25% | 24% | 32% | 25% | 42% | 28% | 43% |

The motion is harmonic, so the peaks are symmetric. These values have no error bar of their own. With the force constants interpolated between the supercell's own wave vectors, ordering F1-3 has imaginary modes down to 0.11i THz, which are left out of any sum that meets them. At q = (0, 1/8, 0) in the conventional cell's reciprocal axes, interpolation gives 0.11i THz, and a supercell that holds that wave vector gives 0.20 THz. So that mode is an artefact of the interpolation. For Tl in ordering F1-3 42% of the rms force isn't harmonic at 300 K, so that element's motion is rough from there. For Tl in ordering F1-1 43% of the rms force isn't harmonic at 300 K, so that element's motion is rough from there. No separate long-range electric term is added to the phonons, so the splitting of longitudinal from transverse optical modes is missing at Γ and rough near it. The list of V–O contacts stops at a gap after 1.922 Å. The next, at 2.052 Å, is still a close one, so the count doesn't give the coordination number.

## Optical properties of KTlV6Ag2Au2O18 in polymorph F1

Values are weighted means over 2 orderings of this polymorph, ordering F1-3 (P1) (68%) and ordering F1-2 (P1) (32%), which together stand for 100% of its weight at 300 K. Each one's share includes the orderings that it stands for, which have no DFT of their own or relax to nearly the same structure.

### Ordering F1-3 (P1)

#### Set-up

The cell has 60 atoms, and these vectors in Å, which fix the axes x, y and z and all fractional coordinates: a₁ = (8.6118, 0.0051, 0.0153); a₂ = (-0.3810, 9.8112, 0.0005); a₃ = (-2.6162, -3.8626, 9.5551). The ground state is that of r²SCAN+rVV10 in VASP, at 600 eV on a 2×2×2 mesh, with 572 valence electrons.

```
       N       E                     dE             d eps       ncg     rms          rms(c)
DAV:   1    -0.912382555395E+03   -0.91238E+03   -0.14468E+01  9640   0.280E+01    0.110E+01
DAV:   2    -0.913031729494E+03   -0.64917E+00   -0.66089E+00 10104   0.359E+01    0.132E+01
DAV:   3    -0.911288373776E+03    0.17434E+01   -0.21599E+00  9760   0.241E+01    0.430E+00
DAV:   4    -0.911376653809E+03   -0.88280E-01   -0.56446E-01 10144   0.666E+00    0.239E+00
DAV:   5    -0.911329989766E+03    0.46664E-01   -0.20547E-01 10208   0.591E+00    0.824E-01
DAV:   6    -0.911326951234E+03    0.30385E-02   -0.43749E-02 10280   0.192E+00    0.379E-01
DAV:   7    -0.911327525761E+03   -0.57453E-03   -0.12767E-02 10336   0.105E+00    0.285E-01
DAV:   8    -0.911327379847E+03    0.14591E-03   -0.43822E-03 10096   0.687E-01    0.156E-01
DAV:   9    -0.911327456878E+03   -0.77032E-04   -0.13061E-03  9648   0.293E-01    0.704E-02
DAV:  10    -0.911327493539E+03   -0.36660E-04   -0.47956E-04  8264   0.199E-01    0.406E-02
DAV:  11    -0.911327492378E+03    0.11606E-05   -0.17343E-04  6728   0.136E-01
   1 F= -.91132749E+03 E0= -.91132749E+03  d E =-.496109E-59
```

Its density was then held while many empty bands were found on other meshes. ε₂ is the sum of the squared dipoles of all the vertical transitions at each energy, broadened by Gaussians of 0.1 eV, since tetrahedra need too much memory in so large a cell. This treats electrons and holes as independent, so it has no excitons, no local fields and no transitions that need a phonon. These are the optical run's main settings.

```
ENCUT = 600
NBANDS = 516
ISMEAR = 0
SIGMA = 0.1
METAGGA = R2SCAN
LUSE_VDW = True
BPARAM = 11.95
CPARAM = 0.0093
ICHARG = 11
LOPTICS = True
OMEGAMAX = 120
NEDOS = 12001
CSHIFT = 1e-06
```

#### Convergence

On the 2×2×1 mesh VASP's real part begins with the static tensor:

```
  frequency dependent      REAL DIELECTRIC FUNCTION (independent particle, no local field effects) density-density
     E(ev)        X           Y           Z
    0.000000    6.528879    6.907473    6.327093
```

On the 3×3×2 mesh VASP's real part begins with the static tensor:

```
  frequency dependent      REAL DIELECTRIC FUNCTION (independent particle, no local field effects) density-density
     E(ev)        X           Y           Z
    0.000000    6.509005    6.877655    6.300277
```

| Mesh | Distinct points | Bands | Complete to (eV) | Least direct gap (eV) | ε₁(0) along x | Along y | Along z | Mean |
| --- | --- | --- | --- | --- | --- | --- | --- | --- |
| 2×2×1 | 4 | 520 | 22.85 | 1.660 | 6.527 | 6.906 | 6.325 | 6.586 |
| 3×3×2 | 10 | 528 | 23.41 | 1.665 | 6.507 | 6.876 | 6.299 | 6.561 |

A run is complete up to its top band's lowest level, measured from the valence top. VASP rounds the number of bands up to suit its processors, so two meshes can have unlike numbers. The finer mesh is the one used from here on. As a check, the static limit was also summed directly from the dipoles at the mesh's points, as ε = 1 + (8π e²/V) Σ w r²/ΔE, where r² is the squared dipole as a mean over x, y and z, with e² = 14.400 eV Å, V = 807.79 Å³ and w each point's weight with its spins. That gives 6.561, against 6.562 from VASP. Up to 20 eV, where both runs are complete, this sum is 6.359 on the coarser mesh and 6.322 on the finer. The table shows how this sum and the oscillator strengths build up with the transitions' energy.

| Up to (eV) | ε₁(0) so far | Electrons' worth of strength |
| --- | --- | --- |
| 2 | 1.081 | 0.17 |
| 3 | 1.910 | 3.46 |
| 4 | 3.031 | 11.44 |
| 5 | 3.796 | 20.42 |
| 6 | 4.421 | 31.49 |
| 7 | 4.985 | 45.44 |
| 8 | 5.385 | 58.50 |
| 9 | 5.643 | 69.30 |
| 10 | 5.790 | 77.03 |
| 12 | 5.955 | 88.52 |
| 14 | 6.068 | 99.69 |
| 16 | 6.164 | 112.19 |
| 18 | 6.246 | 126.10 |
| 20 | 6.322 | 142.17 |
| 22 | 6.410 | 164.84 |
| 24 | 6.478 | 185.74 |
| 26 | 6.507 | 196.49 |
| 28 | 6.518 | 201.23 |
| 30 | 6.523 | 203.33 |
| all | 6.561 | 247.18 |

A complete set of bands would give about the cell's 572 electrons, so 325 are missing, all in transitions above 23.41 eV. One electron's strength at the energy ΔE adds (4π e² ħ²/mV)/ΔE² = 1.71 eV²/ΔE² to the static permittivity. So the permittivity here is too low, by at most 325 × 1.71/23.41² = 1.01, and by less as far as those transitions lie higher.

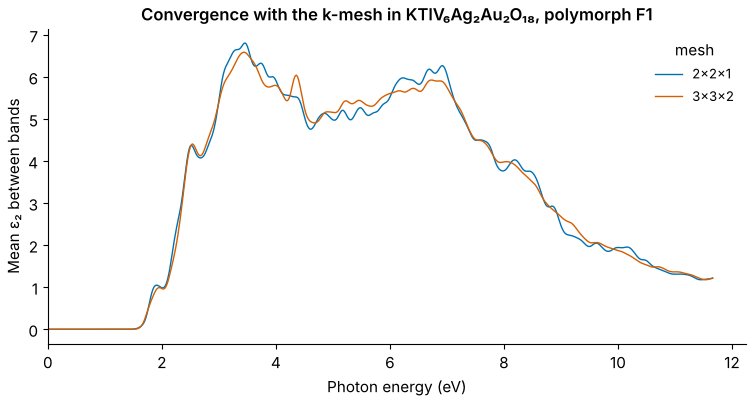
Ordering F1-3 (P1). The mean ε₂ of transitions between bands on each k-mesh, as calculated, with no shift and no further smoothing.

#### The gap

The band edges were sought on the finer mesh and in a further run at the held density, at Γ and at the band edges' own points. These are VASP's levels in eV round the gap, where the edges and the least direct gap lie.

```
 k-point     2 :       0.0000    0.0000    0.0000
  band No.  band energies     occupation
    285       3.0984      2.00000
    286       3.4643      2.00000
    287       5.1502      0.00000
    288       5.2550      0.00000
 k-point     1 :       0.0000    0.3333    0.0000
  band No.  band energies     occupation
    285       3.0974      2.00000
    286       3.4431      2.00000
    287       5.1077      0.00000
    288       5.1926      0.00000
```

So r²SCAN+rVV10 has the valence top at Γ and the conduction bottom at (0, 0.333, 0), and its gap is 5.1077 − 3.4643 = 1.643 eV. The least direct gap is 1.665 eV, at (0, 0.333, 0).

A semilocal functional tends to make gaps too narrow, so the levels were calculated again in the hybrid HSE06. A gap needs fewer k-points than a spectrum does. It was run at 500 eV on a 2×2×1 mesh, with the band edges' own points added at no weight where the mesh lacks them. r²SCAN was run first with the same settings and no rVV10, to give the starting orbitals and a gap to compare with.

```
 k-point     1 :       0.0000    0.0000    0.0000
  band No.  band energies     occupation
    285       3.1115      2.00000
    286       3.4800      2.00000
    287       5.1677      0.00000
    288       5.2726      0.00000
 k-point     3 :       0.0000    0.5000    0.0000
  band No.  band energies     occupation
    285       3.1139      2.00000
    286       3.4523      2.00000
    287       5.1137      0.00000
    288       5.1906      0.00000
```

Its gap is 5.1137 − 3.4800 = 1.634 eV, and its least direct gap among these few points 1.661 eV. The hybrid then took these settings and cycles.

```
ENCUT = 500
NBANDS = 336
GGA = PE
LHFCALC = True
HFSCREEN = 0.20787
PRECFOCK = Fast
```

```
       N       E                     dE             d eps       ncg     rms          rms(c)
DAV:   1    -0.527857658781E+03   -0.52786E+03   -0.11256E+01  6064   0.323E+01    0.104E+01
DAV:   2    -0.527118306100E+03    0.73935E+00   -0.19399E+00  6320   0.145E+01    0.804E+00
DAV:   3    -0.527277786346E+03   -0.15948E+00   -0.87686E-01  6720   0.691E+00    0.656E+00
DAV:   4    -0.527209807351E+03    0.67979E-01   -0.18260E-01  6240   0.398E+00    0.483E+00
DAV:   5    -0.527222301582E+03   -0.12494E-01   -0.13285E-01  6032   0.182E+00    0.366E+00
DAV:   6    -0.527219592182E+03    0.27094E-02   -0.21098E-02  4976   0.150E+00    0.281E+00
DAV:   7    -0.527218615319E+03    0.97686E-03   -0.65556E-03  3696   0.776E-01    0.218E+00
DAV:   8    -0.527218389650E+03    0.22567E-03   -0.24988E-03  2768   0.487E-01
   1 F= -.52721839E+03 E0= -.52721839E+03  d E =-.465784E-51
```

These are its levels at every point that was run.

```
 k-point     1 :       0.0000    0.0000    0.0000
  band No.  band energies     occupation
    285       2.5509      2.00000
    286       3.0046      2.00000
    287       5.5906      0.00000
    288       5.7003      0.00000
 k-point     2 :       0.5000    0.0000    0.0000
  band No.  band energies     occupation
    285       2.5654      2.00000
    286       2.9649      2.00000
    287       5.6419      0.00000
    288       5.6632      0.00000
 k-point     3 :       0.0000    0.5000    0.0000
  band No.  band energies     occupation
    285       2.5830      2.00000
    286       2.9751      2.00000
    287       5.5360      0.00000
    288       5.5865      0.00000
 k-point     4 :       0.5000    0.5000    0.0000
  band No.  band energies     occupation
    285       2.5615      2.00000
    286       2.9470      2.00000
    287       5.6132      0.00000
    288       5.6775      0.00000
 k-point     5 :       0.0000    0.3333    0.0000
  band No.  band energies     occupation
    285       2.5764      2.00000
    286       2.9814      2.00000
    287       5.5480      0.00000
    288       5.6077      0.00000
```

The valence top lies at Γ and the conduction bottom at (0, 0.5, 0), so the gap is 5.5360 − 3.0046 = 2.531 eV. Among these points the least direct gap is 2.561 eV, at (0, 0.5, 0). At the same settings the hybrid thus changes the gap by +0.898 eV. Those settings, with no rVV10, a lower cutoff and fewer points, take the gap from r²SCAN+rVV10's 1.643 to 1.634 eV, which no error bar here covers. Against the gap of the spectrum's own bands, HSE06's lies 2.5314 − 1.6434 = 0.8880 eV higher. Moving all their empty levels up by that puts their least direct gap at 1.665 + 0.888 = 2.55 eV.

For an error bar both were run again on a 1×1×1 mesh. First r²SCAN, then HSE06:

```
 k-point     1 :       0.0000    0.0000    0.0000
  band No.  band energies     occupation
    285       3.1129      2.00000
    286       3.4730      2.00000
    287       5.1647      0.00000
    288       5.2683      0.00000
 k-point     2 :       0.0000    0.3333    0.0000
  band No.  band energies     occupation
    285       3.1125      2.00000
    286       3.4514      2.00000
    287       5.1238      0.00000
    288       5.2047      0.00000
```

```
 k-point     1 :       0.0000    0.0000    0.0000
  band No.  band energies     occupation
    285       2.5350      2.00000
    286       2.9765      2.00000
    287       5.5961      0.00000
    288       5.7008      0.00000
 k-point     2 :       0.0000    0.3333    0.0000
  band No.  band energies     occupation
    285       2.5589      2.00000
    286       2.9488      2.00000
    287       5.5503      0.00000
    288       5.6013      0.00000
```

Here the gaps are 5.1238 − 3.4730 = 1.651 eV and 5.5503 − 2.9765 = 2.574 eV, so the hybrid's change is +0.923 eV. HSE06's gaps on the two meshes differ by |2.5314 − 2.5738| = 0.0424 eV.

Heavy atoms' orbitals make up part of the band edges, so r²SCAN was also run with spinors and spin–orbit coupling, self-consistently on a 2×2×2 mesh with the band edges' own points added. These are the edges without the coupling, and then with it, where each level holds one electron.

```
 k-point     1 :       0.0000    0.0000    0.0000
  band No.  band energies     occupation
    285       3.1134      2.00000
    286       3.4836      2.00000
    287       5.1695      0.00000
    288       5.2750      0.00000
 k-point     3 :       0.0000    0.5000    0.0000
  band No.  band energies     occupation
    285       3.1158      2.00000
    286       3.4559      2.00000
    287       5.1160      0.00000
    288       5.1926      0.00000
```

```
 k-point     1 :       0.0000    0.0000    0.0000
  band No.  band energies     occupation
    569       3.2038      1.00000
    570       3.2038      1.00000
    571       3.5752      1.00000
    572       3.5752      1.00000
    573       5.1687      0.00000
    574       5.1687      0.00000
    575       5.2739      0.00000
    576       5.2739      0.00000
 k-point     3 :       0.0000    0.5000    0.0000
  band No.  band energies     occupation
    569       3.2036      1.00000
    570       3.2036      1.00000
    571       3.5524      1.00000
    572       3.5524      1.00000
    573       5.1163      0.00000
    574       5.1163      0.00000
    575       5.1935      0.00000
    576       5.1935      0.00000
```

The gap goes from 5.1160 − 3.4836 = 1.632 eV to 5.1163 − 3.5752 = 1.541 eV, a change of -0.091 eV. Added to HSE06's gap, that gives 2.44 eV. The spectrum below leaves the coupling out.

#### Which transitions are allowed

A transition's oscillator strength along an axis is f = ΔE |r|² / (ħ²/2m), with r the dipole between its two states, read from VASP's file WAVEDER. It is added up over degenerate levels, for one spin. ħ²/2m is 3.810 eV Å². Here and below, physical constants are CODATA's. V1 is the highest filled band and C1 the lowest empty one. Here a transition counts as allowed if f reaches 0.05 along some axis, as forbidden if it stays under 0.001, and as weak in between. These are the lowest at the points of the further run, among those from at most the 11 highest filled bands to at most the 7 lowest empty ones, with r²SCAN+rVV10's own energies.

At (0, 0.333, 0):

| ΔE (eV) | From | To | r² along x, y, z (Å²) | f along x | f along y | f along z | Kind |
| --- | --- | --- | --- | --- | --- | --- | --- |
| 1.665 | V1 (Au d 42%, O p 27% and V d 12%) | C1 (V d 80% and O p 11%) | 0.0036, 0.0247, 0.0120 | 0.0016 | 0.0108 | 0.0053 | weak |
| 1.749 | V1 (Au d 42%, O p 27% and V d 12%) | C2 (V d 76% and O p 19%) | 0.0049, 0.0039, 0.0072 | 0.0023 | 0.0018 | 0.0033 | weak |
| 1.844 | V1 (Au d 42%, O p 27% and V d 12%) | C3 (V d 79% and O p 13%) | 0.1005, 0.0185, 0.0029 | 0.0486 | 0.0089 | 0.0014 | weak |
| 1.925 | V1 (Au d 42%, O p 27% and V d 12%) | C4 (V d 79% and O p 15%) | 0.0161, 0.0033, 0.0210 | 0.0081 | 0.0017 | 0.0106 | weak |
| 1.968 | V1 (Au d 42%, O p 27% and V d 12%) | C5 (V d 82% and O p 13%) | 0.0363, 0.0043, 0.1071 | 0.0187 | 0.0022 | 0.0553 | allowed |
| 2.010 | V2 (Ag d 43%, O p 35% and Au d 13%) | C1 (V d 80% and O p 11%) | 0.0010, 0.0047, 0.0334 | 0.0005 | 0.0025 | 0.0176 | weak |
| 2.022 | V1 (Au d 42%, O p 27% and V d 12%) | C6 (V d 77% and O p 16%) | 0.0133, 0.0014, 0.0599 | 0.0070 | 0.0008 | 0.0318 | weak |
| 2.049 | V1 (Au d 42%, O p 27% and V d 12%) | C7 (V d 77% and O p 14%) | 0.0522, 0.0107, 0.0201 | 0.0280 | 0.0058 | 0.0108 | weak |
| 2.081 | V3 (O p 32%, Ag d 31% and Au d 22%) | C1 (V d 80% and O p 11%) | 0.0032, 0.0534, 0.0284 | 0.0018 | 0.0292 | 0.0155 | weak |
| 2.095 | V2 (Ag d 43%, O p 35% and Au d 13%) | C2 (V d 76% and O p 19%) | 0.0181, 0.0078, 0.0096 | 0.0099 | 0.0043 | 0.0053 | weak |
| 2.104 | V4 (Ag d 39%, O p 32% and Au d 18%) | C1 (V d 80% and O p 11%) | 0.0033, 0.0888, 0.0033 | 0.0018 | 0.0491 | 0.0018 | weak |
| 2.166 | V3 (O p 32%, Ag d 31% and Au d 22%) | C2 (V d 76% and O p 19%) | 0.0176, 0.0240, 0.0108 | 0.0100 | 0.0136 | 0.0062 | weak |

At Γ:

| ΔE (eV) | From | To | r² along x, y, z (Å²) | f along x | f along y | f along z | Kind |
| --- | --- | --- | --- | --- | --- | --- | --- |
| 1.686 | V1 (Au d 41%, O p 28%, Ag d 12% and V d 11%) | C1 (V d 79% and O p 13%) | 0.0029, 0.0313, 0.0065 | 0.0013 | 0.0138 | 0.0029 | weak |
| 1.791 | V1 (Au d 41%, O p 28%, Ag d 12% and V d 11%) | C2 (V d 79% and O p 13%) | 0.0087, 0.0121, 0.0111 | 0.0041 | 0.0057 | 0.0052 | weak |
| 1.852 | V1 (Au d 41%, O p 28%, Ag d 12% and V d 11%) | C3 (V d 75% and O p 18%) | 0.0078, 0.0001, 0.0070 | 0.0038 | 0.0000 | 0.0034 | weak |
| 1.921 | V1 (Au d 41%, O p 28%, Ag d 12% and V d 11%) | C4 (V d 77% and O p 14%) | 0.0852, 0.0032, 0.0249 | 0.0429 | 0.0016 | 0.0125 | weak |
| 1.956 | V1 (Au d 41%, O p 28%, Ag d 12% and V d 11%) | C5 (V d 81% and O p 13%) | 0.1285, 0.0000, 0.0434 | 0.0660 | 0.0000 | 0.0223 | allowed |
| 1.971 | V1 (Au d 41%, O p 28%, Ag d 12% and V d 11%) | C6 (V d 80% and O p 14%) | 0.0059, 0.0023, 0.1124 | 0.0030 | 0.0012 | 0.0582 | allowed |
| 2.029 | V1 (Au d 41%, O p 28%, Ag d 12% and V d 11%) | C7 (V d 71% and O p 20%) | 0.0050, 0.0002, 0.0048 | 0.0027 | 0.0001 | 0.0026 | weak |
| 2.052 | V2 (Ag d 44%, O p 34% and Au d 12%) | C1 (V d 79% and O p 13%) | 0.0008, 0.0479, 0.0002 | 0.0005 | 0.0258 | 0.0001 | weak |
| 2.131 | V3 (Ag d 37%, O p 31% and Au d 19%) | C1 (V d 79% and O p 13%) | 0.0084, 0.0048, 0.0130 | 0.0047 | 0.0027 | 0.0073 | weak |
| 2.157 | V2 (Ag d 44%, O p 34% and Au d 12%) | C2 (V d 79% and O p 13%) | 0.0337, 0.0003, 0.0034 | 0.0191 | 0.0002 | 0.0019 | weak |
| 2.162 | V4 (Ag d 32%, O p 29% and Au d 23%) | C1 (V d 79% and O p 13%) | 0.0071, 0.0267, 0.0029 | 0.0040 | 0.0152 | 0.0016 | weak |
| 2.218 | V2 (Ag d 44%, O p 34% and Au d 12%) | C3 (V d 75% and O p 18%) | 0.0176, 0.0002, 0.0007 | 0.0102 | 0.0001 | 0.0004 | weak |

The lowest transition, at (0, 0.333, 0), goes from Au d 42%, O p 27% and V d 12% to V d 80% and O p 11%. It is weak, with f = 0.011 along y. The lowest allowed one at the points listed lies 0.291 eV higher, at Γ.

#### The spectrum

These are rows of VASP's imaginary part, every 0.1 eV and then every 0.5, on the 3×3×2 mesh, from just under the gap, before any shift.

```
  frequency dependent IMAGINARY DIELECTRIC FUNCTION (independent particle, no local field effects) density-density
     E(ev)      X         Y         Z
    1.400000    0.000004    0.000025    0.000011
    1.500000    0.000619    0.002216    0.000912
    1.600000    0.030302    0.041704    0.016870
    1.700000    0.343462    0.243973    0.138206
    1.800000    0.983277    0.409290    0.540520
    1.900000    1.267198    0.339449    1.214446
    2.000000    0.908554    0.430849    1.509897
    2.100000    0.935586    0.958295    1.395489
    2.200000    1.482754    1.756753    1.741936
    2.300000    2.239384    2.716499    2.294838
    2.400000    3.134147    4.595847    2.759471
    2.500000    3.752744    6.091569    3.091715
    2.600000    4.158235    5.333881    3.317565
    2.700000    4.615817    4.339246    3.519997
    2.800000    4.950098    4.664583    3.873276
    2.900000    5.182168    5.272374    4.140948
    3.000000    5.395466    6.178224    4.608330
    3.100000    5.591554    6.649615    5.332267
    3.200000    5.582875    6.969478    5.754492
    3.300000    5.598031    7.592954    5.918185
    3.400000    5.603444    7.851698    6.145164
    3.500000    5.714950    7.524591    6.370760
    3.600000    5.598472    7.172106    6.364482
    3.700000    5.092270    6.785009    6.436903
    3.800000    4.634065    6.114045    6.685679
    3.900000    4.359163    5.970788    6.906998
    4.000000    4.375709    5.976975    7.055506
    4.100000    4.434330    5.878928    6.611330
    4.200000    4.344381    5.583413    6.331174
    4.300000    4.426412    5.560117    7.527164
    4.400000    4.697712    5.776579    7.371002
    4.500000    4.750744    5.206280    5.894732
    4.600000    4.960560    4.814079    5.055042
    4.700000    5.298392    4.828685    4.644425
    4.800000    5.619823    4.990700    4.539495
    4.900000    5.861209    5.221005    4.390597
    5.000000    6.104248    5.230281    4.148947
    5.100000    6.373137    5.250210    4.028422
    5.200000    6.495395    5.532326    4.207042
    5.300000    6.325808    5.519608    4.266848
    5.400000    6.500695    5.525478    4.169955
    5.500000    6.567837    5.602658    4.137333
    5.600000    6.246761    5.641890    4.121213
    5.700000    5.999531    5.705399    4.178520
    5.800000    5.880041    5.975798    4.452271
    5.900000    5.821199    6.079893    4.730294
    6.000000    5.758931    6.101091    4.966918
    6.100000    5.677889    6.148879    5.133308
    6.200000    5.567438    6.221569    5.196882
    6.300000    5.374744    6.169954    5.431699
    6.400000    5.378245    6.093857    5.681273
    6.500000    5.449682    5.885656    5.640349
    6.600000    5.720979    5.788495    5.734567
    6.700000    5.953864    6.022175    5.800576
    6.800000    5.814688    6.288300    5.586860
    6.900000    5.851910    6.349357    5.484477
    7.000000    5.856230    6.075559    5.368307
    7.100000    5.803405    5.781314    4.951819
    7.200000    5.794949    5.525625    4.569237
    7.300000    5.723470    5.038155    4.330026
    7.400000    5.313374    4.755265    4.078884
    7.500000    5.056997    4.560257    3.889582
    7.600000    5.011897    4.590241    3.850558
    7.700000    4.736344    4.629139    3.807475
    7.800000    4.440348    4.447670    3.590549
    7.900000    4.368271    4.234928    3.330247
    8.000000    4.228566    4.322824    3.392536
    8.100000    4.101886    4.217817    3.613037
    8.200000    4.055444    4.024071    3.631069
    8.300000    3.907169    3.788503    3.562796
    8.400000    3.743415    3.563909    3.568747
    8.500000    3.627940    3.392549    3.495748
    8.600000    3.517373    3.240218    3.225018
    8.700000    3.318718    3.069651    2.860952
    8.800000    3.092510    3.013848    2.608406
    8.900000    2.929195    2.911458    2.537006
    9.000000    2.802539    2.724170    2.509896
    9.100000    2.719421    2.551066    2.477771
    9.200000    2.765503    2.513260    2.236189
    9.300000    2.591074    2.460483    1.952063
    9.400000    2.398151    2.325640    1.816333
    9.500000    2.230403    2.230153    1.741468
    9.600000    2.159856    2.242124    1.789618
    9.700000    2.075559    2.208860    1.809905
    9.800000    2.035916    2.131589    1.710814
    9.900000    2.051308    2.035592    1.671507
   10.000000    1.982445    1.951093    1.683755
   10.100000    1.885173    1.921824    1.664785
   10.200000    1.837016    1.843528    1.592131
   10.300000    1.759434    1.754176    1.512041
   10.400000    1.652950    1.683398    1.404600
   10.500000    1.604426    1.565548    1.415015
   10.600000    1.510526    1.476355    1.458762
   10.700000    1.509443    1.493248    1.461474
   10.800000    1.494554    1.423904    1.419566
   10.900000    1.370265    1.386513    1.377791
   11.000000    1.346984    1.388523    1.364592
   11.100000    1.368210    1.345747    1.352018
   11.200000    1.329410    1.314153    1.316083
   11.300000    1.288169    1.259345    1.314414
   11.400000    1.225154    1.147789    1.305176
   11.500000    1.196798    1.101762    1.255801
   11.600000    1.239314    1.099965    1.244563
   12.000000    1.290722    1.099879    1.200484
   12.500000    1.141810    1.120311    1.225596
   13.000000    1.082538    1.161022    1.198390
   13.500000    1.111204    1.182241    1.157458
   14.000000    1.071603    1.229884    1.151684
   14.500000    1.132854    1.215972    1.126026
   15.000000    1.069038    1.126840    1.066213
   15.500000    1.093289    1.125241    1.056444
   16.000000    1.109333    1.097912    1.107168
   16.500000    1.121267    1.073519    1.051950
   17.000000    1.083689    0.977291    1.058309
   17.500000    1.133829    1.017224    1.151120
   18.000000    1.137895    0.996627    1.129471
   18.500000    1.159974    1.063166    1.175131
   19.000000    1.081246    1.086118    1.212866
   19.500000    1.082491    1.141003    1.200198
   20.000000    1.152094    1.264748    1.307380
   20.500000    1.282143    1.339508    1.573841
   21.000000    1.533772    1.532519    1.803465
   21.500000    1.456628    1.344532    1.419122
   22.000000    1.491001    1.432366    1.281194
   22.500000    1.183603    1.326095    1.252632
   23.000000    1.205637    1.506878    1.246896
```

Every transition under 30 eV was moved up by the 0.888 eV that brings the gap to HSE06's, with its dipole kept, and ε₁ was found again. That takes the mean static permittivity from 6.56 to 5.69, with principal values from 5.27 to 6.03.

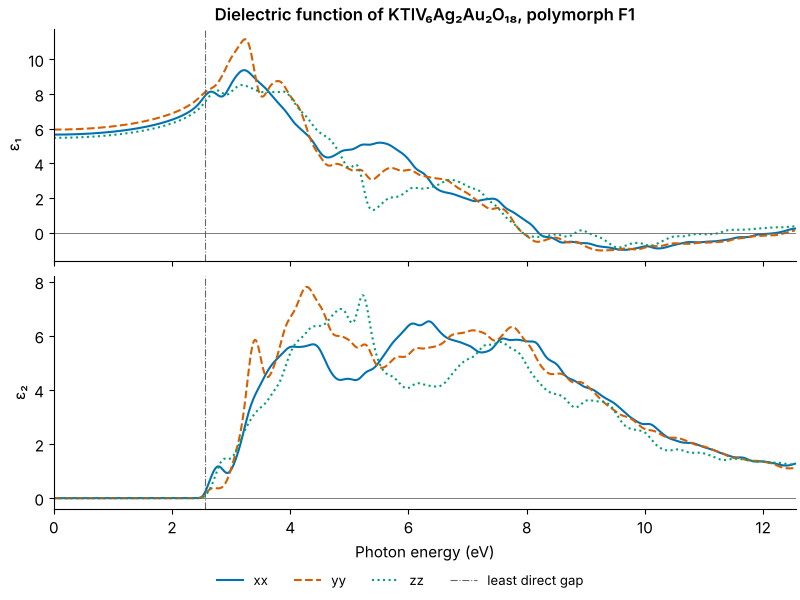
Ordering F1-3 (P1). The real (top) and imaginary (bottom) diagonal parts of the dielectric tensor from independent transitions in r²SCAN+rVV10, moved up by 0.89 eV to HSE06's gap, smoothed by 0.05 eV.

The table gives the tensor that results, in the axes above, each value as a mean over 0.02 eV. The complex index is n + ik = √ε, the absorption coefficient is α = 4πk/λ, and the reflectance face on is |(√ε − 1)/(√ε + 1)|². In the table n, k and α are those of the mean of the tensor's diagonal, and R is the mean over its three principal polarisations.

| Energy (eV) | ε₁ xx | ε₁ yy | ε₁ zz | ε₁ xy | ε₁ xz | ε₁ yz | ε₂ xx | ε₂ yy | ε₂ zz | ε₂ xy | ε₂ xz | ε₂ yz | n | k | α (1/µm) | R (%) |
| --- | --- | --- | --- | --- | --- | --- | --- | --- | --- | --- | --- | --- | --- | --- | --- | --- |
| 0.0 | 5.66 | 5.95 | 5.47 | -0.06 | 0.20 | 0.21 | 0.00 | 0.00 | 0.00 | 0.00 | 0.00 | 0.00 | 2.386 | 0.000 | 0.00 | 16.7 |
| 0.5 | 5.70 | 5.99 | 5.51 | -0.06 | 0.20 | 0.22 | 0.00 | 0.00 | 0.00 | 0.00 | 0.00 | 0.00 | 2.394 | 0.000 | 0.00 | 16.9 |
| 1.0 | 5.83 | 6.13 | 5.64 | -0.06 | 0.21 | 0.22 | 0.00 | 0.00 | 0.00 | 0.00 | 0.00 | 0.00 | 2.422 | 0.000 | 0.00 | 17.2 |
| 1.5 | 6.07 | 6.40 | 5.88 | -0.07 | 0.23 | 0.24 | 0.00 | 0.00 | 0.00 | 0.00 | 0.00 | 0.00 | 2.473 | 0.000 | 0.00 | 18.0 |
| 1.6 | 6.14 | 6.48 | 5.94 | -0.08 | 0.24 | 0.24 | 0.00 | 0.00 | 0.00 | 0.00 | 0.00 | 0.00 | 2.487 | 0.000 | 0.00 | 18.2 |
| 1.7 | 6.22 | 6.56 | 6.02 | -0.08 | 0.24 | 0.24 | 0.00 | 0.00 | 0.00 | 0.00 | 0.00 | 0.00 | 2.503 | 0.000 | 0.00 | 18.4 |
| 1.8 | 6.30 | 6.65 | 6.10 | -0.08 | 0.25 | 0.25 | 0.00 | 0.00 | 0.00 | 0.00 | 0.00 | 0.00 | 2.520 | 0.000 | 0.00 | 18.6 |
| 1.9 | 6.40 | 6.76 | 6.20 | -0.09 | 0.26 | 0.26 | 0.00 | 0.00 | 0.00 | 0.00 | 0.00 | 0.00 | 2.540 | 0.000 | 0.00 | 18.9 |
| 2.0 | 6.51 | 6.88 | 6.31 | -0.09 | 0.27 | 0.26 | 0.00 | 0.00 | 0.00 | 0.00 | 0.00 | 0.00 | 2.562 | 0.000 | 0.00 | 19.2 |
| 2.1 | 6.64 | 7.02 | 6.43 | -0.10 | 0.28 | 0.27 | 0.00 | 0.00 | 0.00 | 0.00 | 0.00 | 0.00 | 2.588 | 0.000 | 0.00 | 19.6 |
| 2.2 | 6.80 | 7.18 | 6.58 | -0.11 | 0.30 | 0.28 | 0.00 | 0.00 | 0.00 | 0.00 | 0.00 | 0.00 | 2.617 | 0.000 | 0.00 | 20.0 |
| 2.3 | 6.99 | 7.37 | 6.76 | -0.11 | 0.32 | 0.29 | 0.00 | 0.00 | 0.00 | 0.00 | 0.00 | 0.00 | 2.653 | 0.000 | 0.00 | 20.4 |
| 2.4 | 7.24 | 7.60 | 6.98 | -0.12 | 0.36 | 0.30 | 0.00 | 0.00 | 0.00 | 0.00 | 0.00 | 0.00 | 2.697 | 0.000 | 0.00 | 21.0 |
| 2.5 | 7.62 | 7.93 | 7.29 | -0.11 | 0.44 | 0.30 | 0.00 | 0.00 | 0.00 | 0.00 | 0.00 | 0.00 | 2.759 | 0.000 | 0.00 | 21.9 |
| 2.6 | 8.10 | 8.24 | 7.73 | -0.13 | 0.56 | 0.27 | 0.41 | 0.27 | 0.17 | 0.07 | 0.14 | 0.02 | 2.833 | 0.050 | 1.33 | 22.9 |
| 2.7 | 8.16 | 8.37 | 8.16 | -0.25 | 0.51 | 0.24 | 1.02 | 0.40 | 0.61 | 0.07 | 0.34 | -0.07 | 2.871 | 0.118 | 3.22 | 23.4 |
| 2.8 | 7.83 | 8.74 | 8.24 | -0.33 | 0.36 | 0.32 | 1.25 | 0.34 | 1.28 | -0.02 | 0.54 | -0.22 | 2.881 | 0.166 | 4.70 | 23.7 |
| 2.9 | 7.92 | 9.41 | 7.89 | -0.32 | -0.05 | 0.65 | 0.90 | 0.48 | 1.50 | -0.14 | 0.47 | -0.28 | 2.904 | 0.166 | 4.87 | 23.9 |
| 3.0 | 8.61 | 10.12 | 8.12 | -0.25 | 0.00 | 0.93 | 0.99 | 1.07 | 1.42 | -0.17 | 0.07 | 0.03 | 2.998 | 0.194 | 5.90 | 25.0 |
| 3.1 | 9.11 | 10.60 | 8.44 | -0.29 | 0.26 | 0.87 | 1.55 | 1.83 | 1.80 | -0.06 | 0.14 | 0.42 | 3.076 | 0.281 | 8.82 | 26.2 |
| 3.2 | 9.44 | 11.16 | 8.55 | -0.60 | 0.17 | 0.64 | 2.35 | 2.86 | 2.36 | -0.17 | 0.28 | 0.63 | 3.143 | 0.402 | 13.02 | 27.3 |
| 3.3 | 9.27 | 11.13 | 8.40 | -0.62 | 0.03 | 0.39 | 3.23 | 4.85 | 2.80 | -0.70 | 0.23 | 0.73 | 3.152 | 0.576 | 19.25 | 28.1 |
| 3.4 | 8.90 | 9.15 | 8.26 | -0.12 | 0.05 | 0.05 | 3.82 | 6.15 | 3.15 | -1.09 | 0.00 | 0.64 | 3.047 | 0.717 | 24.72 | 27.9 |
| 3.5 | 8.61 | 7.65 | 8.10 | 0.47 | 0.34 | -0.01 | 4.20 | 5.16 | 3.34 | -0.85 | 0.04 | 0.28 | 2.939 | 0.721 | 25.56 | 26.9 |
| 3.6 | 8.27 | 8.13 | 8.12 | 0.63 | 0.29 | 0.25 | 4.65 | 4.31 | 3.55 | -0.54 | 0.29 | 0.20 | 2.945 | 0.708 | 25.83 | 26.7 |
| 3.7 | 7.86 | 8.64 | 8.13 | 0.77 | 0.16 | 0.33 | 4.97 | 4.72 | 3.89 | -0.15 | 0.28 | 0.32 | 2.965 | 0.764 | 28.64 | 27.3 |
| 3.8 | 7.47 | 8.81 | 8.09 | 0.56 | 0.12 | 0.28 | 5.20 | 5.36 | 4.18 | 0.22 | 0.29 | 0.45 | 2.968 | 0.828 | 31.88 | 27.7 |
| 3.9 | 7.12 | 8.50 | 8.20 | 0.27 | 0.06 | 0.25 | 5.42 | 6.26 | 4.71 | 0.37 | 0.23 | 0.44 | 2.965 | 0.922 | 36.44 | 28.4 |
| 4.0 | 6.63 | 7.86 | 7.86 | -0.05 | 0.14 | 0.22 | 5.62 | 6.69 | 5.40 | 0.33 | 0.19 | 0.58 | 2.911 | 1.014 | 41.10 | 28.6 |
| 4.1 | 6.21 | 7.49 | 7.34 | -0.24 | 0.20 | 0.12 | 5.58 | 7.02 | 5.77 | 0.15 | 0.34 | 0.61 | 2.857 | 1.072 | 44.55 | 28.6 |
| 4.2 | 5.91 | 6.88 | 6.94 | -0.30 | 0.02 | -0.05 | 5.59 | 7.66 | 5.93 | -0.13 | 0.55 | 0.77 | 2.806 | 1.139 | 48.50 | 28.8 |
| 4.3 | 5.61 | 5.75 | 6.61 | -0.08 | -0.35 | -0.36 | 5.63 | 7.87 | 6.21 | -0.34 | 0.45 | 0.66 | 2.728 | 1.205 | 52.50 | 29.0 |
| 4.4 | 5.19 | 4.90 | 6.10 | 0.06 | -0.45 | -0.46 | 5.72 | 7.47 | 6.37 | -0.29 | 0.18 | 0.51 | 2.632 | 1.238 | 55.23 | 28.6 |
| 4.5 | 4.62 | 4.44 | 5.76 | 0.19 | -0.49 | -0.66 | 5.53 | 7.14 | 6.35 | -0.28 | -0.01 | 0.41 | 2.547 | 1.245 | 56.78 | 28.1 |
| 4.6 | 4.31 | 3.89 | 5.57 | 0.26 | -0.50 | -0.91 | 5.02 | 6.70 | 6.43 | -0.09 | -0.25 | 0.03 | 2.468 | 1.226 | 57.15 | 27.2 |
| 4.7 | 4.36 | 3.87 | 5.30 | 0.15 | -0.40 | -0.74 | 4.60 | 6.06 | 6.73 | -0.04 | -0.58 | -0.54 | 2.434 | 1.191 | 56.73 | 26.2 |
| 4.8 | 4.56 | 4.01 | 4.80 | 0.13 | -0.06 | -0.28 | 4.36 | 6.00 | 6.95 | -0.09 | -0.79 | -0.74 | 2.424 | 1.190 | 57.89 | 26.0 |
| 4.9 | 4.76 | 3.83 | 4.13 | 0.20 | 0.31 | 0.06 | 4.39 | 5.96 | 7.03 | -0.12 | -0.82 | -0.73 | 2.390 | 1.212 | 60.18 | 26.3 |
| 5.0 | 4.77 | 3.66 | 3.61 | 0.32 | 0.64 | 0.32 | 4.42 | 5.86 | 6.53 | -0.08 | -0.61 | -0.52 | 2.335 | 1.200 | 60.81 | 26.0 |
| 5.1 | 4.85 | 3.54 | 4.06 | 0.43 | 0.69 | 0.19 | 4.34 | 5.56 | 6.45 | 0.13 | -0.33 | -0.46 | 2.345 | 1.162 | 60.05 | 25.5 |
| 5.2 | 5.10 | 3.70 | 3.42 | 0.28 | 0.69 | 0.55 | 4.46 | 5.61 | 7.69 | 0.44 | -0.28 | -0.80 | 2.373 | 1.248 | 65.75 | 26.9 |
| 5.3 | 5.07 | 3.23 | 1.55 | -0.02 | 0.78 | 1.07 | 4.71 | 5.72 | 7.12 | 0.50 | -0.15 | -0.29 | 2.235 | 1.309 | 70.31 | 27.9 |
| 5.4 | 5.10 | 3.00 | 1.23 | -0.26 | 0.80 | 0.84 | 4.75 | 5.12 | 5.73 | 0.47 | -0.09 | 0.16 | 2.141 | 1.215 | 66.50 | 26.1 |
| 5.5 | 5.21 | 3.33 | 1.51 | -0.51 | 0.94 | 0.69 | 5.02 | 4.80 | 4.99 | 0.29 | 0.04 | 0.19 | 2.158 | 1.144 | 63.75 | 25.0 |
| 5.6 | 5.16 | 3.62 | 1.85 | -0.59 | 0.96 | 0.68 | 5.32 | 4.82 | 4.61 | 0.03 | 0.31 | 0.27 | 2.191 | 1.122 | 63.69 | 24.4 |
| 5.7 | 5.04 | 3.77 | 2.05 | -0.55 | 0.81 | 0.60 | 5.66 | 5.04 | 4.54 | -0.20 | 0.52 | 0.38 | 2.220 | 1.144 | 66.12 | 24.5 |
| 5.8 | 4.79 | 3.65 | 2.04 | -0.46 | 0.65 | 0.51 | 5.90 | 5.24 | 4.37 | -0.31 | 0.58 | 0.45 | 2.206 | 1.172 | 68.89 | 24.5 |
| 5.9 | 4.57 | 3.54 | 2.18 | -0.47 | 0.54 | 0.40 | 6.14 | 5.21 | 4.12 | -0.45 | 0.61 | 0.46 | 2.193 | 1.175 | 70.27 | 24.1 |
| 6.0 | 4.25 | 3.66 | 2.50 | -0.34 | 0.46 | 0.35 | 6.39 | 5.27 | 4.03 | -0.70 | 0.61 | 0.45 | 2.208 | 1.185 | 72.04 | 24.1 |
| 6.1 | 3.75 | 3.52 | 2.62 | -0.06 | 0.42 | 0.30 | 6.48 | 5.56 | 4.24 | -0.75 | 0.62 | 0.46 | 2.196 | 1.235 | 76.35 | 24.8 |
| 6.2 | 3.52 | 3.28 | 2.52 | 0.04 | 0.37 | 0.26 | 6.34 | 5.52 | 4.25 | -0.71 | 0.70 | 0.42 | 2.158 | 1.244 | 78.19 | 24.7 |
| 6.3 | 3.31 | 3.25 | 2.56 | 0.17 | 0.24 | 0.29 | 6.53 | 5.55 | 4.17 | -0.79 | 0.72 | 0.44 | 2.151 | 1.259 | 80.41 | 24.9 |
| 6.4 | 2.76 | 3.15 | 2.63 | 0.45 | 0.13 | 0.21 | 6.51 | 5.57 | 4.14 | -0.80 | 0.70 | 0.46 | 2.116 | 1.278 | 82.91 | 25.1 |
| 6.5 | 2.46 | 3.12 | 2.75 | 0.67 | 0.04 | 0.24 | 6.21 | 5.64 | 4.11 | -0.58 | 0.62 | 0.42 | 2.095 | 1.270 | 83.67 | 25.0 |
| 6.6 | 2.33 | 3.09 | 2.95 | 0.70 | 0.05 | 0.28 | 5.99 | 5.74 | 4.21 | -0.36 | 0.58 | 0.52 | 2.097 | 1.267 | 84.78 | 25.1 |
| 6.7 | 2.28 | 2.94 | 3.06 | 0.68 | -0.02 | 0.17 | 5.86 | 6.00 | 4.48 | -0.22 | 0.59 | 0.64 | 2.106 | 1.294 | 87.85 | 25.6 |
| 6.8 | 2.18 | 2.65 | 3.00 | 0.66 | -0.09 | 0.02 | 5.82 | 6.08 | 4.76 | -0.10 | 0.54 | 0.63 | 2.092 | 1.328 | 91.49 | 26.2 |
| 6.9 | 2.04 | 2.45 | 2.86 | 0.54 | -0.15 | -0.11 | 5.74 | 6.10 | 4.99 | -0.02 | 0.50 | 0.59 | 2.071 | 1.355 | 94.74 | 26.5 |
| 7.0 | 1.95 | 2.28 | 2.66 | 0.51 | -0.24 | -0.21 | 5.66 | 6.16 | 5.14 | -0.12 | 0.40 | 0.45 | 2.049 | 1.380 | 97.89 | 26.9 |
| 7.1 | 1.79 | 1.99 | 2.54 | 0.65 | -0.27 | -0.24 | 5.54 | 6.22 | 5.21 | -0.12 | 0.20 | 0.32 | 2.018 | 1.401 | 100.84 | 27.3 |
| 7.2 | 1.85 | 1.74 | 2.45 | 0.79 | -0.07 | -0.19 | 5.37 | 6.16 | 5.47 | 0.01 | -0.02 | 0.12 | 2.003 | 1.414 | 103.19 | 27.5 |
| 7.3 | 1.92 | 1.50 | 2.05 | 0.79 | 0.17 | -0.02 | 5.40 | 6.09 | 5.69 | 0.28 | 0.07 | 0.05 | 1.979 | 1.447 | 107.07 | 28.0 |
| 7.4 | 1.96 | 1.32 | 1.74 | 0.63 | 0.26 | 0.10 | 5.47 | 5.86 | 5.65 | 0.41 | 0.18 | 0.06 | 1.946 | 1.455 | 109.09 | 28.1 |
| 7.5 | 1.93 | 1.45 | 1.50 | 0.51 | 0.25 | 0.21 | 5.76 | 5.81 | 5.75 | 0.47 | 0.36 | 0.10 | 1.953 | 1.478 | 112.35 | 28.5 |
| 7.6 | 1.54 | 1.38 | 1.06 | 0.36 | 0.12 | 0.33 | 5.94 | 6.05 | 5.78 | 0.45 | 0.32 | 0.17 | 1.923 | 1.540 | 118.60 | 29.6 |
| 7.7 | 1.29 | 1.06 | 0.71 | 0.39 | 0.22 | 0.41 | 5.82 | 6.32 | 5.57 | 0.36 | 0.26 | 0.36 | 1.873 | 1.576 | 123.01 | 30.4 |
| 7.8 | 1.13 | 0.49 | 0.48 | 0.46 | 0.34 | 0.32 | 5.87 | 6.33 | 5.49 | 0.51 | 0.37 | 0.55 | 1.821 | 1.618 | 127.94 | 31.3 |
| 7.9 | 0.87 | 0.05 | 0.07 | 0.27 | 0.32 | 0.16 | 5.84 | 6.03 | 5.31 | 0.64 | 0.56 | 0.62 | 1.741 | 1.644 | 131.65 | 32.0 |
| 8.0 | 0.64 | -0.17 | -0.20 | 0.13 | 0.20 | 0.06 | 5.79 | 5.76 | 4.90 | 0.59 | 0.65 | 0.60 | 1.669 | 1.642 | 133.14 | 32.1 |
| 8.1 | 0.42 | -0.47 | -0.24 | 0.06 | 0.13 | -0.03 | 5.80 | 5.47 | 4.55 | 0.54 | 0.71 | 0.60 | 1.609 | 1.639 | 134.56 | 32.2 |
| 8.2 | -0.05 | -0.55 | -0.26 | 0.02 | -0.03 | -0.10 | 5.69 | 5.00 | 4.30 | 0.49 | 0.74 | 0.51 | 1.536 | 1.627 | 135.19 | 32.2 |
| 8.3 | -0.26 | -0.46 | -0.23 | 0.00 | -0.11 | -0.04 | 5.27 | 4.72 | 4.05 | 0.48 | 0.68 | 0.45 | 1.479 | 1.583 | 133.18 | 31.4 |
| 8.4 | -0.26 | -0.32 | -0.14 | -0.05 | -0.16 | -0.03 | 5.07 | 4.56 | 3.89 | 0.49 | 0.66 | 0.50 | 1.462 | 1.541 | 131.21 | 30.4 |
| 8.5 | -0.42 | -0.28 | -0.10 | -0.12 | -0.19 | -0.01 | 4.99 | 4.60 | 3.84 | 0.46 | 0.64 | 0.55 | 1.452 | 1.542 | 132.82 | 30.4 |
| 8.6 | -0.62 | -0.41 | -0.18 | -0.16 | -0.26 | -0.11 | 4.67 | 4.62 | 3.79 | 0.41 | 0.66 | 0.69 | 1.409 | 1.546 | 134.75 | 30.8 |
| 8.7 | -0.52 | -0.61 | -0.26 | -0.15 | -0.36 | -0.31 | 4.42 | 4.41 | 3.55 | 0.37 | 0.64 | 0.65 | 1.358 | 1.519 | 133.98 | 30.4 |
| 8.8 | -0.54 | -0.51 | -0.08 | -0.14 | -0.47 | -0.37 | 4.36 | 4.24 | 3.32 | 0.38 | 0.57 | 0.53 | 1.344 | 1.477 | 131.77 | 29.3 |
| 8.9 | -0.62 | -0.59 | 0.16 | -0.24 | -0.53 | -0.43 | 4.21 | 4.32 | 3.42 | 0.44 | 0.43 | 0.52 | 1.350 | 1.474 | 132.99 | 29.3 |
| 9.0 | -0.60 | -0.81 | 0.07 | -0.38 | -0.51 | -0.54 | 4.08 | 4.19 | 3.63 | 0.34 | 0.33 | 0.38 | 1.332 | 1.490 | 135.93 | 30.1 |
| 9.1 | -0.67 | -0.94 | -0.12 | -0.37 | -0.51 | -0.50 | 4.05 | 4.00 | 3.61 | 0.20 | 0.28 | 0.21 | 1.294 | 1.501 | 138.47 | 31.0 |
| 9.2 | -0.79 | -1.03 | -0.21 | -0.33 | -0.51 | -0.42 | 3.89 | 3.77 | 3.57 | 0.15 | 0.16 | 0.14 | 1.250 | 1.497 | 139.59 | 31.5 |
| 9.3 | -0.83 | -1.04 | -0.38 | -0.30 | -0.43 | -0.37 | 3.73 | 3.54 | 3.57 | 0.10 | 0.09 | 0.09 | 1.213 | 1.491 | 140.51 | 31.9 |
| 9.4 | -0.86 | -1.01 | -0.64 | -0.31 | -0.36 | -0.26 | 3.62 | 3.38 | 3.48 | 0.10 | 0.03 | 0.06 | 1.173 | 1.487 | 141.69 | 32.4 |
| 9.5 | -0.95 | -1.02 | -0.87 | -0.31 | -0.26 | -0.20 | 3.49 | 3.22 | 3.18 | 0.01 | 0.05 | 0.12 | 1.114 | 1.479 | 142.37 | 33.1 |
| 9.6 | -1.00 | -0.94 | -0.86 | -0.26 | -0.23 | -0.22 | 3.29 | 3.05 | 2.81 | -0.02 | 0.09 | 0.17 | 1.063 | 1.435 | 139.64 | 32.6 |
| 9.7 | -1.00 | -0.91 | -0.71 | -0.24 | -0.23 | -0.25 | 3.09 | 3.01 | 2.60 | -0.06 | 0.11 | 0.16 | 1.038 | 1.397 | 137.35 | 31.9 |
| 9.8 | -0.94 | -0.97 | -0.60 | -0.17 | -0.21 | -0.26 | 2.92 | 2.90 | 2.54 | -0.10 | 0.10 | 0.14 | 1.017 | 1.369 | 135.93 | 31.4 |
| 9.9 | -0.88 | -0.98 | -0.59 | -0.08 | -0.20 | -0.26 | 2.78 | 2.70 | 2.51 | -0.06 | 0.10 | 0.09 | 0.992 | 1.342 | 134.62 | 31.1 |
| 10.0 | -0.76 | -0.86 | -0.69 | -0.12 | -0.17 | -0.19 | 2.72 | 2.53 | 2.45 | 0.00 | 0.12 | 0.05 | 0.977 | 1.313 | 133.12 | 30.6 |
| 10.1 | -0.83 | -0.77 | -0.78 | -0.11 | -0.17 | -0.13 | 2.76 | 2.52 | 2.20 | -0.06 | 0.17 | 0.08 | 0.954 | 1.305 | 133.62 | 30.9 |
| 10.2 | -0.93 | -0.80 | -0.66 | -0.06 | -0.22 | -0.11 | 2.57 | 2.45 | 1.93 | -0.02 | 0.18 | 0.13 | 0.910 | 1.274 | 131.72 | 30.8 |
| 10.3 | -0.90 | -0.77 | -0.49 | -0.07 | -0.23 | -0.11 | 2.38 | 2.31 | 1.80 | 0.02 | 0.14 | 0.19 | 0.883 | 1.224 | 127.80 | 29.7 |
| 10.4 | -0.80 | -0.66 | -0.31 | -0.10 | -0.23 | -0.16 | 2.21 | 2.23 | 1.75 | 0.04 | 0.16 | 0.25 | 0.881 | 1.170 | 123.33 | 27.8 |
| 10.5 | -0.71 | -0.61 | -0.20 | -0.14 | -0.26 | -0.25 | 2.15 | 2.24 | 1.80 | 0.01 | 0.13 | 0.25 | 0.899 | 1.147 | 122.05 | 26.6 |
| 10.6 | -0.64 | -0.64 | -0.23 | -0.15 | -0.25 | -0.27 | 2.07 | 2.20 | 1.80 | -0.03 | 0.11 | 0.17 | 0.890 | 1.138 | 122.25 | 26.6 |
| 10.7 | -0.55 | -0.65 | -0.20 | -0.13 | -0.25 | -0.28 | 2.04 | 2.13 | 1.70 | -0.08 | 0.09 | 0.18 | 0.879 | 1.113 | 120.74 | 26.1 |
| 10.8 | -0.55 | -0.64 | -0.11 | -0.06 | -0.24 | -0.33 | 2.05 | 2.02 | 1.67 | -0.10 | 0.08 | 0.12 | 0.873 | 1.095 | 119.82 | 25.7 |
| 10.9 | -0.57 | -0.58 | -0.08 | -0.04 | -0.24 | -0.28 | 1.97 | 1.95 | 1.69 | -0.06 | 0.07 | 0.05 | 0.867 | 1.078 | 119.06 | 25.4 |
| 11.0 | -0.54 | -0.58 | -0.10 | -0.02 | -0.23 | -0.24 | 1.88 | 1.92 | 1.66 | -0.07 | 0.05 | 0.07 | 0.853 | 1.065 | 118.78 | 25.3 |
| 11.1 | -0.51 | -0.58 | -0.10 | 0.02 | -0.20 | -0.25 | 1.83 | 1.83 | 1.58 | -0.04 | 0.05 | 0.09 | 0.835 | 1.046 | 117.71 | 25.1 |
| 11.2 | -0.51 | -0.55 | -0.07 | 0.00 | -0.21 | -0.28 | 1.74 | 1.74 | 1.49 | 0.00 | 0.07 | 0.09 | 0.814 | 1.019 | 115.63 | 24.7 |
| 11.3 | -0.45 | -0.53 | 0.03 | -0.02 | -0.22 | -0.30 | 1.65 | 1.68 | 1.40 | 0.00 | 0.06 | 0.04 | 0.803 | 0.980 | 112.29 | 23.8 |
| 11.4 | -0.41 | -0.50 | 0.15 | -0.02 | -0.24 | -0.29 | 1.59 | 1.55 | 1.43 | -0.03 | 0.05 | -0.01 | 0.803 | 0.949 | 109.62 | 23.2 |
| 11.5 | -0.33 | -0.38 | 0.16 | 0.01 | -0.22 | -0.26 | 1.50 | 1.48 | 1.46 | -0.03 | 0.00 | -0.04 | 0.809 | 0.915 | 106.60 | 22.0 |
| 11.6 | -0.25 | -0.34 | 0.16 | 0.05 | -0.18 | -0.24 | 1.51 | 1.49 | 1.45 | 0.00 | 0.02 | -0.05 | 0.821 | 0.904 | 106.32 | 21.2 |
| 11.7 | -0.28 | -0.30 | 0.17 | 0.04 | -0.19 | -0.21 | 1.48 | 1.41 | 1.42 | 0.04 | 0.04 | -0.06 | 0.808 | 0.890 | 105.51 | 21.0 |
| 11.8 | -0.22 | -0.23 | 0.19 | 0.02 | -0.19 | -0.19 | 1.36 | 1.38 | 1.38 | 0.07 | 0.01 | -0.08 | 0.804 | 0.855 | 102.29 | 20.0 |
| 11.9 | -0.11 | -0.20 | 0.23 | -0.01 | -0.15 | -0.13 | 1.35 | 1.39 | 1.36 | 0.07 | 0.00 | -0.09 | 0.819 | 0.834 | 100.55 | 18.6 |
| 12.0 | -0.09 | -0.19 | 0.25 | 0.00 | -0.14 | -0.10 | 1.37 | 1.34 | 1.35 | 0.07 | 0.05 | -0.03 | 0.820 | 0.825 | 100.30 | 18.2 |
| 12.1 | -0.07 | -0.16 | 0.27 | -0.03 | -0.17 | -0.11 | 1.32 | 1.31 | 1.31 | 0.12 | 0.06 | -0.01 | 0.817 | 0.807 | 98.93 | 17.7 |
| 12.2 | -0.03 | -0.17 | 0.31 | -0.09 | -0.18 | -0.11 | 1.28 | 1.24 | 1.32 | 0.08 | 0.05 | 0.00 | 0.811 | 0.789 | 97.55 | 17.4 |
| 12.3 | 0.03 | -0.09 | 0.30 | -0.08 | -0.19 | -0.11 | 1.22 | 1.14 | 1.30 | 0.05 | 0.05 | 0.03 | 0.807 | 0.757 | 94.41 | 16.4 |
| 12.4 | 0.13 | 0.00 | 0.33 | -0.07 | -0.20 | -0.15 | 1.19 | 1.10 | 1.25 | 0.05 | 0.03 | 0.03 | 0.819 | 0.721 | 90.58 | 14.9 |
| 12.5 | 0.23 | 0.11 | 0.36 | -0.07 | -0.19 | -0.15 | 1.25 | 1.10 | 1.24 | 0.07 | 0.02 | 0.00 | 0.852 | 0.704 | 89.15 | 13.6 |
| 13.0 | 0.24 | 0.31 | 0.54 | -0.06 | -0.18 | -0.12 | 1.28 | 1.13 | 1.23 | 0.01 | -0.04 | -0.03 | 0.902 | 0.672 | 88.53 | 11.8 |
| 13.5 | 0.29 | 0.44 | 0.61 | -0.08 | -0.16 | -0.14 | 1.09 | 1.12 | 1.25 | 0.00 | -0.08 | -0.03 | 0.916 | 0.628 | 85.91 | 10.5 |
| 14.0 | 0.45 | 0.52 | 0.60 | -0.09 | -0.08 | -0.05 | 1.09 | 1.17 | 1.19 | -0.03 | -0.10 | -0.06 | 0.945 | 0.608 | 86.31 | 9.2 |
| 14.5 | 0.50 | 0.57 | 0.63 | -0.10 | -0.10 | -0.06 | 1.09 | 1.14 | 1.16 | -0.02 | -0.03 | -0.02 | 0.956 | 0.591 | 86.80 | 8.6 |
| 15.0 | 0.66 | 0.59 | 0.68 | -0.06 | -0.06 | -0.05 | 1.09 | 1.22 | 1.15 | -0.06 | -0.06 | 0.01 | 0.991 | 0.583 | 88.58 | 7.9 |
| 15.5 | 0.65 | 0.56 | 0.70 | -0.03 | -0.04 | -0.07 | 1.15 | 1.18 | 1.11 | -0.07 | -0.02 | 0.02 | 0.987 | 0.582 | 91.39 | 8.0 |
| 16.0 | 0.63 | 0.58 | 0.70 | -0.03 | -0.05 | -0.10 | 1.05 | 1.13 | 1.02 | -0.11 | -0.03 | -0.01 | 0.970 | 0.551 | 89.33 | 7.4 |
| 16.5 | 0.67 | 0.59 | 0.82 | 0.06 | -0.01 | -0.07 | 1.06 | 1.11 | 1.09 | -0.07 | -0.02 | 0.01 | 0.994 | 0.546 | 91.29 | 7.1 |
| 17.0 | 0.72 | 0.61 | 0.79 | 0.03 | -0.04 | -0.08 | 1.12 | 1.09 | 1.11 | -0.02 | 0.04 | 0.03 | 1.006 | 0.550 | 94.79 | 7.1 |
| 17.5 | 0.73 | 0.59 | 0.86 | 0.07 | -0.06 | -0.09 | 1.16 | 1.05 | 1.08 | 0.01 | 0.02 | -0.03 | 1.010 | 0.543 | 96.37 | 7.0 |
| 18.0 | 0.72 | 0.68 | 0.87 | 0.02 | -0.07 | -0.06 | 1.08 | 0.99 | 1.07 | 0.02 | 0.01 | -0.02 | 1.013 | 0.517 | 94.32 | 6.3 |
| 18.5 | 0.70 | 0.69 | 0.85 | -0.01 | -0.08 | -0.08 | 1.13 | 1.00 | 1.15 | 0.02 | 0.02 | -0.03 | 1.017 | 0.538 | 100.94 | 6.7 |
| 19.0 | 0.68 | 0.71 | 0.84 | -0.04 | -0.05 | -0.05 | 1.14 | 0.98 | 1.13 | 0.00 | -0.04 | -0.05 | 1.014 | 0.535 | 102.99 | 6.6 |
| 19.5 | 0.65 | 0.75 | 0.85 | -0.04 | -0.09 | -0.02 | 1.10 | 1.06 | 1.20 | -0.03 | -0.03 | -0.06 | 1.023 | 0.548 | 108.22 | 6.9 |
| 20.0 | 0.68 | 0.80 | 0.81 | -0.02 | -0.07 | -0.02 | 1.08 | 1.10 | 1.21 | -0.04 | -0.06 | -0.03 | 1.032 | 0.549 | 111.24 | 6.9 |
| 20.5 | 0.73 | 0.81 | 0.86 | 0.02 | -0.06 | -0.02 | 1.10 | 1.14 | 1.24 | -0.03 | -0.05 | -0.04 | 1.052 | 0.552 | 114.60 | 6.8 |
| 21.0 | 0.81 | 0.75 | 0.94 | 0.05 | -0.07 | -0.07 | 1.20 | 1.28 | 1.37 | 0.01 | -0.04 | -0.03 | 1.087 | 0.590 | 125.63 | 7.6 |
| 21.5 | 0.77 | 0.71 | 0.85 | 0.00 | -0.09 | -0.05 | 1.29 | 1.36 | 1.67 | 0.03 | -0.14 | -0.13 | 1.097 | 0.656 | 142.89 | 9.1 |
| 22.0 | 0.61 | 0.51 | 0.43 | -0.04 | 0.04 | 0.08 | 1.57 | 1.58 | 1.87 | 0.01 | -0.16 | -0.14 | 1.066 | 0.785 | 175.05 | 12.7 |
| 22.5 | 0.28 | 0.33 | 0.10 | -0.04 | 0.01 | 0.10 | 1.41 | 1.32 | 1.33 | -0.04 | -0.05 | 0.04 | 0.899 | 0.754 | 172.01 | 14.0 |
| 23.0 | 0.15 | 0.24 | 0.28 | 0.09 | 0.07 | 0.07 | 1.47 | 1.41 | 1.35 | -0.12 | -0.10 | 0.11 | 0.909 | 0.776 | 180.80 | 14.4 |
| 23.5 | 0.05 | 0.20 | 0.00 | 0.03 | 0.09 | -0.05 | 1.12 | 1.31 | 1.20 | 0.03 | -0.03 | 0.05 | 0.806 | 0.751 | 178.95 | 15.9 |
| 24.0 | 0.09 | -0.16 | 0.01 | -0.02 | 0.06 | -0.12 | 1.24 | 1.42 | 1.26 | -0.02 | -0.02 | -0.07 | 0.803 | 0.814 | 198.06 | 18.0 |

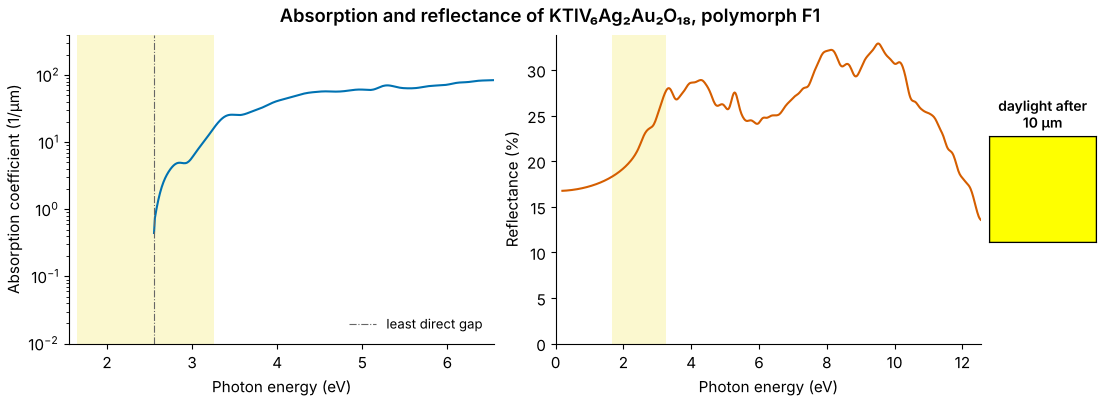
Ordering F1-3 (P1). The absorption coefficient of the mean permittivity (left), and the reflectance face on as a mean over polarisations, smoothed by 0.05 eV (middle), moved up by 0.89 eV to HSE06's gap. Yellow marks the visible range. The square is the colour of daylight after 10 µm of the crystal, with no loss to reflection.

Daylight that has passed 10 µm of the crystal has the CIELAB coordinates L* 98, a* -26, b* 108, which is yellow. With no shift it has L* 0, a* 0, b* 0, which is black. Daylight and the eye are the CIE's standards, D65 and the observer of 1931.

These are the most prominent peaks of the mean ε₂ between bands below 13 eV, after smoothing by 0.1 eV. The shares are those of the transitions within 0.25 eV of each, by the shells on which they start and end.

| Energy (eV) | ε₂ | Largest shares |
| --- | --- | --- |
| 4.34 | 6.48 | O p → V d 28%, Ag d → V d 25% and Au d → V d 15% |
| 7.68 | 5.89 | O p → V d 35%, O p → O p 12% and Ag d → V d 9% |

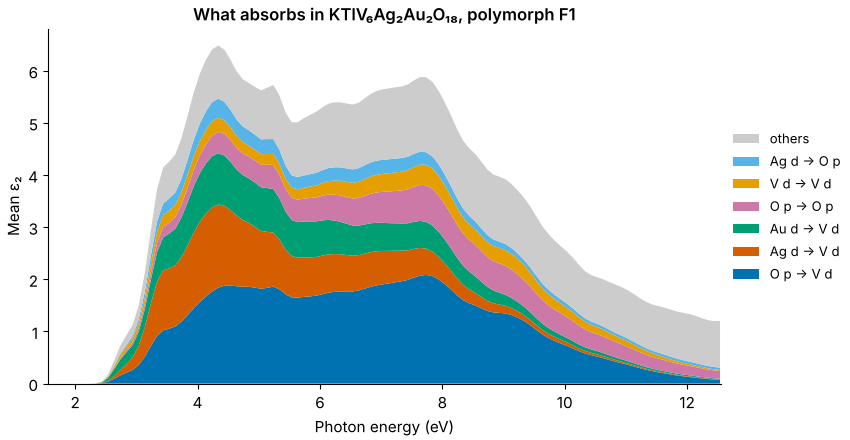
Ordering F1-3 (P1). The mean ε₂, moved up by 0.89 eV to HSE06's gap, smoothed by 0.1 eV and split by the shells on which its transitions start and end. The shares are those at the coarser mesh's points, by the states' weights in the atoms' spheres.

#### Energy loss and films

A fast electron loses energy in proportion to −Im(1/ε), which peaks at a plasmon, where ε₁ passes through zero. A peak at which ε₁ stays far from zero comes from transitions between bands, and the main plasmon can lie above the range shown. Local fields, which are left out, move such peaks, and transitions above 30 eV count here only by their static part.

A free-standing film of thickness d passes the share |(1 − r²) e^(iδ) / (1 − r² e^(2iδ))|² of the light, with r = (√ε − 1)/(√ε + 1) and δ = 2π √ε d/λ. The table gives it in %, for the mean permittivity.

| Wavelength (nm) | 50 nm | 200 nm | 1000 nm |
| --- | --- | --- | --- |
| 193 | 1.2 | 0.0 | 0.0 |
| 248 | 3.4 | 0.0 | 0.0 |
| 355 | 17.7 | 0.3 | 0.0 |
| 405 | 38.4 | 13.5 | 0.0 |
| 486 | 41.1 | 47.1 | 30.7 |
| 589 | 46.1 | 63.5 | 69.1 |
| 656 | 49.7 | 47.1 | 61.8 |
| 1064 | 69.2 | 93.4 | 50.9 |
| 1550 | 82.1 | 53.9 | 90.2 |
| 2500 | 92.1 | 54.0 | 93.7 |

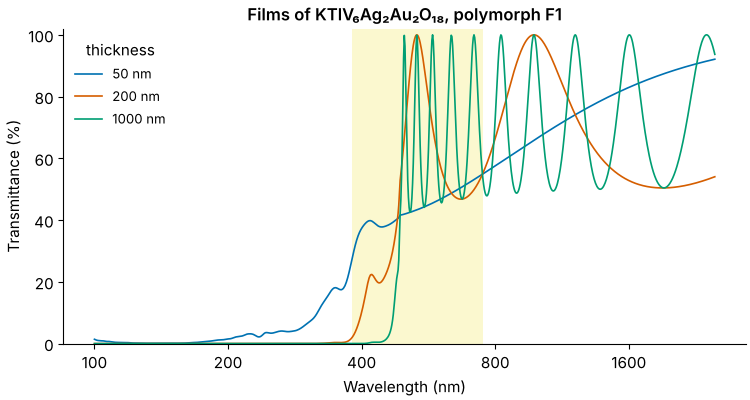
Ordering F1-3 (P1). The transmittance of free-standing films of fine grains, with their interference fringes, moved up by 0.89 eV to HSE06's gap. Yellow marks the visible range.

#### Refractive index

Under the gap the principal indices are the roots of the tensor's eigenvalues, and the birefringence is the greatest less the least. The lattice's part, which lowers the index in the infrared, is left out.

| Wavelength (nm) | Least | Middle | Greatest | Mean | Birefringence |
| --- | --- | --- | --- | --- | --- |
| 589 | 2.481 | 2.614 | 2.670 | 2.588 | 0.189 |
| 656 | 2.435 | 2.559 | 2.617 | 2.537 | 0.182 |
| 1064 | 2.342 | 2.453 | 2.508 | 2.435 | 0.166 |
| 1550 | 2.317 | 2.425 | 2.479 | 2.407 | 0.162 |
| 2500 | 2.304 | 2.411 | 2.464 | 2.393 | 0.160 |
| 5000 | 2.299 | 2.404 | 2.458 | 2.387 | 0.159 |

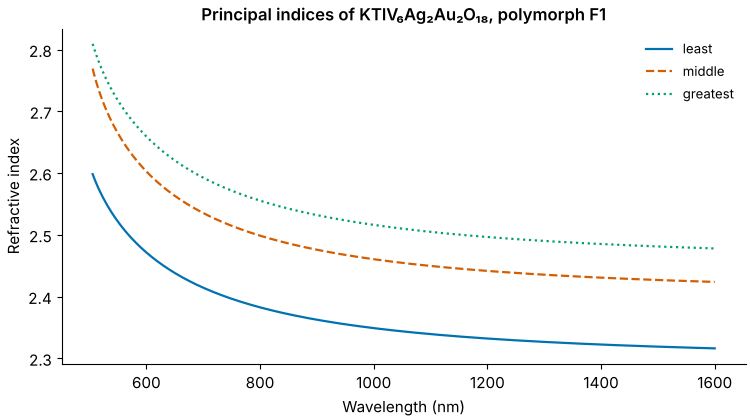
Ordering F1-3 (P1). The three principal refractive indices where the crystal doesn't absorb by direct transitions, moved up by 0.89 eV to HSE06's gap. The lattice's part is left out.

Up to 1.91 eV the mean permittivity fits Sellmeier's form n² = 3.2053 + 2.4864 λ²/(λ² − 0.09964), with λ in µm, and misses by 4.2e-04 as a root mean square. From it come the group index, n − λ dn/dλ, and the dispersion of the group velocity, λ³/(2πc²) d²n/dλ². The lattice's part, which turns the dispersion negative in the infrared, is left out.

| Wavelength (nm) | Index | Group index | Dispersion (fs²/mm) |
| --- | --- | --- | --- |
| 656 | 2.538 | 2.922 | 1809 |
| 1064 | 2.435 | 2.544 | 680 |
| 1550 | 2.408 | 2.455 | 403 |
| 2500 | 2.394 | 2.411 | 231 |

#### Excitons

The gap is indirect, so this is the exciton between the two band edges, and not the one that light makes directly. The band structure's run gave the edges' curvatures along x, y and z, as inverse masses in units of the free electron's: 0.231, 0.105, 0.199 for holes and 0.283, 0.184, 0.378 for electrons. Their means are 0.178 and 0.282, so the reduced mass is μ = 1/(0.178 + 0.282) = 2.174. With the electronic permittivity ε = 5.69, the hydrogen model binds an exciton by 13.606 eV × μ/ε² = 913 meV, at a radius of 0.529 Å × ε/μ = 1.4 Å. That radius is under 8 Å, the least at which the model is trusted here, so the number only says that the exciton is tightly bound.

#### As a solar absorber

A film of thickness d with a mirror behind it absorbs the share 1 − exp(−2αd) of each energy in the standard spectrum AM1.5G (ASTM G173, 1000 W/m²), which gives its short-circuit current J. Its dark current is taken as the emission of a perfect absorber with its gap of 2.5314 eV, without spin–orbit coupling, at 300 K: J₀ = 2πq (kT)³ (x² + 2x + 2) exp(−x)/(h³c²) = 7.98e-37 mA/cm², with q the electron's charge and x the gap over kT. So a weak edge lowers the current, and isn't allowed to raise the open-circuit voltage, V = kT ln(J/J₀ + 1)/q. The efficiency is the greatest power on the diode's curve, J × V × the fill factor, over the sunlight's. All the sunlight above the gap would give 5.8 mA/cm² and 12.0%, which is Shockley and Queisser's limit. Defects, reflection and transport are left out.

| Thickness (nm) | J (mA/cm²) | Share of the light above the gap (%) | V (V) | Fill factor | Efficiency (%) |
| --- | --- | --- | --- | --- | --- |
| 50 | 2.44 | 42 | 2.172 | 0.936 | 5.0 |
| 100 | 3.43 | 59 | 2.181 | 0.936 | 7.0 |
| 200 | 4.39 | 75 | 2.187 | 0.936 | 9.0 |
| 500 | 5.21 | 90 | 2.191 | 0.936 | 10.7 |
| 1000 | 5.47 | 94 | 2.193 | 0.936 | 11.2 |
| 2000 | 5.57 | 96 | 2.193 | 0.936 | 11.4 |
| 5000 | 5.59 | 96 | 2.193 | 0.936 | 11.5 |

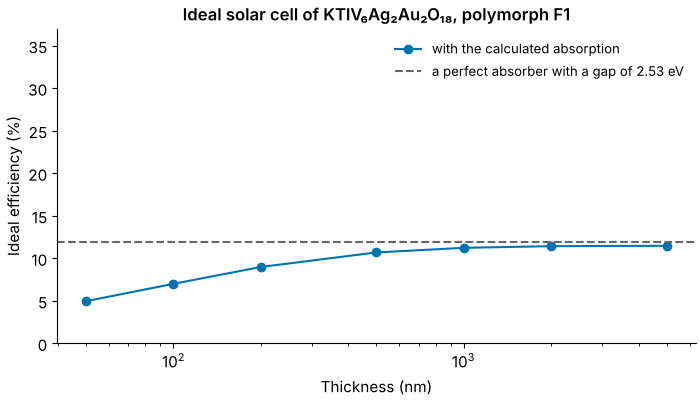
Ordering F1-3 (P1). An ideal solar cell's efficiency against the film's thickness, with two passes of the light and a perfect absorber's dark current.

#### Error bars

Each value was found again from the coarser mesh's spectrum, and with the gap raised by its own error bar. Its error bar is the root of the sum of the two changes' squares. That covers the sampling of the Brillouin zone alone. The last column has each value with r²SCAN+rVV10's own gap, and so shows how much it hangs on the functional. Neither covers excitons, local fields or the lattice's motion.

|  | Finer mesh | Coarser mesh | Gap raised by its error bar | ± | With no shift |
| --- | --- | --- | --- | --- | --- |
| Mean electronic permittivity after the shift | 5.691 | 5.718 | 5.658 | 0.043 | 6.561 |
| Least principal permittivity | 5.275 | 5.313 | 5.245 | 0.048 | 6.050 |
| Greatest principal permittivity | 6.029 | 6.052 | 5.992 | 0.044 | 6.975 |
| Mean index at 589 nm | 2.5881 | 2.5973 | 2.5734 | 0.0173 | – |
| Birefringence at 589 nm without local fields | 0.1893 | 0.1924 | 0.1873 | 0.0037 | – |
| Energy at which absorption first reaches 1 per µm (eV) | 2.581 | 2.592 | 2.622 | 0.043 | 1.724 |
| Absorption 0.5 eV above the least direct gap (1/µm) | 7.35 | 8.28 | 7.45 | 0.95 | 5.11 |
| Absorption 1 eV above the least direct gap (1/µm) | 25.38 | 25.12 | 25.70 | 0.41 | 18.70 |
| Ideal solar efficiency of a 500 nm film (%) | 10.69 | 10.63 | 9.95 | 0.75 | 26.78 |
| Ideal solar efficiency of a 2 µm film (%) | 11.43 | 11.40 | 10.64 | 0.79 | 28.86 |
| Solar limit of a perfect absorber with the same gap (%) | 11.95 | 11.95 | 11.18 | 0.78 | 30.07 |
| Reflectance at 589 nm (%) | 19.58 | 19.71 | 19.38 | 0.24 | 25.68 |

The error bar of HSE06's gaps is the 0.0424 eV between its two meshes, and covers the mesh alone.

### Ordering F1-2 (P1)

#### Set-up

The cell has 60 atoms, and these vectors in Å, which fix the axes x, y and z and all fractional coordinates: a₁ = (8.5938, 0.0286, 0.0502); a₂ = (-0.4016, 9.8379, 0.0057); a₃ = (-2.6612, -3.9017, 9.5336). The ground state is that of r²SCAN+rVV10 in VASP, at 600 eV on a 2×2×2 mesh, with 572 valence electrons.

```
       N       E                     dE             d eps       ncg     rms          rms(c)
DAV:   1    -0.911934334926E+03   -0.91193E+03   -0.13752E+01  9640   0.259E+01    0.106E+01
DAV:   2    -0.912335990046E+03   -0.40166E+00   -0.44881E+00 10136   0.290E+01    0.107E+01
DAV:   3    -0.911292715419E+03    0.10433E+01   -0.15254E+00 10088   0.198E+01    0.425E+00
DAV:   4    -0.911327025572E+03   -0.34310E-01   -0.37807E-01 10200   0.547E+00    0.154E+00
DAV:   5    -0.911309513797E+03    0.17512E-01   -0.13052E-01 10208   0.450E+00    0.778E-01
DAV:   6    -0.911306318087E+03    0.31957E-02   -0.29126E-02 10480   0.173E+00    0.414E-01
DAV:   7    -0.911306896786E+03   -0.57870E-03   -0.94320E-03 10584   0.757E-01    0.242E-01
DAV:   8    -0.911306973126E+03   -0.76340E-04   -0.32088E-03  9824   0.621E-01    0.139E-01
DAV:   9    -0.911306928727E+03    0.44399E-04   -0.89648E-04  9200   0.294E-01    0.679E-02
DAV:  10    -0.911306964522E+03   -0.35795E-04   -0.36849E-04  8456   0.143E-01    0.254E-02
DAV:  11    -0.911306967986E+03   -0.34641E-05   -0.10530E-04  5632   0.108E-01
   1 F= -.91130697E+03 E0= -.91130697E+03  d E =-.238191E-70
```

Its density was then held while many empty bands were found on other meshes. ε₂ is the sum of the squared dipoles of all the vertical transitions at each energy, broadened by Gaussians of 0.1 eV, since tetrahedra need too much memory in so large a cell. This treats electrons and holes as independent, so it has no excitons, no local fields and no transitions that need a phonon. These are the optical run's main settings.

```
ENCUT = 600
NBANDS = 516
ISMEAR = 0
SIGMA = 0.1
METAGGA = R2SCAN
LUSE_VDW = True
BPARAM = 11.95
CPARAM = 0.0093
ICHARG = 11
LOPTICS = True
OMEGAMAX = 120
NEDOS = 12001
CSHIFT = 1e-06
```

#### Convergence

On the 2×2×1 mesh VASP's real part begins with the static tensor:

```
  frequency dependent      REAL DIELECTRIC FUNCTION (independent particle, no local field effects) density-density
     E(ev)        X           Y           Z
    0.000000    6.464429    6.924336    6.354727
```

On the 3×3×2 mesh VASP's real part begins with the static tensor:

```
  frequency dependent      REAL DIELECTRIC FUNCTION (independent particle, no local field effects) density-density
     E(ev)        X           Y           Z
    0.000000    6.446607    6.892080    6.302580
```

| Mesh | Distinct points | Bands | Complete to (eV) | Least direct gap (eV) | ε₁(0) along x | Along y | Along z | Mean |
| --- | --- | --- | --- | --- | --- | --- | --- | --- |
| 2×2×1 | 4 | 520 | 22.96 | 1.613 | 6.463 | 6.922 | 6.353 | 6.579 |
| 3×3×2 | 10 | 528 | 23.44 | 1.613 | 6.445 | 6.890 | 6.301 | 6.545 |

A run is complete up to its top band's lowest level, measured from the valence top. VASP rounds the number of bands up to suit its processors, so two meshes can have unlike numbers. The finer mesh is the one used from here on. As a check, the static limit was also summed directly from the dipoles at the mesh's points, as ε = 1 + (8π e²/V) Σ w r²/ΔE, where r² is the squared dipole as a mean over x, y and z, with e² = 14.400 eV Å, V = 807.71 Å³ and w each point's weight with its spins. That gives 6.545, against 6.547 from VASP. Up to 20 eV, where both runs are complete, this sum is 6.352 on the coarser mesh and 6.307 on the finer. The table shows how this sum and the oscillator strengths build up with the transitions' energy.

| Up to (eV) | ε₁(0) so far | Electrons' worth of strength |
| --- | --- | --- |
| 2 | 1.063 | 0.13 |
| 3 | 1.886 | 3.35 |
| 4 | 2.999 | 11.27 |
| 5 | 3.780 | 20.42 |
| 6 | 4.405 | 31.48 |
| 7 | 4.964 | 45.32 |
| 8 | 5.374 | 58.67 |
| 9 | 5.628 | 69.35 |
| 10 | 5.777 | 77.14 |
| 12 | 5.940 | 88.50 |
| 14 | 6.053 | 99.66 |
| 16 | 6.148 | 112.20 |
| 18 | 6.230 | 126.08 |
| 20 | 6.307 | 142.28 |
| 22 | 6.395 | 164.93 |
| 24 | 6.462 | 185.85 |
| 26 | 6.492 | 196.57 |
| 28 | 6.503 | 201.34 |
| 30 | 6.508 | 203.42 |
| all | 6.545 | 247.23 |

A complete set of bands would give about the cell's 572 electrons, so 325 are missing, all in transitions above 23.44 eV. One electron's strength at the energy ΔE adds (4π e² ħ²/mV)/ΔE² = 1.71 eV²/ΔE² to the static permittivity. So the permittivity here is too low, by at most 325 × 1.71/23.44² = 1.01, and by less as far as those transitions lie higher.

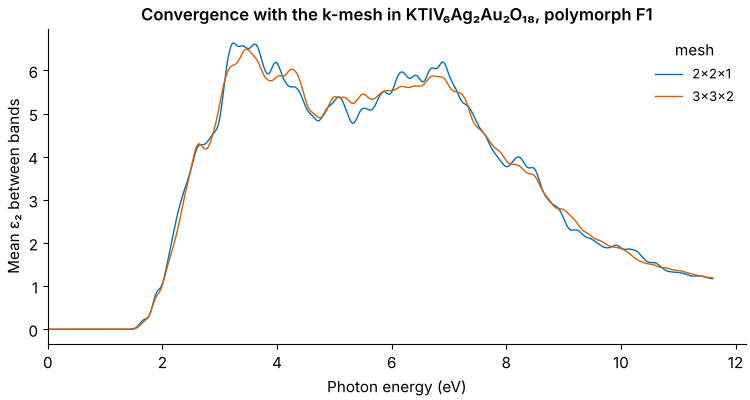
Ordering F1-2 (P1). The mean ε₂ of transitions between bands on each k-mesh, as calculated, with no shift and no further smoothing.

#### The gap

The band edges were sought on the finer mesh and in a further run at the held density, at Γ and at the band edges' own points. These are VASP's levels in eV round the gap, where the edges and the least direct gap lie.

```
 k-point     1 :       0.0000    0.0000    0.0000
  band No.  band energies     occupation
    285       3.1498      2.00000
    286       3.4319      2.00000
    287       5.0453      0.00000
    288       5.3047      0.00000
 k-point     2 :       0.0000    0.3333    0.0000
  band No.  band energies     occupation
    285       3.1705      2.00000
    286       3.4008      2.00000
    287       5.0341      0.00000
    288       5.2344      0.00000
```

So r²SCAN+rVV10 has the valence top at Γ and the conduction bottom at (0, 0.333, 0), and its gap is 5.0341 − 3.4319 = 1.602 eV. The least direct gap is 1.613 eV, at Γ.

A semilocal functional tends to make gaps too narrow, so the levels were calculated again in the hybrid HSE06. A gap needs fewer k-points than a spectrum does. It was run at 500 eV on a 2×2×1 mesh, with the band edges' own points added at no weight where the mesh lacks them. r²SCAN was run first with the same settings and no rVV10, to give the starting orbitals and a gap to compare with.

```
 k-point     1 :       0.0000    0.0000    0.0000
  band No.  band energies     occupation
    285       3.1630      2.00000
    286       3.4481      2.00000
    287       5.0633      0.00000
    288       5.3229      0.00000
 k-point     3 :       0.0000    0.5000    0.0000
  band No.  band energies     occupation
    285       3.1913      2.00000
    286       3.4062      2.00000
    287       5.0488      0.00000
    288       5.2293      0.00000
```

Its gap is 5.0488 − 3.4481 = 1.601 eV, and its least direct gap among these few points 1.615 eV. The hybrid then took these settings and cycles.

```
ENCUT = 500
NBANDS = 336
GGA = PE
LHFCALC = True
HFSCREEN = 0.20787
PRECFOCK = Fast
```

```
       N       E                     dE             d eps       ncg     rms          rms(c)
DAV:   1    -0.527834642791E+03   -0.52783E+03   -0.11209E+01  6096   0.323E+01    0.104E+01
DAV:   2    -0.527097558695E+03    0.73708E+00   -0.19187E+00  6320   0.145E+01    0.803E+00
DAV:   3    -0.527254980130E+03   -0.15742E+00   -0.86793E-01  6720   0.691E+00    0.660E+00
DAV:   4    -0.527187264038E+03    0.67716E-01   -0.18296E-01  6320   0.396E+00    0.480E+00
DAV:   5    -0.527199662913E+03   -0.12399E-01   -0.13124E-01  5664   0.182E+00    0.363E+00
DAV:   6    -0.527196994679E+03    0.26682E-02   -0.19491E-02  4720   0.149E+00    0.282E+00
DAV:   7    -0.527195918505E+03    0.10762E-02   -0.62961E-03  3392   0.814E-01    0.219E+00
DAV:   8    -0.527195751038E+03    0.16747E-03   -0.29325E-03  2800   0.499E-01
   1 F= -.52719575E+03 E0= -.52719575E+03  d E =-.135713E-63
```

These are its levels at every point that was run.

```
 k-point     1 :       0.0000    0.0000    0.0000
  band No.  band energies     occupation
    285       2.5746      2.00000
    286       2.9717      2.00000
    287       5.5074      0.00000
    288       5.7723      0.00000
 k-point     2 :       0.5000    0.0000    0.0000
  band No.  band energies     occupation
    285       2.5533      2.00000
    286       2.9502      2.00000
    287       5.5334      0.00000
    288       5.6841      0.00000
 k-point     3 :       0.0000    0.5000    0.0000
  band No.  band energies     occupation
    285       2.6226      2.00000
    286       2.9376      2.00000
    287       5.4868      0.00000
    288       5.6410      0.00000
 k-point     4 :       0.5000    0.5000    0.0000
  band No.  band energies     occupation
    285       2.6315      2.00000
    286       2.9037      2.00000
    287       5.5450      0.00000
    288       5.6613      0.00000
 k-point     5 :       0.0000    0.3333    0.0000
  band No.  band energies     occupation
    285       2.6110      2.00000
    286       2.9454      2.00000
    287       5.4914      0.00000
    288       5.6651      0.00000
```

The valence top lies at Γ and the conduction bottom at (0, 0.5, 0), so the gap is 5.4868 − 2.9717 = 2.515 eV. Among these points the least direct gap is 2.536 eV, at Γ. At the same settings the hybrid thus changes the gap by +0.914 eV. Those settings, with no rVV10, a lower cutoff and fewer points, take the gap from r²SCAN+rVV10's 1.602 to 1.601 eV, which no error bar here covers. Against the gap of the spectrum's own bands, HSE06's lies 2.5151 − 1.6022 = 0.9129 eV higher. Moving all their empty levels up by that puts their least direct gap at 1.613 + 0.913 = 2.53 eV.

For an error bar both were run again on a 1×1×1 mesh. First r²SCAN, then HSE06:

```
 k-point     1 :       0.0000    0.0000    0.0000
  band No.  band energies     occupation
    285       3.1605      2.00000
    286       3.4474      2.00000
    287       5.0588      0.00000
    288       5.3316      0.00000
 k-point     2 :       0.0000    0.3333    0.0000
  band No.  band energies     occupation
    285       3.1800      2.00000
    286       3.4168      2.00000
    287       5.0484      0.00000
    288       5.2526      0.00000
```

```
 k-point     1 :       0.0000    0.0000    0.0000
  band No.  band energies     occupation
    285       2.5581      2.00000
    286       2.9513      2.00000
    287       5.5118      0.00000
    288       5.7783      0.00000
 k-point     2 :       0.0000    0.3333    0.0000
  band No.  band energies     occupation
    285       2.5929      2.00000
    286       2.9253      2.00000
    287       5.4929      0.00000
    288       5.6661      0.00000
```

Here the gaps are 5.0484 − 3.4474 = 1.601 eV and 5.4929 − 2.9513 = 2.542 eV, so the hybrid's change is +0.941 eV. HSE06's gaps on the two meshes differ by |2.5151 − 2.5416| = 0.0265 eV.

Heavy atoms' orbitals make up part of the band edges, so r²SCAN was also run with spinors and spin–orbit coupling, self-consistently on a 2×2×2 mesh with the band edges' own points added. These are the edges without the coupling, and then with it, where each level holds one electron.

```
 k-point     1 :       0.0000    0.0000    0.0000
  band No.  band energies     occupation
    285       3.1656      2.00000
    286       3.4498      2.00000
    287       5.0648      0.00000
    288       5.3240      0.00000
 k-point     3 :       0.0000    0.5000    0.0000
  band No.  band energies     occupation
    285       3.1949      2.00000
    286       3.4076      2.00000
    287       5.0504      0.00000
    288       5.2329      0.00000
```

```
 k-point     1 :       0.0000    0.0000    0.0000
  band No.  band energies     occupation
    569       3.2303      1.00000
    570       3.2303      1.00000
    571       3.5324      1.00000
    572       3.5324      1.00000
    573       5.0638      0.00000
    574       5.0638      0.00000
    575       5.3203      0.00000
    576       5.3203      0.00000
 k-point     3 :       0.0000    0.5000    0.0000
  band No.  band energies     occupation
    569       3.2478      1.00000
    570       3.2479      1.00000
    571       3.5004      1.00000
    572       3.5004      1.00000
    573       5.0498      0.00000
    574       5.0498      0.00000
    575       5.2318      0.00000
    576       5.2318      0.00000
```

The gap goes from 5.0504 − 3.4498 = 1.601 eV to 5.0498 − 3.5324 = 1.517 eV, a change of -0.083 eV. Added to HSE06's gap, that gives 2.43 eV. The spectrum below leaves the coupling out.

#### Which transitions are allowed

A transition's oscillator strength along an axis is f = ΔE |r|² / (ħ²/2m), with r the dipole between its two states, read from VASP's file WAVEDER. It is added up over degenerate levels, for one spin. ħ²/2m is 3.810 eV Å². Here and below, physical constants are CODATA's. V1 is the highest filled band and C1 the lowest empty one. Here a transition counts as allowed if f reaches 0.05 along some axis, as forbidden if it stays under 0.001, and as weak in between. These are the lowest at the points of the further run, among those from at most the 11 highest filled bands to at most the 7 lowest empty ones, with r²SCAN+rVV10's own energies.

At Γ:

| ΔE (eV) | From | To | r² along x, y, z (Å²) | f along x | f along y | f along z | Kind |
| --- | --- | --- | --- | --- | --- | --- | --- |
| 1.613 | V1 (Au d 35%, O p 24% and Ag d 24%) | C1 (V d 78% and O p 14%) | 0.0032, 0.0197, 0.0039 | 0.0013 | 0.0083 | 0.0016 | weak |
| 1.873 | V1 (Au d 35%, O p 24% and Ag d 24%) | C2 (V d 82% and O p 13%) | 0.0717, 0.0000, 0.1011 | 0.0352 | 0.0000 | 0.0497 | weak |
| 1.896 | V2 (Ag d 39%, O p 36% and Au d 12%) | C1 (V d 78% and O p 14%) | 0.0016, 0.0016, 0.0000 | 0.0008 | 0.0008 | 0.0000 | forbidden |
| 1.902 | V1 (Au d 35%, O p 24% and Ag d 24%) | C3 (V d 79% and O p 14%) | 0.0054, 0.0190, 0.0263 | 0.0027 | 0.0095 | 0.0131 | weak |
| 1.934 | V1 (Au d 35%, O p 24% and Ag d 24%) | C4 (V d 76% and O p 17%) | 0.0134, 0.0125, 0.0024 | 0.0068 | 0.0063 | 0.0012 | weak |
| 1.985 | V1 (Au d 35%, O p 24% and Ag d 24%) | C5 (V d 76% and O p 17%) | 0.0204, 0.0002, 0.0123 | 0.0106 | 0.0001 | 0.0064 | weak |
| 2.013 | V1 (Au d 35%, O p 24% and Ag d 24%) | C6 (V d 79% and O p 14%) | 0.0654, 0.0056, 0.0017 | 0.0346 | 0.0030 | 0.0009 | weak |
| 2.016 | V3 (Ag d 36%, O p 30% and Au d 22%) | C1 (V d 78% and O p 14%) | 0.0030, 0.0119, 0.0257 | 0.0016 | 0.0063 | 0.0136 | weak |
| 2.055 | V4 (Ag d 33%, O p 29% and Au d 22%) | C1 (V d 78% and O p 14%) | 0.0126, 0.0333, 0.0002 | 0.0068 | 0.0179 | 0.0001 | weak |
| 2.098 | V1 (Au d 35%, O p 24% and Ag d 24%) | C7 (V d 75% and O p 16%) | 0.0017, 0.0019, 0.0000 | 0.0009 | 0.0010 | 0.0000 | weak |
| 2.107 | V5 (Ag d 45%, O p 30% and Au d 14%) | C1 (V d 78% and O p 14%) | 0.0077, 0.0001, 0.0073 | 0.0042 | 0.0001 | 0.0040 | weak |
| 2.155 | V2 (Ag d 39%, O p 36% and Au d 12%) | C2 (V d 82% and O p 13%) | 0.0032, 0.0140, 0.0304 | 0.0018 | 0.0080 | 0.0172 | weak |

At (0, 0.333, 0):

| ΔE (eV) | From | To | r² along x, y, z (Å²) | f along x | f along y | f along z | Kind |
| --- | --- | --- | --- | --- | --- | --- | --- |
| 1.633 | V1 (Au d 37%, O p 24% and Ag d 22%) | C1 (V d 78% and O p 14%) | 0.0048, 0.0126, 0.0070 | 0.0021 | 0.0054 | 0.0030 | weak |
| 1.834 | V1 (Au d 37%, O p 24% and Ag d 22%) | C2 (V d 79% and O p 16%) | 0.0072, 0.0054, 0.0068 | 0.0035 | 0.0026 | 0.0033 | weak |
| 1.864 | V2 (Ag d 40%, O p 35% and Au d 11%) | C1 (V d 78% and O p 14%) | 0.0010, 0.0054, 0.0003 | 0.0005 | 0.0027 | 0.0001 | weak |
| 1.898 | V1 (Au d 37%, O p 24% and Ag d 22%) | C3 (V d 80% and O p 13%) | 0.0927, 0.0035, 0.0486 | 0.0462 | 0.0017 | 0.0242 | weak |
| 1.932 | V1 (Au d 37%, O p 24% and Ag d 22%) | C4 (V d 77% and O p 16%) | 0.0016, 0.0123, 0.0780 | 0.0008 | 0.0062 | 0.0395 | weak |
| 2.009 | V3 (Ag d 35%, O p 32% and Au d 20%) | C1 (V d 78% and O p 14%) | 0.0022, 0.0178, 0.0179 | 0.0011 | 0.0094 | 0.0095 | weak |
| 2.023 | V1 (Au d 37%, O p 24% and Ag d 22%) | C5 (V d 79% and O p 14%) | 0.0085, 0.0154, 0.0505 | 0.0045 | 0.0082 | 0.0268 | weak |
| 2.031 | V4 (Ag d 37%, O p 32% and Au d 18%) | C1 (V d 78% and O p 14%) | 0.0177, 0.0324, 0.0042 | 0.0094 | 0.0173 | 0.0022 | weak |
| 2.064 | V2 (Ag d 40%, O p 35% and Au d 11%) | C2 (V d 79% and O p 16%) | 0.0051, 0.0063, 0.0022 | 0.0028 | 0.0034 | 0.0012 | weak |
| 2.084 | V5 (Ag d 36%, O p 27% and Au d 21%) | C1 (V d 78% and O p 14%) | 0.0033, 0.0436, 0.0027 | 0.0018 | 0.0239 | 0.0015 | weak |
| 2.091 | V1 (Au d 37%, O p 24% and Ag d 22%) | C6 (V d 79% and O p 13%) | 0.1064, 0.0091, 0.0012 | 0.0584 | 0.0050 | 0.0006 | allowed |
| 2.108 | V1 (Au d 37%, O p 24% and Ag d 22%) | C7 (V d 79% and O p 13%) | 0.0306, 0.0108, 0.0274 | 0.0169 | 0.0060 | 0.0151 | weak |

The lowest transition, at Γ, goes from Au d 35%, O p 24% and Ag d 24% to V d 78% and O p 14%. It is weak, with f = 0.008 along y. The lowest allowed one at the points listed lies 0.478 eV higher, at (0, 0.333, 0).

#### The spectrum

These are rows of VASP's imaginary part, every 0.1 eV and then every 0.5, on the 3×3×2 mesh, from just under the gap, before any shift.

```
  frequency dependent IMAGINARY DIELECTRIC FUNCTION (independent particle, no local field effects) density-density
     E(ev)      X         Y         Z
    1.400000    0.000076    0.000210    0.000175
    1.500000    0.004405    0.009028    0.011415
    1.600000    0.051917    0.073489    0.122840
    1.700000    0.191189    0.158952    0.261042
    1.800000    0.600354    0.199474    0.467769
    1.900000    1.080536    0.393222    0.870385
    2.000000    1.284125    0.760856    1.062865
    2.100000    1.878159    1.111833    1.549929
    2.200000    1.936794    1.877580    2.085474
    2.300000    2.037787    2.956036    2.539753
    2.400000    2.481543    4.001929    2.976983
    2.500000    3.070285    4.854760    3.250609
    2.600000    3.645668    5.631406    3.471540
    2.700000    4.071903    5.046821    3.599541
    2.800000    4.523439    4.366190    3.831854
    2.900000    4.971031    4.649270    4.246878
    3.000000    5.296220    5.497729    4.780505
    3.100000    5.305789    6.774602    5.371287
    3.200000    5.214519    7.712987    5.469792
    3.300000    5.054686    8.107049    5.323822
    3.400000    5.177153    8.403338    5.594307
    3.500000    5.257543    8.116171    6.071470
    3.600000    5.366593    7.439707    6.255243
    3.700000    5.280493    6.569811    6.457748
    3.800000    4.668302    6.095591    6.720927
    3.900000    4.323182    6.040590    6.879401
    4.000000    4.489997    5.884802    7.231153
    4.100000    4.621938    5.780473    7.260773
    4.200000    4.726396    5.767678    7.468892
    4.300000    4.883322    5.739370    7.268954
    4.400000    4.928899    5.606112    6.776005
    4.500000    4.854525    5.180884    5.868962
    4.600000    5.067378    5.021691    5.014133
    4.700000    5.166320    5.054709    4.573526
    4.800000    5.446256    4.930581    4.426896
    4.900000    5.970553    5.280967    4.301330
    5.000000    6.332954    5.610259    4.265137
    5.100000    6.323050    5.534324    4.253650
    5.200000    6.324901    5.507730    4.248633
    5.300000    6.284734    5.373369    4.103702
    5.400000    6.484104    5.493845    4.018833
    5.500000    6.489765    5.753070    4.107275
    5.600000    6.163546    5.781116    4.090590
    5.700000    5.980930    5.915536    4.129780
    5.800000    5.957699    6.088135    4.353523
    5.900000    5.928664    6.043546    4.639436
    6.000000    5.723135    5.917888    4.944181
    6.100000    5.563609    6.045896    5.169711
    6.200000    5.516135    6.137400    5.258660
    6.300000    5.474789    5.992443    5.333061
    6.400000    5.493191    5.837459    5.571423
    6.500000    5.515456    5.782008    5.600052
    6.600000    5.736568    5.847563    5.626015
    6.700000    5.828325    6.056358    5.736703
    6.800000    5.734746    6.205551    5.624480
    6.900000    5.875076    6.162113    5.456505
    7.000000    5.976310    5.865534    5.070216
    7.100000    6.063746    5.621458    4.856334
    7.200000    6.122100    5.502969    4.786651
    7.300000    5.937212    5.289952    4.622212
    7.400000    5.491395    4.890668    4.293672
    7.500000    5.353891    4.693265    4.005160
    7.600000    5.228048    4.609082    3.816424
    7.700000    4.875450    4.509597    3.739425
    7.800000    4.572620    4.355616    3.698380
    7.900000    4.299819    4.359735    3.649614
    8.000000    4.081456    4.290678    3.367624
    8.100000    3.973069    4.059337    3.448529
    8.200000    3.993655    3.846218    3.578187
    8.300000    3.915609    3.652959    3.499354
    8.400000    3.709992    3.522241    3.581795
    8.500000    3.658239    3.427016    3.569470
    8.600000    3.454927    3.232878    3.196416
    8.700000    3.235561    3.110399    2.906383
    8.800000    3.048997    3.017401    2.660517
    8.900000    2.928035    2.917451    2.565203
    9.000000    2.956695    2.754289    2.606412
    9.100000    2.902855    2.626004    2.437747
    9.200000    2.746665    2.602595    2.204486
    9.300000    2.539061    2.492619    2.011671
    9.400000    2.427803    2.455501    1.832934
    9.500000    2.288144    2.377351    1.759920
    9.600000    2.161541    2.288880    1.778373
    9.700000    2.051895    2.197497    1.787270
    9.800000    1.950682    2.067239    1.765491
    9.900000    1.949056    2.043177    1.704641
   10.000000    1.958684    1.989992    1.664072
   10.100000    1.914848    1.863909    1.638298
   10.200000    1.841454    1.713119    1.538174
   10.300000    1.720192    1.612477    1.466401
   10.400000    1.635247    1.574990    1.421744
   10.500000    1.564008    1.530433    1.453731
   10.600000    1.509275    1.473029    1.452551
   10.700000    1.491041    1.396442    1.416490
   10.800000    1.450021    1.396649    1.413748
   10.900000    1.386244    1.360239    1.401773
   11.000000    1.368578    1.333580    1.389065
   11.100000    1.349146    1.285400    1.363628
   11.200000    1.312247    1.263884    1.324986
   11.300000    1.267232    1.220703    1.294365
   11.400000    1.241515    1.188625    1.271614
   11.500000    1.229901    1.153111    1.249916
   11.600000    1.221785    1.143263    1.221919
   12.000000    1.307538    1.153195    1.220489
   12.500000    1.181997    1.119020    1.202944
   13.000000    1.099732    1.156205    1.199982
   13.500000    1.110706    1.201202    1.170934
   14.000000    1.095461    1.192814    1.160814
   14.500000    1.157173    1.247489    1.159614
   15.000000    1.078272    1.119154    1.078360
   15.500000    1.080083    1.140071    1.035484
   16.000000    1.122690    1.093883    1.091560
   16.500000    1.098876    1.021061    1.036398
   17.000000    1.105895    1.029216    1.094663
   17.500000    1.155276    1.026680    1.146199
   18.000000    1.143439    1.009903    1.137697
   18.500000    1.134125    1.059587    1.201699
   19.000000    1.099554    1.095024    1.180964
   19.500000    1.096020    1.155851    1.232325
   20.000000    1.153501    1.279177    1.307478
   20.500000    1.331042    1.368884    1.600797
   21.000000    1.506921    1.500222    1.824300
   21.500000    1.437458    1.366471    1.425094
   22.000000    1.439727    1.377918    1.293568
   22.500000    1.205909    1.356372    1.284882
   23.000000    1.204112    1.512845    1.205903
```

Every transition under 30 eV was moved up by the 0.913 eV that brings the gap to HSE06's, with its dipole kept, and ε₁ was found again. That takes the mean static permittivity from 6.55 to 5.66, with principal values from 5.24 to 6.04.

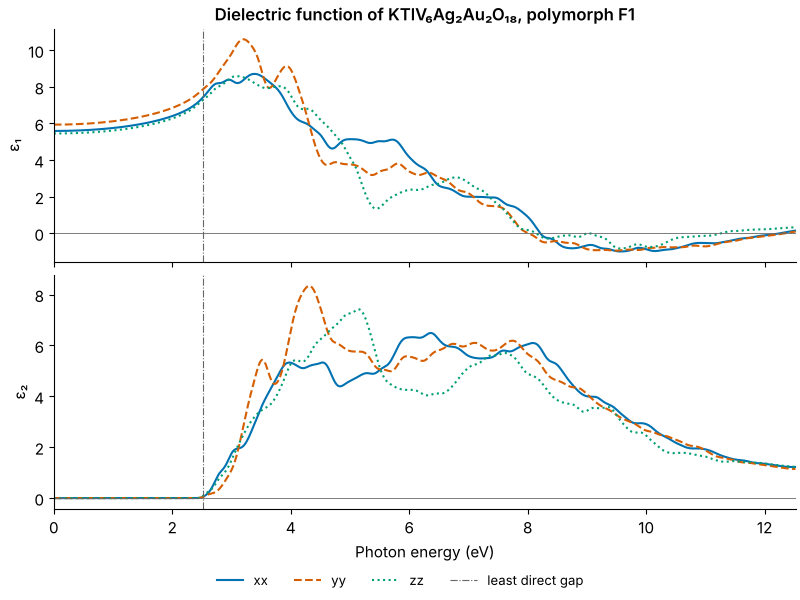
Ordering F1-2 (P1). The real (top) and imaginary (bottom) diagonal parts of the dielectric tensor from independent transitions in r²SCAN+rVV10, moved up by 0.91 eV to HSE06's gap, smoothed by 0.05 eV.

The table gives the tensor that results, in the axes above, each value as a mean over 0.02 eV. The complex index is n + ik = √ε, the absorption coefficient is α = 4πk/λ, and the reflectance face on is |(√ε − 1)/(√ε + 1)|². In the table n, k and α are those of the mean of the tensor's diagonal, and R is the mean over its three principal polarisations.

| Energy (eV) | ε₁ xx | ε₁ yy | ε₁ zz | ε₁ xy | ε₁ xz | ε₁ yz | ε₂ xx | ε₂ yy | ε₂ zz | ε₂ xy | ε₂ xz | ε₂ yz | n | k | α (1/µm) | R (%) |
| --- | --- | --- | --- | --- | --- | --- | --- | --- | --- | --- | --- | --- | --- | --- | --- | --- |
| 0.0 | 5.59 | 5.94 | 5.45 | -0.08 | 0.19 | 0.25 | 0.00 | 0.00 | 0.00 | 0.00 | 0.00 | 0.00 | 2.379 | 0.000 | 0.00 | 16.6 |
| 0.5 | 5.63 | 5.98 | 5.49 | -0.08 | 0.19 | 0.25 | 0.00 | 0.00 | 0.00 | 0.00 | 0.00 | 0.00 | 2.388 | 0.000 | 0.00 | 16.8 |
| 1.0 | 5.75 | 6.12 | 5.62 | -0.08 | 0.20 | 0.26 | 0.00 | 0.00 | 0.00 | 0.00 | 0.00 | 0.00 | 2.414 | 0.000 | 0.00 | 17.1 |
| 1.5 | 5.99 | 6.38 | 5.85 | -0.10 | 0.21 | 0.28 | 0.00 | 0.00 | 0.00 | 0.00 | 0.00 | 0.00 | 2.465 | 0.000 | 0.00 | 17.8 |
| 1.6 | 6.05 | 6.46 | 5.92 | -0.10 | 0.22 | 0.28 | 0.00 | 0.00 | 0.00 | 0.00 | 0.00 | 0.00 | 2.478 | 0.000 | 0.00 | 18.0 |
| 1.7 | 6.12 | 6.54 | 5.99 | -0.11 | 0.22 | 0.29 | 0.00 | 0.00 | 0.00 | 0.00 | 0.00 | 0.00 | 2.493 | 0.000 | 0.00 | 18.3 |
| 1.8 | 6.21 | 6.63 | 6.07 | -0.11 | 0.23 | 0.29 | 0.00 | 0.00 | 0.00 | 0.00 | 0.00 | 0.00 | 2.511 | 0.000 | 0.00 | 18.5 |
| 1.9 | 6.30 | 6.73 | 6.17 | -0.12 | 0.24 | 0.30 | 0.00 | 0.00 | 0.00 | 0.00 | 0.00 | 0.00 | 2.530 | 0.000 | 0.00 | 18.8 |
| 2.0 | 6.40 | 6.85 | 6.27 | -0.13 | 0.25 | 0.31 | 0.00 | 0.00 | 0.00 | 0.00 | 0.00 | 0.00 | 2.551 | 0.000 | 0.00 | 19.1 |
| 2.1 | 6.53 | 6.98 | 6.39 | -0.14 | 0.26 | 0.32 | 0.00 | 0.00 | 0.00 | 0.00 | 0.00 | 0.00 | 2.576 | 0.000 | 0.00 | 19.4 |
| 2.2 | 6.67 | 7.13 | 6.54 | -0.15 | 0.28 | 0.32 | 0.00 | 0.00 | 0.00 | 0.00 | 0.00 | 0.00 | 2.604 | 0.000 | 0.00 | 19.8 |
| 2.3 | 6.84 | 7.31 | 6.71 | -0.16 | 0.31 | 0.33 | 0.00 | 0.00 | 0.00 | 0.00 | 0.00 | 0.00 | 2.637 | 0.000 | 0.00 | 20.2 |
| 2.4 | 7.06 | 7.54 | 6.94 | -0.19 | 0.36 | 0.32 | 0.00 | 0.00 | 0.00 | 0.00 | 0.00 | 0.00 | 2.680 | 0.000 | 0.00 | 20.8 |
| 2.5 | 7.36 | 7.82 | 7.25 | -0.22 | 0.43 | 0.31 | 0.00 | 0.00 | 0.00 | 0.00 | 0.00 | 0.00 | 2.734 | 0.000 | 0.00 | 21.5 |
| 2.6 | 7.72 | 8.07 | 7.48 | -0.21 | 0.48 | 0.41 | 0.17 | 0.16 | 0.25 | -0.06 | 0.15 | -0.13 | 2.786 | 0.034 | 0.91 | 22.2 |
| 2.7 | 8.16 | 8.40 | 7.85 | -0.23 | 0.54 | 0.51 | 0.53 | 0.19 | 0.42 | -0.04 | 0.36 | -0.10 | 2.854 | 0.066 | 1.81 | 23.1 |
| 2.8 | 8.18 | 8.89 | 8.04 | -0.29 | 0.22 | 0.62 | 1.05 | 0.35 | 0.83 | -0.07 | 0.63 | -0.10 | 2.896 | 0.128 | 3.64 | 23.8 |
| 2.9 | 8.36 | 9.34 | 8.25 | -0.31 | -0.09 | 0.75 | 1.22 | 0.71 | 1.02 | -0.14 | 0.41 | 0.03 | 2.946 | 0.166 | 4.89 | 24.4 |
| 3.0 | 8.39 | 9.79 | 8.55 | -0.28 | -0.13 | 0.77 | 1.83 | 1.06 | 1.48 | -0.16 | 0.16 | 0.12 | 2.995 | 0.243 | 7.39 | 25.2 |
| 3.1 | 8.15 | 10.41 | 8.60 | -0.42 | 0.02 | 0.94 | 1.95 | 1.74 | 2.03 | -0.16 | 0.01 | 0.30 | 3.025 | 0.315 | 9.91 | 25.6 |
| 3.2 | 8.36 | 10.66 | 8.53 | -0.51 | 0.16 | 0.82 | 2.00 | 2.83 | 2.49 | -0.42 | 0.03 | 0.67 | 3.057 | 0.399 | 12.94 | 26.2 |
| 3.3 | 8.66 | 10.42 | 8.39 | -0.38 | 0.16 | 0.51 | 2.41 | 3.90 | 2.93 | -0.68 | 0.12 | 0.77 | 3.068 | 0.502 | 16.79 | 26.8 |
| 3.4 | 8.73 | 9.99 | 8.19 | -0.11 | 0.15 | 0.41 | 2.99 | 4.74 | 3.23 | -0.85 | 0.07 | 0.67 | 3.054 | 0.598 | 20.61 | 27.2 |
| 3.5 | 8.62 | 9.02 | 7.99 | 0.28 | 0.23 | 0.29 | 3.57 | 5.58 | 3.46 | -0.89 | 0.10 | 0.83 | 3.005 | 0.699 | 24.80 | 27.3 |
| 3.6 | 8.36 | 7.85 | 7.90 | 0.65 | 0.26 | 0.01 | 4.04 | 5.15 | 3.56 | -0.59 | 0.20 | 0.68 | 2.927 | 0.726 | 26.50 | 26.7 |
| 3.7 | 8.11 | 8.07 | 7.99 | 0.75 | 0.19 | 0.03 | 4.44 | 4.40 | 3.77 | -0.15 | 0.35 | 0.49 | 2.928 | 0.718 | 26.93 | 26.6 |
| 3.8 | 7.81 | 8.71 | 8.05 | 0.48 | -0.08 | 0.03 | 4.89 | 4.60 | 4.19 | 0.29 | 0.36 | 0.45 | 2.964 | 0.769 | 29.62 | 27.3 |
| 3.9 | 7.26 | 9.19 | 7.99 | -0.01 | -0.13 | 0.11 | 5.30 | 5.37 | 4.73 | 0.31 | 0.08 | 0.33 | 2.981 | 0.861 | 34.02 | 28.1 |
| 4.0 | 6.65 | 9.03 | 7.56 | -0.24 | 0.01 | 0.22 | 5.34 | 6.62 | 5.33 | -0.04 | 0.05 | 0.42 | 2.950 | 0.977 | 39.62 | 28.6 |
| 4.1 | 6.24 | 8.21 | 6.95 | -0.08 | 0.02 | 0.28 | 5.21 | 7.58 | 5.45 | -0.32 | 0.04 | 0.51 | 2.873 | 1.059 | 44.00 | 28.5 |
| 4.2 | 6.08 | 7.21 | 6.76 | 0.13 | 0.12 | 0.23 | 5.07 | 8.09 | 5.32 | -0.35 | 0.11 | 0.78 | 2.808 | 1.097 | 46.69 | 28.3 |
| 4.3 | 5.95 | 6.11 | 6.84 | 0.30 | -0.02 | -0.07 | 5.18 | 8.41 | 5.54 | -0.24 | 0.24 | 0.94 | 2.763 | 1.154 | 50.30 | 28.7 |
| 4.4 | 5.65 | 4.88 | 6.60 | 0.29 | -0.23 | -0.47 | 5.25 | 8.18 | 6.03 | -0.08 | 0.16 | 0.91 | 2.678 | 1.211 | 53.99 | 28.8 |
| 4.5 | 5.43 | 4.04 | 6.19 | 0.23 | -0.28 | -0.76 | 5.31 | 7.51 | 6.23 | -0.02 | -0.07 | 0.60 | 2.592 | 1.225 | 55.88 | 28.4 |
| 4.6 | 4.88 | 3.66 | 5.91 | 0.16 | -0.24 | -0.91 | 5.32 | 6.66 | 6.45 | 0.02 | -0.21 | 0.26 | 2.512 | 1.223 | 57.01 | 27.7 |
| 4.7 | 4.55 | 3.87 | 5.55 | 0.09 | -0.18 | -0.89 | 4.76 | 6.12 | 6.69 | -0.05 | -0.40 | -0.21 | 2.464 | 1.189 | 56.62 | 26.6 |
| 4.8 | 4.84 | 3.88 | 5.19 | 0.20 | -0.03 | -0.61 | 4.34 | 6.09 | 6.85 | -0.17 | -0.55 | -0.56 | 2.453 | 1.174 | 57.13 | 26.2 |
| 4.9 | 5.13 | 3.77 | 4.77 | 0.39 | 0.20 | -0.17 | 4.45 | 5.89 | 7.18 | -0.03 | -0.72 | -0.79 | 2.446 | 1.194 | 59.30 | 26.5 |
| 5.0 | 5.14 | 3.77 | 4.11 | 0.33 | 0.62 | 0.26 | 4.61 | 5.77 | 7.24 | 0.18 | -0.62 | -0.53 | 2.413 | 1.217 | 61.66 | 26.7 |
| 5.1 | 5.14 | 3.73 | 3.66 | 0.27 | 0.72 | 0.16 | 4.72 | 5.76 | 7.40 | 0.29 | -0.30 | -0.39 | 2.393 | 1.245 | 64.36 | 27.0 |
| 5.2 | 5.09 | 3.56 | 2.67 | 0.12 | 0.70 | 0.39 | 4.86 | 5.77 | 7.41 | 0.43 | -0.20 | -0.48 | 2.331 | 1.290 | 67.98 | 27.4 |
| 5.3 | 4.94 | 3.26 | 1.82 | -0.08 | 0.73 | 0.55 | 4.93 | 5.65 | 6.85 | 0.49 | -0.12 | -0.34 | 2.240 | 1.297 | 69.65 | 27.3 |
| 5.4 | 4.94 | 3.15 | 1.32 | -0.40 | 0.81 | 0.76 | 4.85 | 5.23 | 5.98 | 0.48 | -0.06 | -0.16 | 2.161 | 1.238 | 67.78 | 26.5 |
| 5.5 | 5.07 | 3.40 | 1.37 | -0.65 | 0.88 | 0.71 | 5.05 | 5.03 | 5.10 | 0.15 | 0.13 | 0.17 | 2.157 | 1.173 | 65.37 | 25.5 |
| 5.6 | 5.00 | 3.45 | 1.72 | -0.54 | 0.81 | 0.58 | 5.16 | 5.06 | 4.61 | -0.15 | 0.31 | 0.24 | 2.166 | 1.141 | 64.76 | 24.4 |
| 5.7 | 5.15 | 3.61 | 1.99 | -0.47 | 0.74 | 0.54 | 5.40 | 4.94 | 4.45 | -0.19 | 0.37 | 0.33 | 2.200 | 1.121 | 64.76 | 24.0 |
| 5.8 | 5.05 | 3.87 | 2.14 | -0.54 | 0.73 | 0.44 | 5.92 | 5.21 | 4.31 | -0.34 | 0.48 | 0.39 | 2.238 | 1.149 | 67.55 | 24.4 |
| 5.9 | 4.58 | 3.65 | 2.29 | -0.47 | 0.65 | 0.36 | 6.29 | 5.59 | 4.26 | -0.60 | 0.62 | 0.41 | 2.228 | 1.208 | 72.21 | 24.8 |
| 6.0 | 4.16 | 3.36 | 2.39 | -0.22 | 0.53 | 0.30 | 6.31 | 5.56 | 4.25 | -0.81 | 0.73 | 0.37 | 2.192 | 1.226 | 74.53 | 24.7 |
| 6.1 | 3.84 | 3.22 | 2.38 | 0.09 | 0.31 | 0.31 | 6.33 | 5.52 | 4.26 | -0.74 | 0.79 | 0.41 | 2.164 | 1.241 | 76.71 | 24.7 |
| 6.2 | 3.63 | 3.17 | 2.36 | 0.16 | 0.14 | 0.23 | 6.28 | 5.37 | 4.12 | -0.62 | 0.65 | 0.39 | 2.137 | 1.230 | 77.29 | 24.4 |
| 6.3 | 3.45 | 3.34 | 2.53 | 0.18 | 0.20 | 0.28 | 6.44 | 5.44 | 4.01 | -0.63 | 0.56 | 0.34 | 2.151 | 1.232 | 78.66 | 24.5 |
| 6.4 | 2.94 | 3.26 | 2.67 | 0.34 | 0.14 | 0.34 | 6.52 | 5.72 | 4.10 | -0.73 | 0.65 | 0.42 | 2.139 | 1.273 | 82.56 | 25.1 |
| 6.5 | 2.57 | 3.05 | 2.69 | 0.64 | 0.03 | 0.28 | 6.22 | 5.81 | 4.11 | -0.63 | 0.58 | 0.51 | 2.100 | 1.281 | 84.37 | 25.2 |
| 6.6 | 2.49 | 2.94 | 2.87 | 0.72 | 0.01 | 0.25 | 6.00 | 5.90 | 4.12 | -0.32 | 0.55 | 0.55 | 2.096 | 1.274 | 85.24 | 25.1 |
| 6.7 | 2.42 | 2.72 | 3.02 | 0.61 | -0.06 | 0.19 | 5.95 | 6.06 | 4.32 | -0.18 | 0.49 | 0.65 | 2.099 | 1.297 | 88.10 | 25.6 |
| 6.8 | 2.23 | 2.39 | 3.08 | 0.58 | -0.06 | 0.00 | 5.93 | 6.06 | 4.59 | -0.11 | 0.42 | 0.74 | 2.081 | 1.328 | 91.53 | 26.1 |
| 6.9 | 2.02 | 2.29 | 2.97 | 0.47 | -0.09 | -0.21 | 5.76 | 5.93 | 4.91 | -0.05 | 0.42 | 0.62 | 2.058 | 1.344 | 94.00 | 26.3 |
| 7.0 | 2.00 | 2.21 | 2.77 | 0.45 | -0.17 | -0.28 | 5.57 | 6.02 | 5.14 | -0.16 | 0.30 | 0.44 | 2.046 | 1.363 | 96.71 | 26.6 |
| 7.1 | 2.00 | 1.95 | 2.50 | 0.57 | -0.08 | -0.27 | 5.51 | 6.13 | 5.25 | -0.18 | 0.17 | 0.30 | 2.022 | 1.392 | 100.17 | 27.0 |
| 7.2 | 1.99 | 1.64 | 2.39 | 0.67 | 0.02 | -0.24 | 5.48 | 6.03 | 5.31 | -0.12 | 0.13 | 0.18 | 1.995 | 1.405 | 102.51 | 27.3 |
| 7.3 | 1.97 | 1.51 | 2.20 | 0.81 | 0.12 | -0.17 | 5.50 | 5.86 | 5.55 | -0.02 | 0.14 | 0.02 | 1.979 | 1.424 | 105.35 | 27.7 |
| 7.4 | 1.96 | 1.49 | 1.81 | 0.86 | 0.20 | 0.08 | 5.51 | 5.78 | 5.62 | 0.23 | 0.20 | -0.07 | 1.956 | 1.440 | 108.01 | 27.9 |
| 7.5 | 1.94 | 1.47 | 1.61 | 0.75 | 0.19 | 0.28 | 5.71 | 5.84 | 5.60 | 0.48 | 0.29 | 0.08 | 1.953 | 1.463 | 111.24 | 28.3 |
| 7.6 | 1.64 | 1.36 | 1.28 | 0.52 | 0.17 | 0.33 | 5.83 | 6.02 | 5.73 | 0.56 | 0.26 | 0.24 | 1.931 | 1.517 | 116.85 | 29.2 |
| 7.7 | 1.50 | 1.02 | 0.86 | 0.40 | 0.24 | 0.33 | 5.73 | 6.19 | 5.65 | 0.48 | 0.25 | 0.40 | 1.884 | 1.555 | 121.36 | 29.9 |
| 7.8 | 1.44 | 0.57 | 0.49 | 0.42 | 0.37 | 0.22 | 5.86 | 6.18 | 5.49 | 0.52 | 0.31 | 0.54 | 1.835 | 1.593 | 125.90 | 30.8 |
| 7.9 | 1.18 | 0.17 | 0.20 | 0.31 | 0.40 | 0.06 | 5.98 | 5.91 | 5.12 | 0.59 | 0.53 | 0.57 | 1.762 | 1.609 | 128.84 | 31.2 |
| 8.0 | 0.92 | 0.03 | 0.20 | 0.25 | 0.27 | 0.00 | 6.04 | 5.64 | 4.87 | 0.59 | 0.67 | 0.47 | 1.720 | 1.605 | 130.13 | 31.1 |
| 8.1 | 0.53 | -0.13 | 0.09 | 0.17 | 0.16 | 0.05 | 6.12 | 5.51 | 4.80 | 0.64 | 0.75 | 0.48 | 1.680 | 1.630 | 133.80 | 31.7 |
| 8.2 | 0.02 | -0.39 | -0.14 | 0.04 | 0.00 | -0.01 | 5.98 | 5.33 | 4.65 | 0.66 | 0.79 | 0.55 | 1.606 | 1.657 | 137.74 | 32.5 |
| 8.3 | -0.27 | -0.53 | -0.30 | -0.10 | -0.14 | -0.10 | 5.53 | 4.94 | 4.33 | 0.56 | 0.76 | 0.52 | 1.514 | 1.630 | 137.14 | 32.3 |
| 8.4 | -0.26 | -0.44 | -0.29 | -0.08 | -0.25 | -0.11 | 5.34 | 4.70 | 4.03 | 0.47 | 0.66 | 0.46 | 1.479 | 1.586 | 135.07 | 31.4 |
| 8.5 | -0.53 | -0.42 | -0.19 | -0.10 | -0.23 | -0.05 | 5.27 | 4.62 | 3.84 | 0.49 | 0.56 | 0.48 | 1.452 | 1.576 | 135.81 | 31.3 |
| 8.6 | -0.76 | -0.50 | -0.13 | -0.15 | -0.24 | -0.12 | 4.92 | 4.54 | 3.75 | 0.47 | 0.62 | 0.60 | 1.408 | 1.564 | 136.30 | 31.2 |
| 8.7 | -0.82 | -0.53 | -0.09 | -0.21 | -0.38 | -0.26 | 4.61 | 4.38 | 3.70 | 0.44 | 0.58 | 0.57 | 1.374 | 1.539 | 135.69 | 30.8 |
| 8.8 | -0.82 | -0.53 | -0.20 | -0.23 | -0.39 | -0.29 | 4.33 | 4.35 | 3.67 | 0.41 | 0.50 | 0.54 | 1.348 | 1.528 | 136.28 | 30.8 |
| 8.9 | -0.75 | -0.73 | -0.20 | -0.35 | -0.48 | -0.43 | 4.10 | 4.31 | 3.39 | 0.40 | 0.48 | 0.54 | 1.306 | 1.505 | 135.76 | 30.4 |
| 9.0 | -0.65 | -0.87 | 0.04 | -0.41 | -0.56 | -0.52 | 3.99 | 4.09 | 3.42 | 0.22 | 0.32 | 0.37 | 1.298 | 1.476 | 134.65 | 30.1 |
| 9.1 | -0.62 | -0.93 | -0.05 | -0.32 | -0.49 | -0.49 | 3.99 | 3.87 | 3.57 | 0.14 | 0.17 | 0.23 | 1.287 | 1.480 | 136.49 | 30.6 |
| 9.2 | -0.79 | -0.92 | -0.18 | -0.30 | -0.39 | -0.43 | 3.95 | 3.67 | 3.52 | 0.12 | 0.11 | 0.17 | 1.252 | 1.483 | 138.26 | 31.1 |
| 9.3 | -0.84 | -0.90 | -0.23 | -0.29 | -0.35 | -0.42 | 3.73 | 3.54 | 3.56 | 0.09 | 0.10 | 0.11 | 1.228 | 1.471 | 138.68 | 31.2 |
| 9.4 | -0.88 | -0.93 | -0.56 | -0.27 | -0.30 | -0.35 | 3.66 | 3.44 | 3.59 | 0.05 | 0.03 | 0.04 | 1.197 | 1.490 | 141.95 | 32.2 |
| 9.5 | -0.99 | -0.96 | -0.83 | -0.25 | -0.18 | -0.26 | 3.48 | 3.26 | 3.25 | 0.04 | 0.05 | 0.01 | 1.125 | 1.481 | 142.63 | 32.9 |
| 9.6 | -0.99 | -0.91 | -0.83 | -0.27 | -0.15 | -0.17 | 3.26 | 3.12 | 2.94 | 0.00 | 0.13 | 0.04 | 1.079 | 1.440 | 140.16 | 32.5 |
| 9.7 | -0.97 | -0.89 | -0.78 | -0.22 | -0.16 | -0.14 | 3.08 | 3.02 | 2.69 | -0.10 | 0.14 | 0.12 | 1.044 | 1.403 | 137.98 | 32.1 |
| 9.8 | -0.83 | -0.90 | -0.61 | -0.10 | -0.14 | -0.19 | 2.92 | 2.94 | 2.56 | -0.11 | 0.18 | 0.17 | 1.032 | 1.358 | 134.93 | 30.8 |
| 9.9 | -0.78 | -0.92 | -0.60 | -0.04 | -0.18 | -0.25 | 2.96 | 2.78 | 2.61 | -0.04 | 0.22 | 0.12 | 1.029 | 1.351 | 135.56 | 30.6 |
| 10.0 | -0.86 | -0.82 | -0.76 | -0.05 | -0.21 | -0.18 | 2.92 | 2.63 | 2.48 | 0.01 | 0.20 | 0.03 | 0.996 | 1.344 | 136.25 | 31.1 |
| 10.1 | -0.97 | -0.79 | -0.74 | -0.06 | -0.21 | -0.08 | 2.78 | 2.62 | 2.23 | 0.03 | 0.20 | 0.10 | 0.959 | 1.325 | 135.64 | 31.3 |
| 10.2 | -0.96 | -0.79 | -0.71 | -0.08 | -0.24 | -0.11 | 2.56 | 2.50 | 2.04 | 0.03 | 0.20 | 0.17 | 0.918 | 1.289 | 133.30 | 31.1 |
| 10.3 | -0.90 | -0.74 | -0.56 | -0.07 | -0.25 | -0.12 | 2.44 | 2.46 | 1.84 | 0.04 | 0.18 | 0.20 | 0.904 | 1.244 | 129.86 | 29.9 |
| 10.4 | -0.89 | -0.77 | -0.39 | -0.09 | -0.27 | -0.17 | 2.31 | 2.40 | 1.77 | 0.07 | 0.18 | 0.25 | 0.889 | 1.215 | 128.08 | 29.1 |
| 10.5 | -0.82 | -0.76 | -0.26 | -0.15 | -0.29 | -0.25 | 2.17 | 2.29 | 1.77 | 0.06 | 0.15 | 0.25 | 0.881 | 1.178 | 125.40 | 28.0 |
| 10.6 | -0.75 | -0.77 | -0.21 | -0.17 | -0.29 | -0.31 | 2.07 | 2.21 | 1.79 | 0.00 | 0.12 | 0.19 | 0.873 | 1.158 | 124.37 | 27.6 |
| 10.7 | -0.65 | -0.73 | -0.20 | -0.13 | -0.29 | -0.32 | 1.97 | 2.08 | 1.77 | -0.06 | 0.09 | 0.12 | 0.861 | 1.125 | 122.03 | 27.0 |
| 10.8 | -0.55 | -0.66 | -0.19 | -0.09 | -0.28 | -0.31 | 1.95 | 2.04 | 1.72 | -0.05 | 0.07 | 0.07 | 0.864 | 1.101 | 120.53 | 26.2 |
| 10.9 | -0.52 | -0.69 | -0.15 | -0.09 | -0.27 | -0.27 | 1.96 | 2.01 | 1.67 | -0.05 | 0.02 | 0.04 | 0.860 | 1.092 | 120.60 | 26.1 |
| 11.0 | -0.53 | -0.72 | -0.14 | -0.06 | -0.20 | -0.23 | 1.92 | 1.88 | 1.64 | -0.08 | -0.01 | 0.03 | 0.839 | 1.081 | 120.51 | 26.3 |
| 11.1 | -0.55 | -0.68 | -0.13 | -0.01 | -0.15 | -0.21 | 1.85 | 1.73 | 1.55 | -0.05 | 0.04 | 0.05 | 0.812 | 1.054 | 118.63 | 26.1 |
| 11.2 | -0.54 | -0.58 | -0.06 | -0.03 | -0.16 | -0.21 | 1.74 | 1.62 | 1.47 | -0.02 | 0.10 | 0.06 | 0.795 | 1.012 | 114.90 | 25.0 |
| 11.3 | -0.48 | -0.50 | 0.03 | -0.03 | -0.20 | -0.23 | 1.64 | 1.58 | 1.42 | -0.02 | 0.12 | 0.07 | 0.795 | 0.975 | 111.63 | 23.7 |
| 11.4 | -0.42 | -0.44 | 0.12 | -0.05 | -0.26 | -0.25 | 1.57 | 1.53 | 1.44 | -0.02 | 0.10 | 0.06 | 0.803 | 0.944 | 109.10 | 22.7 |
| 11.5 | -0.35 | -0.42 | 0.12 | -0.02 | -0.27 | -0.26 | 1.51 | 1.48 | 1.46 | -0.06 | 0.04 | 0.02 | 0.802 | 0.927 | 108.00 | 22.4 |
| 11.6 | -0.28 | -0.34 | 0.15 | 0.03 | -0.24 | -0.27 | 1.49 | 1.40 | 1.42 | -0.04 | 0.00 | -0.01 | 0.803 | 0.896 | 105.35 | 21.5 |
| 11.7 | -0.26 | -0.27 | 0.18 | 0.04 | -0.20 | -0.24 | 1.46 | 1.40 | 1.42 | 0.00 | -0.02 | -0.07 | 0.810 | 0.879 | 104.21 | 20.7 |
| 11.8 | -0.22 | -0.24 | 0.20 | 0.02 | -0.17 | -0.17 | 1.39 | 1.37 | 1.40 | 0.03 | 0.00 | -0.08 | 0.808 | 0.859 | 102.78 | 20.0 |
| 11.9 | -0.14 | -0.19 | 0.22 | 0.01 | -0.16 | -0.13 | 1.37 | 1.34 | 1.39 | 0.03 | 0.02 | -0.05 | 0.814 | 0.838 | 101.01 | 18.9 |
| 12.0 | -0.12 | -0.16 | 0.22 | 0.03 | -0.16 | -0.12 | 1.35 | 1.29 | 1.37 | 0.06 | 0.02 | -0.02 | 0.812 | 0.824 | 100.27 | 18.5 |
| 12.1 | -0.07 | -0.11 | 0.23 | -0.01 | -0.15 | -0.13 | 1.31 | 1.27 | 1.33 | 0.10 | 0.04 | -0.01 | 0.812 | 0.802 | 98.38 | 17.7 |
| 12.2 | -0.03 | -0.08 | 0.26 | -0.07 | -0.18 | -0.13 | 1.28 | 1.22 | 1.30 | 0.08 | 0.05 | -0.01 | 0.812 | 0.780 | 96.51 | 16.9 |
| 12.3 | 0.03 | -0.02 | 0.28 | -0.06 | -0.18 | -0.11 | 1.24 | 1.19 | 1.28 | 0.04 | 0.03 | 0.01 | 0.817 | 0.757 | 94.35 | 16.0 |
| 12.4 | 0.08 | 0.02 | 0.31 | -0.04 | -0.16 | -0.13 | 1.23 | 1.15 | 1.25 | 0.04 | 0.04 | 0.04 | 0.824 | 0.734 | 92.28 | 15.1 |
| 12.5 | 0.15 | 0.09 | 0.33 | -0.05 | -0.19 | -0.16 | 1.22 | 1.14 | 1.23 | 0.07 | 0.07 | 0.01 | 0.837 | 0.716 | 90.69 | 14.2 |
| 13.0 | 0.21 | 0.29 | 0.51 | -0.05 | -0.17 | -0.13 | 1.27 | 1.17 | 1.20 | 0.02 | -0.04 | -0.04 | 0.894 | 0.678 | 89.39 | 12.1 |
| 13.5 | 0.22 | 0.44 | 0.59 | -0.10 | -0.17 | -0.12 | 1.12 | 1.13 | 1.19 | -0.02 | -0.08 | -0.03 | 0.904 | 0.634 | 86.69 | 10.9 |
| 14.0 | 0.43 | 0.53 | 0.64 | -0.10 | -0.10 | -0.06 | 1.07 | 1.17 | 1.21 | -0.01 | -0.11 | -0.08 | 0.949 | 0.606 | 85.98 | 9.1 |
| 14.5 | 0.49 | 0.53 | 0.64 | -0.09 | -0.08 | -0.06 | 1.07 | 1.18 | 1.18 | -0.05 | -0.05 | -0.02 | 0.954 | 0.598 | 87.87 | 8.8 |
| 15.0 | 0.62 | 0.60 | 0.68 | -0.06 | -0.03 | -0.04 | 1.09 | 1.20 | 1.19 | -0.08 | -0.07 | 0.00 | 0.988 | 0.586 | 89.03 | 8.0 |
| 15.5 | 0.63 | 0.52 | 0.63 | -0.02 | -0.03 | -0.07 | 1.14 | 1.20 | 1.11 | -0.07 | -0.03 | 0.03 | 0.972 | 0.592 | 93.00 | 8.3 |
| 16.0 | 0.62 | 0.57 | 0.69 | -0.04 | -0.05 | -0.08 | 1.05 | 1.11 | 1.05 | -0.08 | -0.02 | 0.01 | 0.967 | 0.554 | 89.76 | 7.4 |
| 16.5 | 0.68 | 0.57 | 0.83 | 0.07 | 0.00 | -0.08 | 1.07 | 1.12 | 1.07 | -0.10 | -0.01 | 0.00 | 0.994 | 0.545 | 91.18 | 7.1 |
| 17.0 | 0.69 | 0.61 | 0.81 | 0.04 | -0.05 | -0.07 | 1.08 | 1.10 | 1.10 | -0.01 | 0.02 | -0.02 | 1.001 | 0.546 | 94.05 | 7.0 |
| 17.5 | 0.77 | 0.61 | 0.88 | 0.05 | -0.06 | -0.09 | 1.17 | 1.04 | 1.10 | -0.01 | 0.04 | -0.02 | 1.021 | 0.540 | 95.75 | 6.8 |
| 18.0 | 0.71 | 0.64 | 0.85 | 0.03 | -0.06 | -0.07 | 1.10 | 1.02 | 1.10 | 0.01 | 0.00 | -0.01 | 1.009 | 0.532 | 97.07 | 6.7 |
| 18.5 | 0.67 | 0.67 | 0.88 | 0.00 | -0.07 | -0.07 | 1.12 | 1.01 | 1.18 | 0.02 | 0.02 | -0.03 | 1.018 | 0.543 | 101.74 | 6.9 |
| 19.0 | 0.69 | 0.73 | 0.84 | -0.04 | -0.07 | -0.04 | 1.13 | 1.03 | 1.14 | 0.00 | -0.02 | -0.07 | 1.021 | 0.539 | 103.88 | 6.7 |
| 19.5 | 0.68 | 0.76 | 0.82 | -0.04 | -0.11 | -0.03 | 1.13 | 1.08 | 1.21 | -0.02 | -0.05 | -0.02 | 1.029 | 0.553 | 109.24 | 7.0 |
| 20.0 | 0.67 | 0.77 | 0.82 | -0.02 | -0.10 | -0.02 | 1.09 | 1.10 | 1.17 | -0.03 | -0.06 | -0.05 | 1.026 | 0.547 | 110.89 | 6.9 |
| 20.5 | 0.73 | 0.80 | 0.85 | 0.01 | -0.05 | -0.02 | 1.12 | 1.16 | 1.26 | -0.03 | -0.02 | -0.01 | 1.053 | 0.559 | 116.16 | 7.0 |
| 21.0 | 0.80 | 0.73 | 0.93 | 0.05 | -0.09 | -0.09 | 1.20 | 1.26 | 1.31 | -0.01 | -0.08 | -0.01 | 1.078 | 0.583 | 123.99 | 7.5 |
| 21.5 | 0.73 | 0.69 | 0.81 | 0.00 | -0.08 | -0.07 | 1.33 | 1.39 | 1.62 | 0.02 | -0.14 | -0.12 | 1.088 | 0.664 | 144.66 | 9.4 |
| 22.0 | 0.64 | 0.51 | 0.45 | -0.06 | 0.00 | 0.04 | 1.57 | 1.53 | 1.86 | 0.03 | -0.11 | -0.12 | 1.065 | 0.776 | 173.05 | 12.5 |
| 22.5 | 0.27 | 0.34 | 0.07 | -0.05 | 0.01 | 0.11 | 1.39 | 1.35 | 1.34 | -0.07 | -0.07 | 0.05 | 0.896 | 0.758 | 172.96 | 14.3 |
| 23.0 | 0.15 | 0.31 | 0.23 | 0.07 | 0.05 | 0.04 | 1.39 | 1.39 | 1.31 | -0.09 | -0.07 | 0.09 | 0.898 | 0.760 | 177.05 | 14.1 |
| 23.5 | 0.08 | 0.20 | 0.01 | 0.05 | 0.08 | -0.06 | 1.18 | 1.37 | 1.25 | 0.06 | -0.06 | 0.05 | 0.827 | 0.766 | 182.45 | 15.9 |
| 24.0 | 0.11 | -0.21 | 0.06 | -0.01 | 0.08 | -0.09 | 1.21 | 1.44 | 1.29 | -0.02 | -0.02 | -0.06 | 0.806 | 0.814 | 197.96 | 17.9 |

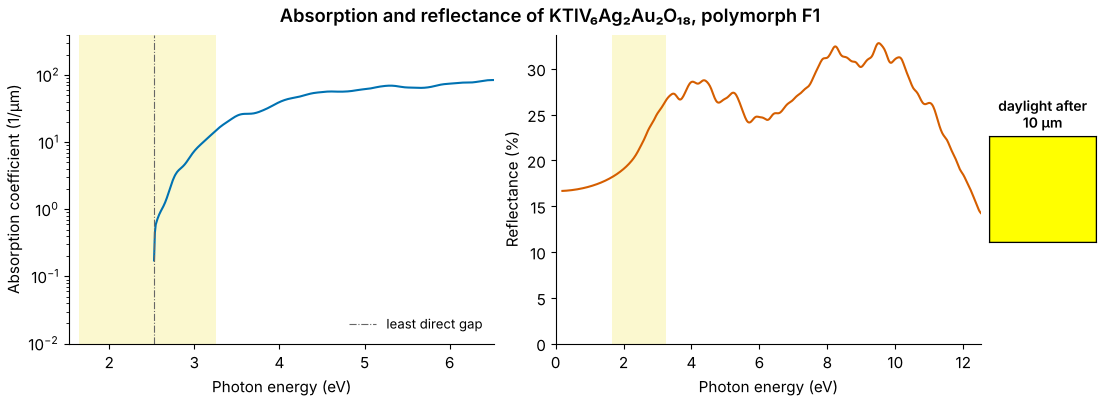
Ordering F1-2 (P1). The absorption coefficient of the mean permittivity (left), and the reflectance face on as a mean over polarisations, smoothed by 0.05 eV (middle), moved up by 0.91 eV to HSE06's gap. Yellow marks the visible range. The square is the colour of daylight after 10 µm of the crystal, with no loss to reflection.

Daylight that has passed 10 µm of the crystal has the CIELAB coordinates L* 98, a* -24, b* 115, which is yellow. With no shift it has L* 0, a* 0, b* 0, which is black. Daylight and the eye are the CIE's standards, D65 and the observer of 1931.

These are the most prominent peaks of the mean ε₂ between bands below 13 eV, after smoothing by 0.1 eV. The shares are those of the transitions within 0.25 eV of each, by the shells on which they start and end.

| Energy (eV) | ε₂ | Largest shares |
| --- | --- | --- |
| 4.40 | 6.39 | O p → V d 28%, Ag d → V d 26% and Au d → V d 15% |
| 7.68 | 5.83 | O p → V d 35%, O p → O p 12% and Ag d → V d 9% |

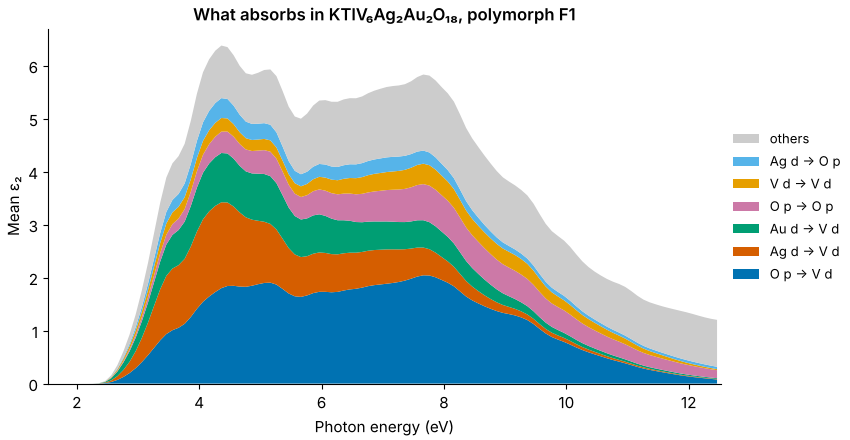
Ordering F1-2 (P1). The mean ε₂, moved up by 0.91 eV to HSE06's gap, smoothed by 0.1 eV and split by the shells on which its transitions start and end. The shares are those at the coarser mesh's points, by the states' weights in the atoms' spheres.

#### Energy loss and films

A fast electron loses energy in proportion to −Im(1/ε), which peaks at a plasmon, where ε₁ passes through zero. A peak at which ε₁ stays far from zero comes from transitions between bands, and the main plasmon can lie above the range shown. Local fields, which are left out, move such peaks, and transitions above 30 eV count here only by their static part.

A free-standing film of thickness d passes the share |(1 − r²) e^(iδ) / (1 − r² e^(2iδ))|² of the light, with r = (√ε − 1)/(√ε + 1) and δ = 2π √ε d/λ. The table gives it in %, for the mean permittivity.

| Wavelength (nm) | 50 nm | 200 nm | 1000 nm |
| --- | --- | --- | --- |
| 193 | 1.2 | 0.0 | 0.0 |
| 248 | 3.2 | 0.0 | 0.0 |
| 355 | 18.6 | 0.4 | 0.0 |
| 405 | 36.1 | 10.3 | 0.0 |
| 486 | 41.3 | 49.1 | 28.0 |
| 589 | 46.5 | 62.5 | 62.6 |
| 656 | 50.1 | 47.2 | 58.0 |
| 1064 | 69.5 | 93.1 | 50.6 |
| 1550 | 82.3 | 54.0 | 91.6 |
| 2500 | 92.2 | 54.3 | 93.0 |

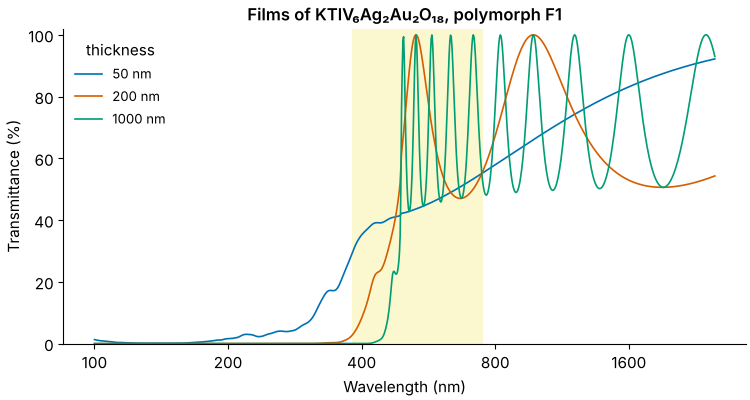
Ordering F1-2 (P1). The transmittance of free-standing films of fine grains, with their interference fringes, moved up by 0.91 eV to HSE06's gap. Yellow marks the visible range.

#### Refractive index

Under the gap the principal indices are the roots of the tensor's eigenvalues, and the birefringence is the greatest less the least. The lattice's part, which lowers the index in the infrared, is left out.

| Wavelength (nm) | Least | Middle | Greatest | Mean | Birefringence |
| --- | --- | --- | --- | --- | --- |
| 589 | 2.464 | 2.593 | 2.670 | 2.576 | 0.205 |
| 656 | 2.421 | 2.540 | 2.618 | 2.526 | 0.196 |
| 1064 | 2.332 | 2.438 | 2.511 | 2.427 | 0.178 |
| 1550 | 2.308 | 2.411 | 2.482 | 2.400 | 0.173 |
| 2500 | 2.296 | 2.397 | 2.467 | 2.387 | 0.171 |
| 5000 | 2.290 | 2.391 | 2.460 | 2.380 | 0.170 |

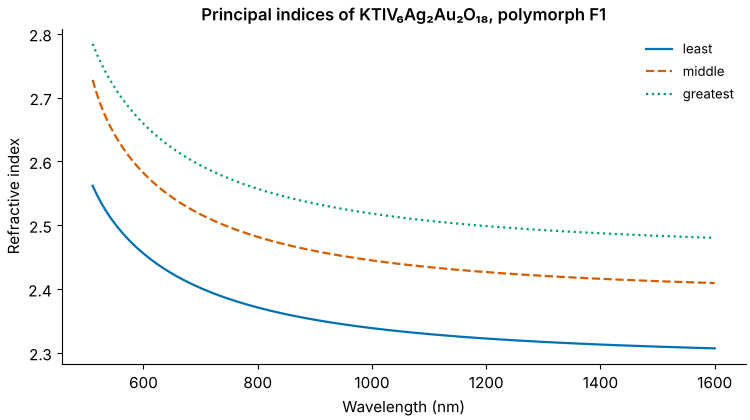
Ordering F1-2 (P1). The three principal refractive indices where the crystal doesn't absorb by direct transitions, moved up by 0.91 eV to HSE06's gap. The lattice's part is left out.

Up to 1.89 eV the mean permittivity fits Sellmeier's form n² = 3.1663 + 2.4950 λ²/(λ² − 0.09702), with λ in µm, and misses by 3.5e-04 as a root mean square. From it come the group index, n − λ dn/dλ, and the dispersion of the group velocity, λ³/(2πc²) d²n/dλ². The lattice's part, which turns the dispersion negative in the infrared, is left out.

| Wavelength (nm) | Index | Group index | Dispersion (fs²/mm) |
| --- | --- | --- | --- |
| 656 | 2.527 | 2.898 | 1732 |
| 1064 | 2.428 | 2.533 | 661 |
| 1550 | 2.401 | 2.447 | 394 |
| 2500 | 2.388 | 2.404 | 226 |

#### Excitons

The gap is indirect, so this is the exciton between the two band edges, and not the one that light makes directly. The band structure's run gave the edges' curvatures along x, y and z, as inverse masses in units of the free electron's: 0.147, 0.168, 0.199 for holes and 0.115, 0.089, 0.404 for electrons. Their means are 0.171 and 0.203, so the reduced mass is μ = 1/(0.171 + 0.203) = 2.674. With the electronic permittivity ε = 5.66, the hydrogen model binds an exciton by 13.606 eV × μ/ε² = 1135 meV, at a radius of 0.529 Å × ε/μ = 1.1 Å. That radius is under 8 Å, the least at which the model is trusted here, so the number only says that the exciton is tightly bound.

#### As a solar absorber

A film of thickness d with a mirror behind it absorbs the share 1 − exp(−2αd) of each energy in the standard spectrum AM1.5G (ASTM G173, 1000 W/m²), which gives its short-circuit current J. Its dark current is taken as the emission of a perfect absorber with its gap of 2.5151 eV, without spin–orbit coupling, at 300 K: J₀ = 2πq (kT)³ (x² + 2x + 2) exp(−x)/(h³c²) = 1.48e-36 mA/cm², with q the electron's charge and x the gap over kT. So a weak edge lowers the current, and isn't allowed to raise the open-circuit voltage, V = kT ln(J/J₀ + 1)/q. The efficiency is the greatest power on the diode's curve, J × V × the fill factor, over the sunlight's. All the sunlight above the gap would give 6.0 mA/cm² and 12.3%, which is Shockley and Queisser's limit. Defects, reflection and transport are left out.

| Thickness (nm) | J (mA/cm²) | Share of the light above the gap (%) | V (V) | Fill factor | Efficiency (%) |
| --- | --- | --- | --- | --- | --- |
| 50 | 2.29 | 38 | 2.154 | 0.936 | 4.6 |
| 100 | 3.20 | 53 | 2.163 | 0.936 | 6.5 |
| 200 | 4.09 | 68 | 2.169 | 0.936 | 8.3 |
| 500 | 5.05 | 84 | 2.175 | 0.936 | 10.3 |
| 1000 | 5.54 | 92 | 2.177 | 0.936 | 11.3 |
| 2000 | 5.79 | 96 | 2.178 | 0.936 | 11.8 |
| 5000 | 5.87 | 98 | 2.179 | 0.936 | 12.0 |

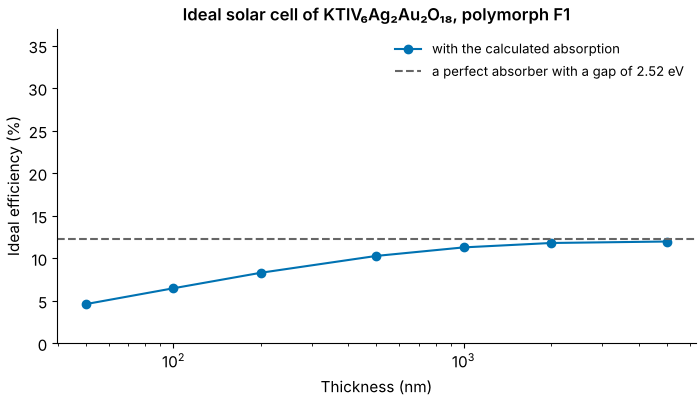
Ordering F1-2 (P1). An ideal solar cell's efficiency against the film's thickness, with two passes of the light and a perfect absorber's dark current.

#### Error bars

Each value was found again from the coarser mesh's spectrum, and with the gap raised by its own error bar. Its error bar is the root of the sum of the two changes' squares. That covers the sampling of the Brillouin zone alone. The last column has each value with r²SCAN+rVV10's own gap, and so shows how much it hangs on the functional. Neither covers excitons, local fields or the lattice's motion.

|  | Finer mesh | Coarser mesh | Gap raised by its error bar | ± | With no shift |
| --- | --- | --- | --- | --- | --- |
| Mean electronic permittivity after the shift | 5.661 | 5.693 | 5.640 | 0.039 | 6.545 |
| Least principal permittivity | 5.236 | 5.293 | 5.218 | 0.060 | 6.020 |
| Greatest principal permittivity | 6.041 | 6.064 | 6.018 | 0.032 | 7.020 |
| Mean index at 589 nm | 2.5755 | 2.5870 | 2.5666 | 0.0146 | – |
| Birefringence at 589 nm without local fields | 0.2053 | 0.1991 | 0.2038 | 0.0063 | – |
| Energy at which absorption first reaches 1 per µm (eV) | 2.617 | 2.579 | 2.642 | 0.046 | 1.770 |
| Absorption 0.5 eV above the least direct gap (1/µm) | 8.06 | 8.67 | 8.14 | 0.62 | 5.52 |
| Absorption 1 eV above the least direct gap (1/µm) | 25.59 | 25.28 | 25.81 | 0.38 | 18.66 |
| Ideal solar efficiency of a 500 nm film (%) | 10.28 | 10.50 | 9.87 | 0.46 | 25.90 |
| Ideal solar efficiency of a 2 µm film (%) | 11.80 | 11.89 | 11.37 | 0.44 | 29.36 |
| Solar limit of a perfect absorber with the same gap (%) | 12.26 | 12.26 | 11.76 | 0.50 | 30.49 |
| Reflectance at 589 nm (%) | 19.41 | 19.57 | 19.28 | 0.20 | 25.99 |

The error bar of HSE06's gaps is the 0.0265 eV between its two meshes, and covers the mesh alone.

### Means over the orderings

The weights are scaled to add to one: 0.681 and 0.319. The spread is the weighted standard deviation, and the error bar is the weighted mean of the orderings' own.

|  | F1-3 (P1) | F1-2 (P1) | Weighted mean | Spread |
| --- | --- | --- | --- | --- |
| Gap in r²SCAN+rVV10 (eV) | 1.64 | 1.60 | 1.63 | 0.02 |
| Least direct gap in r²SCAN+rVV10 (eV) | 1.66 | 1.61 | 1.65 | 0.02 |
| Gap in HSE06 (eV) | 2.53 | 2.52 | 2.53 ± 0.04 | 0.01 |
| Least direct gap after the shift (eV) | 2.55 | 2.53 | 2.54 ± 0.04 | 0.01 |
| Change of the gap by spin–orbit coupling (eV) | -0.09 | -0.08 | -0.09 | 0.00 |
| Gap in HSE06 with r²SCAN's spin–orbit change (eV) | 2.44 | 2.43 | 2.44 ± 0.04 | 0.00 |
| Mean electronic permittivity after the shift | 5.69 | 5.66 | 5.68 ± 0.04 | 0.01 |
| Most that the missing bands could add to it, by the sum rule | 1.01 | 1.01 | 1.01 | 0.00 |
| Least principal permittivity | 5.27 | 5.24 | 5.26 ± 0.05 | 0.02 |
| Greatest principal permittivity | 6.03 | 6.04 | 6.03 ± 0.04 | 0.01 |
| Mean permittivity with no shift | 6.56 | 6.55 | 6.56 | 0.01 |
| Mean index at 589 nm | 2.588 | 2.576 | 2.584 ± 0.016 | 0.006 |
| Birefringence at 589 nm without local fields | 0.189 | 0.205 | 0.194 ± 0.005 | 0.007 |
| Energy at which absorption first reaches 1 per µm (eV) | 2.58 | 2.62 | 2.59 ± 0.04 | 0.02 |
| Absorption 0.5 eV above the least direct gap (1/µm) | 7.3 | 8.1 | 7.6 ± 0.8 | 0.3 |
| Absorption 1 eV above the least direct gap (1/µm) | 25.4 | 25.6 | 25.4 ± 0.4 | 0.1 |
| Exciton's radius in the hydrogen model (Å) | 1.4 | 1.1 | 1.3 | 0.1 |
| Ideal solar efficiency of a 500 nm film (%) | 10.7 | 10.3 | 10.6 ± 0.7 | 0.2 |
| Ideal solar efficiency of a 2 µm film (%) | 11.4 | 11.8 | 11.5 ± 0.7 | 0.2 |
| Solar limit of a perfect absorber with the same gap (%) | 12.0 | 12.3 | 12.1 ± 0.7 | 0.1 |
| Reflectance at 589 nm (%) | 19.6 | 19.4 | 19.5 ± 0.2 | 0.1 |

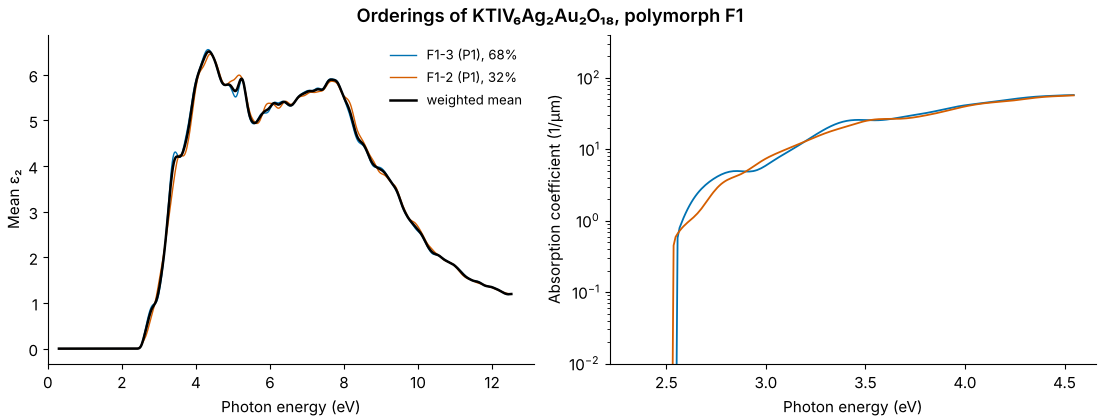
The mean ε₂ of each ordering, with the weight that it stands for at 300 K, and their weighted mean, smoothed by 0.05 eV (left), and each one's absorption near its edge (right). Any shift is each ordering's own.

### Limits

The shift rests on HSE06. Another hybrid can give another gap, which the error bars don't cover.

The exciton's radius is too small for the hydrogen model, so its binding is only a rough size.

Local fields differ between the axes, so they can change the birefringence by far more than its error bar here. A self-consistent response to a field includes them, and this spectrum doesn't.

Gaussians at a few k-points give the absorption just above the edge as separate bumps, and what they spill under the least direct gap is cut from ε₂ but kept in ε₁. So the onset and any thin film's efficiency are rough.



Further known sources of error: the limited number of empty bands.

## Carrier masses and polarons of KTlV6Ag2Au2O18 (F1)

The bands are VASP's, in r²SCAN, with a Hubbard U where the polymorph has one.

The values are those of one ordering, F1-3, which stands for 68% of the polymorph at 300 K. The other orderings are left out, and so is the scattering by disorder.

### The bands

The cell, in Å, is the one relaxed in r²SCAN+rVV10, with 60 atoms. Tensors below are in its Cartesian frame, directions in square brackets are the nearest short multiples of its vectors, within 8°, and k-points are fractions of its reciprocal vectors.

```
    8.6118     0.0051     0.0153
   -0.3810     9.8112     0.0005
   -2.6161    -3.8626     9.5551
```

The density was found in r²SCAN without spin–orbit coupling, in VASP, with plane waves to 500 eV on a 3×3×3 mesh. rVV10, which serves the forces, is left out.

VASP printed these iterations, with the energy, its change and the residuals:

```
       N       E                     dE             d eps       ncg     rms          rms(c)
DAV:   1    -0.930398131877E+03   -0.93040E+03   -0.18243E+01 17100   0.353E+01    0.119E+01
DAV:   2    -0.931198172932E+03   -0.80004E+00   -0.15008E+01 17920   0.495E+01    0.191E+01
DAV:   3    -0.927500558433E+03    0.36976E+01   -0.50163E+00 17120   0.333E+01    0.617E+00
DAV:   4    -0.927611215699E+03   -0.11066E+00   -0.11050E+00 18360   0.565E+00    0.646E+00
DAV:   5    -0.927627487036E+03   -0.16271E-01   -0.14817E-01 18780   0.193E+00    0.642E+00
DAV:   6    -0.927630766916E+03   -0.32799E-02   -0.79923E-02 17780   0.222E+00    0.769E+00
DAV:   7    -0.927636035162E+03   -0.52682E-02   -0.29233E-02 17670   0.120E+00    0.652E+00
DAV:   8    -0.927329735689E+03    0.30630E+00   -0.82788E-01 16940   0.583E+00    0.840E+00
DAV:   9    -0.927106513655E+03    0.22322E+00   -0.34736E-01 17590   0.426E+00    0.155E+01
DAV:  10    -0.927276910441E+03   -0.17040E+00   -0.13938E-01 17190   0.230E+00    0.130E+01
DAV:  11    -0.927438640552E+03   -0.16173E+00   -0.99694E-02 17220   0.152E+00    0.984E+00
DAV:  12    -0.927562320801E+03   -0.12368E+00   -0.70985E-02 17260   0.134E+00    0.685E+00
DAV:  13    -0.927605106846E+03   -0.42786E-01   -0.26110E-02 17810   0.853E-01    0.505E+00
DAV:  14    -0.927616675059E+03   -0.11568E-01   -0.10003E-02 17510   0.627E-01    0.378E+00
DAV:  15    -0.927614404280E+03    0.22708E-02   -0.33717E-03 15920   0.418E-01    0.432E+00
DAV:  16    -0.927611861530E+03    0.25427E-02   -0.14545E-02 17360   0.851E-01    0.290E+00
DAV:  17    -0.927602951737E+03    0.89098E-02   -0.16722E-02 18220   0.685E-01    0.201E+00
DAV:  18    -0.927599311937E+03    0.36398E-02   -0.35109E-03 14320   0.322E-01    0.190E+00
DAV:  19    -0.927597823126E+03    0.14888E-02   -0.97766E-04 11620   0.196E-01    0.174E+00
DAV:  20    -0.927594020406E+03    0.38027E-02   -0.32906E-03 16240   0.330E-01    0.127E+00
DAV:  21    -0.927587937527E+03    0.60829E-02   -0.81607E-03 16370   0.541E-01    0.762E-01
DAV:  22    -0.927586804715E+03    0.11328E-02   -0.26365E-03 14400   0.306E-01    0.549E-01
DAV:  23    -0.927586225297E+03    0.57942E-03   -0.85442E-04 11360   0.197E-01    0.393E-01
DAV:  24    -0.927585739845E+03    0.48545E-03   -0.52546E-04  8360   0.158E-01    0.262E-01
DAV:  25    -0.927585456953E+03    0.28289E-03   -0.17778E-03 11910   0.152E-01    0.144E-01
DAV:  26    -0.927585339056E+03    0.11790E-03   -0.29340E-04  7100   0.138E-01    0.757E-02
DAV:  27    -0.927585289863E+03    0.49193E-04   -0.19700E-04  6380   0.137E-01    0.458E-02
DAV:  28    -0.927585298437E+03   -0.85732E-05   -0.31596E-04  6690   0.117E-01    0.267E-02
DAV:  29    -0.927585298125E+03    0.31191E-06   -0.12542E-04  6020   0.105E-01    0.202E-02
DAV:  30    -0.927585306206E+03   -0.80811E-05   -0.92228E-05  5990   0.838E-02
   1 F= -.92758531E+03 E0= -.92758531E+03  d E =-.891841E-43
```

Transport needs the bands' slopes within a few kT of each edge, which a uniform mesh smooths over where a valley is narrow. So the levels were found on a 6×6×4 mesh. No band bends sharply enough near an edge to need a finer spacing there. The mesh has 76 distinct k-points. 18 valence and 26 conduction bands come within 1.2 eV of the edges, and BoltzTraP2 fitted each by a Fourier series that reaches 101 Å in real space. The density, the levels and the fit took 5025 s on 60 CPUs (AMD EPYC).

These are the levels in eV that VASP returned at those k-points, beginning with the nearest to either edge. V1 is the highest valence level and C1 the lowest conduction level.

| k | V3 | V2 | V1 | C1 | C2 | C3 |
| --- | --- | --- | --- | --- | --- | --- |
| (0, 0.5, 0) | 3.0298 | 3.1154 | 3.4557 | 5.1171 | 5.1936 | 5.2919 |
| (0, 0, 0) | 3.0345 | 3.1130 | 3.4834 | 5.1707 | 5.2759 | 5.3359 |
| (0, 0.167, 0) | 3.0459 | 3.1108 | 3.4764 | 5.1551 | 5.2519 | 5.3429 |
| (0, 0.167, −0.25) | 3.0961 | 3.1064 | 3.4743 | 5.2028 | 5.2805 | 5.3211 |
| (0.167, 0, 0) | 3.0320 | 3.1036 | 3.4722 | 5.1822 | 5.2689 | 5.3354 |
| (0, 0.333, 0) | 3.0419 | 3.1118 | 3.4625 | 5.1287 | 5.2117 | 5.3092 |
| (0, 0.333, −0.25) | 3.0825 | 3.1251 | 3.4707 | 5.1780 | 5.2521 | 5.3491 |
| (0.167, −0.167, 0) | 3.0427 | 3.1094 | 3.4691 | 5.1821 | 5.2717 | 5.3232 |
| (0, 0, 0.25) | 3.0697 | 3.1184 | 3.4656 | 5.1978 | 5.2765 | 5.3132 |
| (0.167, 0.5, −0.25) | 3.0671 | 3.1197 | 3.4447 | 5.1355 | 5.2300 | 5.3143 |
| (0, 0.5, 0.5) | 3.0986 | 3.1586 | 3.4638 | 5.2066 | 5.2771 | 5.3230 |
| (0.167, −0.167, 0.25) | 3.0974 | 3.1000 | 3.4638 | 5.2380 | 5.2838 | 5.3043 |
| (0.167, 0.167, 0) | 3.0330 | 3.0963 | 3.4635 | 5.1595 | 5.2365 | 5.3376 |
| (0.167, −0.333, 0.25) | 3.0746 | 3.1262 | 3.4629 | 5.2249 | 5.2594 | 5.3318 |
| (0.167, 0.167, −0.25) | 3.0861 | 3.1040 | 3.4619 | 5.1783 | 5.2664 | 5.3456 |
| (0.167, 0.333, 0) | 3.0360 | 3.0935 | 3.4518 | 5.1407 | 5.2061 | 5.3079 |
| (0, 0.333, 0.5) | 3.0921 | 3.1613 | 3.4595 | 5.2108 | 5.2779 | 5.3250 |
| (0.167, 0.5, 0) | 3.0347 | 3.1119 | 3.4485 | 5.1413 | 5.2008 | 5.3054 |
| (0, 0.5, 0.25) | 3.0674 | 3.1367 | 3.4588 | 5.1543 | 5.2263 | 5.3169 |
| (0.167, −0.333, −0.25) | 3.0614 | 3.1240 | 3.4381 | 5.1419 | 5.2342 | 5.3166 |
| (0.167, −0.333, 0) | 3.0350 | 3.1174 | 3.4570 | 5.1603 | 5.2297 | 5.3258 |
| (0.167, 0, −0.25) | 3.0699 | 3.1133 | 3.4564 | 5.1894 | 5.2756 | 5.3169 |
| (0.167, 0.333, −0.25) | 3.0772 | 3.1112 | 3.4562 | 5.1509 | 5.2467 | 5.3345 |
| (0.167, 0, 0.25) | 3.0768 | 3.1132 | 3.4561 | 5.2304 | 5.2725 | 5.3017 |
| (0.167, 0.5, 0.25) | 3.0648 | 3.1382 | 3.4549 | 5.2061 | 5.2367 | 5.3348 |
| (0.167, 0.333, 0.5) | 3.0854 | 3.1631 | 3.4535 | 5.2158 | 5.2781 | 5.3361 |
| (0.167, 0.5, 0.5) | 3.0872 | 3.1585 | 3.4533 | 5.1923 | 5.2790 | 5.3355 |
| (0, 0.167, 0.25) | 3.0651 | 3.1237 | 3.4532 | 5.1696 | 5.2452 | 5.3178 |
| (0, 0.333, 0.25) | 3.0684 | 3.1316 | 3.4500 | 5.1504 | 5.2235 | 5.3080 |
| (0, 0.167, 0.5) | 3.0718 | 3.1677 | 3.4500 | 5.2215 | 5.2765 | 5.3265 |
| (0.333, 0, 0) | 3.0423 | 3.0857 | 3.4489 | 5.2066 | 5.2599 | 5.3250 |
| (0.333, −0.167, 0) | 3.0422 | 3.0903 | 3.4485 | 5.2185 | 5.2766 | 5.3052 |
| (0.167, 0.167, 0.25) | 3.0716 | 3.1181 | 3.4478 | 5.2095 | 5.2466 | 5.3107 |
| (0.167, 0.333, 0.25) | 3.0707 | 3.1303 | 3.4474 | 5.1982 | 5.2321 | 5.3179 |
| (0.167, −0.333, 0.5) | 3.0784 | 3.1597 | 3.4461 | 5.1866 | 5.2817 | 5.3411 |
| (0.167, 0.167, 0.5) | 3.0740 | 3.1682 | 3.4460 | 5.2387 | 5.2810 | 5.3229 |
| (0, 0, 0.5) | 3.0661 | 3.1695 | 3.4449 | 5.2292 | 5.2726 | 5.3268 |
| (0.167, −0.167, −0.25) | 3.0587 | 3.1217 | 3.4442 | 5.1667 | 5.2597 | 5.3171 |
| (0.333, 0.167, 0) | 3.0272 | 3.0764 | 3.4421 | 5.1909 | 5.2383 | 5.3277 |
| (0.333, −0.333, 0) | 3.0387 | 3.0960 | 3.4414 | 5.2096 | 5.2551 | 5.3189 |
| (0.333, 0.5, −0.25) | 3.0593 | 3.1081 | 3.4253 | 5.1595 | 5.2448 | 5.3343 |
| (0.333, 0.333, −0.25) | 3.0520 | 3.1052 | 3.4320 | 5.1605 | 5.2542 | 5.3370 |
| (0.333, −0.167, 0.25) | 3.0802 | 3.1040 | 3.4392 | 5.2495 | 5.2766 | 5.3008 |
| (0.333, −0.333, 0.25) | 3.0659 | 3.1109 | 3.4389 | 5.2368 | 5.2791 | 5.3090 |
| (0.167, −0.167, 0.5) | 3.0641 | 3.1665 | 3.4384 | 5.2011 | 5.2813 | 5.3437 |
| (0.333, 0, −0.25) | 3.0647 | 3.1058 | 3.4384 | 5.1953 | 5.2698 | 5.3339 |
| (0.333, 0.167, −0.25) | 3.0598 | 3.1061 | 3.4383 | 5.1763 | 5.2649 | 5.3505 |
| (0.167, 0, 0.5) | 3.0681 | 3.1691 | 3.4382 | 5.2280 | 5.2806 | 5.3293 |
| (0.333, 0, 0.25) | 3.0749 | 3.1096 | 3.4372 | 5.2557 | 5.2645 | 5.3041 |
| (0.333, 0.5, 0.25) | 3.0608 | 3.1188 | 3.4371 | 5.2273 | 5.2746 | 5.3217 |
| (0.5, 0, 0) | 3.0492 | 3.0760 | 3.4369 | 5.2266 | 5.2563 | 5.2985 |
| (0.333, 0.333, 0.25) | 3.0611 | 3.1163 | 3.4351 | 5.2283 | 5.2791 | 5.3019 |
| (0.333, 0.333, 0) | 3.0348 | 3.0702 | 3.4350 | 5.1861 | 5.2221 | 5.3248 |
| (0.333, 0.167, 0.25) | 3.0610 | 3.1105 | 3.4349 | 5.2426 | 5.2687 | 5.3021 |
| (0.333, 0.5, 0) | 3.0412 | 3.0905 | 3.4348 | 5.1936 | 5.2270 | 5.3347 |
| (0.333, 0.333, 0.5) | 3.0569 | 3.1650 | 3.4346 | 5.2013 | 5.2875 | 5.3362 |
| (0.5, 0.167, 0) | 3.0380 | 3.0717 | 3.4344 | 5.2295 | 5.2570 | 5.2930 |
| (0.333, 0.167, 0.5) | 3.0543 | 3.1686 | 3.4324 | 5.2229 | 5.2864 | 5.3264 |
| (0.333, −0.167, −0.25) | 3.0551 | 3.1118 | 3.4315 | 5.1928 | 5.2705 | 5.3141 |
| (0.333, 0.5, 0.5) | 3.0588 | 3.1608 | 3.4309 | 5.1855 | 5.2933 | 5.3379 |
| (0.5, 0.333, 0) | 3.0479 | 3.0626 | 3.4301 | 5.2245 | 5.2671 | 5.2895 |
| (0.5, 0, 0.25) | 3.0587 | 3.1092 | 3.4288 | 5.2167 | 5.2705 | 5.3373 |
| (0.5, 0.5, 0) | 3.0469 | 3.0671 | 3.4282 | 5.2190 | 5.2683 | 5.2996 |
| (0.5, 0.167, 0.25) | 3.0441 | 3.1089 | 3.4274 | 5.2243 | 5.2776 | 5.3135 |
| (0.333, −0.333, −0.25) | 3.0543 | 3.1144 | 3.4246 | 5.1733 | 5.2514 | 5.3318 |
| (0.333, 0, 0.5) | 3.0571 | 3.1688 | 3.4268 | 5.2223 | 5.2912 | 5.3236 |
| (0.5, 0.167, −0.25) | 3.0544 | 3.1071 | 3.4262 | 5.2044 | 5.2743 | 5.3301 |
| (0.333, −0.333, 0.5) | 3.0572 | 3.1624 | 3.4248 | 5.1862 | 5.2946 | 5.3399 |
| (0.5, 0.333, 0.25) | 3.0407 | 3.1106 | 3.4241 | 5.2146 | 5.2781 | 5.3181 |
| (0.333, −0.167, 0.5) | 3.0551 | 3.1679 | 3.4228 | 5.2018 | 5.2920 | 5.3366 |
| (0.5, 0.333, −0.25) | 3.0432 | 3.1024 | 3.4224 | 5.2003 | 5.2745 | 5.3177 |
| (0.5, 0, 0.5) | 3.0409 | 3.1693 | 3.4216 | 5.2192 | 5.2929 | 5.3191 |
| (0.5, 0.5, 0.25) | 3.0475 | 3.1065 | 3.4216 | 5.2045 | 5.2687 | 5.3265 |
| (0.5, 0.167, 0.5) | 3.0368 | 3.1694 | 3.4208 | 5.2099 | 5.2943 | 5.3268 |
| (0.5, 0.333, 0.5) | 3.0341 | 3.1652 | 3.4194 | 5.1959 | 5.2989 | 5.3272 |
| (0.5, 0.5, 0.5) | 3.0374 | 3.1619 | 3.4188 | 5.1901 | 5.3055 | 5.3213 |

BoltzTraP2 returned 3.4834 eV for the valence band's top and 5.1171 eV for the conduction band's bottom. Their difference is a gap of 1.634 eV, against 1.643 eV in the run that relaxed the cell, which had rVV10 and other settings. A semilocal gap is too narrow, and a hybrid functional widens it by mixing in exact exchange. In separate runs in our DFT code, the dielectric-dependent hybrid of r²SCAN made this state's gap 1.199 eV wider than r²SCAN did, so for transport the two sides were moved that much further apart. That matters only for carriers that heat excites across it, and leaves the masses as they are.

A series can swing between its points, so 40 further k-points beside the edges were calculated and kept out of the fit:

| k | V1 calculated | V1 fitted | C1 calculated | C1 fitted |
| --- | --- | --- | --- | --- |
| (−0.012, −0.012, 0.007) | 3.4832 | 3.4833 | 5.1706 | 5.1706 |
| (−0.009, 0.045, −0.039) | 3.4831 | 3.4831 | 5.1716 | 5.1718 |
| (0.032, −0.031, −0.024) | 3.4823 | 3.4823 | 5.1705 | 5.1703 |
| (0.059, 0.106, −0.102) | 3.4792 | 3.4792 | 5.1694 | 5.1687 |
| (−0.012, 0.155, 0.007) | 3.4770 | 3.4770 | 5.1574 | 5.1573 |
| (−0.009, 0.212, −0.039) | 3.4753 | 3.4753 | 5.1527 | 5.1529 |
| (0.032, 0.136, −0.024) | 3.4787 | 3.4787 | 5.1596 | 5.1595 |
| (0.059, 0.273, −0.102) | 3.4699 | 3.4699 | 5.1438 | 5.1433 |
| (−0.012, 0.155, −0.243) | 3.4747 | 3.4747 | 5.2042 | 5.2043 |
| (−0.009, 0.212, −0.289) | 3.4722 | 3.4720 | 5.2101 | 5.2091 |
| (0.032, 0.136, −0.274) | 3.4708 | 3.4707 | 5.2056 | 5.2050 |
| (0.059, 0.273, −0.352) | 3.4670 | 3.4667 | 5.2047 | 5.2039 |
| (−0.012, 0.321, 0.007) | 3.4632 | 3.4631 | 5.1307 | 5.1307 |
| (−0.009, 0.378, −0.039) | 3.4615 | 3.4615 | 5.1272 | 5.1273 |
| (0.032, 0.302, −0.024) | 3.4655 | 3.4654 | 5.1329 | 5.1328 |
| (0.059, 0.439, −0.102) | 3.4569 | 3.4569 | 5.1230 | 5.1227 |
| (−0.012, 0.321, −0.243) | 3.4717 | 3.4716 | 5.1811 | 5.1813 |
| (−0.009, 0.378, −0.289) | 3.4683 | 3.4682 | 5.1840 | 5.1839 |
| (0.032, 0.302, −0.274) | 3.4708 | 3.4707 | 5.1828 | 5.1826 |
| (0.059, 0.439, −0.352) | 3.4625 | 3.4624 | 5.1762 | 5.1765 |
| (−0.012, 0.488, 0.007) | 3.4556 | 3.4557 | 5.1172 | 5.1172 |
| (−0.009, −0.455, −0.039) | 3.4555 | 3.4555 | 5.1185 | 5.1185 |
| (0.032, 0.469, −0.024) | 3.4557 | 3.4557 | 5.1178 | 5.1178 |
| (0.059, −0.394, −0.102) | 3.4529 | 3.4527 | 5.1234 | 5.1229 |
| (0.155, −0.012, 0.007) | 3.4738 | 3.4739 | 5.1825 | 5.1827 |
| (0.158, 0.045, −0.039) | 3.4720 | 3.4720 | 5.1741 | 5.1730 |
| (0.199, −0.031, −0.024) | 3.4682 | 3.4681 | 5.1863 | 5.1855 |
| (0.226, 0.106, −0.102) | 3.4598 | 3.4598 | 5.1698 | 5.1677 |
| (0.155, 0.321, 0.007) | 3.4534 | 3.4535 | 5.1401 | 5.1401 |
| (0.158, 0.378, −0.039) | 3.4510 | 3.4510 | 5.1329 | 5.1328 |
| (0.199, 0.302, −0.024) | 3.4506 | 3.4507 | 5.1462 | 5.1459 |
| (0.226, 0.439, −0.102) | 3.4410 | 3.4410 | 5.1402 | 5.1401 |
| (0.155, 0.488, 0.007) | 3.4494 | 3.4494 | 5.1387 | 5.1387 |
| (0.158, −0.455, −0.039) | 3.4485 | 3.4485 | 5.1364 | 5.1362 |
| (0.199, 0.469, −0.024) | 3.4448 | 3.4448 | 5.1441 | 5.1441 |
| (0.226, −0.394, −0.102) | 3.4409 | 3.4408 | 5.1514 | 5.1514 |
| (0.155, 0.488, −0.243) | 3.4468 | 3.4468 | 5.1348 | 5.1348 |
| (0.158, −0.455, −0.289) | 3.4435 | 3.4436 | 5.1400 | 5.1397 |
| (0.199, 0.469, −0.274) | 3.4432 | 3.4432 | 5.1409 | 5.1409 |
| (0.226, −0.394, −0.352) | 3.4333 | 3.4335 | 5.1523 | 5.1512 |

Over all the bands, weighted by how near each level is to its edge, the root mean square miss is 1.2 meV. The series doesn't overshoot the calculated edges.

### Valleys and band edges

A valley is a minimum of a band's distance from the gap. Minima with a barrier of under 15 meV between them count as one valley, which is placed at a point of symmetry if it holds one, and its depth is that of its lowest point. These lie within 0.3 eV of their edge. Copies are those that symmetry makes, less any that are joined in that way, and more copies or bands hold more carriers at the same energy.

| Carriers | k | Depth (eV) | Copies | Bands |
| --- | --- | --- | --- | --- |
| holes | (0, 0, 0) | 0.000 | 1 | 1 |
| electrons | (0, 0.5, 0) | 0.000 | 1 | 1 |
| electrons | (0, 0.5, 0) | 0.076 | 1 | 1 |
| electrons | (0.5, 0, 0) | 0.170 | 1 | 1 |
| electrons | (0, 0.5, 0) | 0.174 | 1 | 1 |
| electrons | (0.312, 0.479, 0.208) | 0.220 | 2 | 1 |
| electrons | (0.5, 0.5, 0) | 0.249 | 1 | 1 |

The highest valence band is 0.06 eV wide among the calculated points, and the lowest conduction band 0.14 eV.

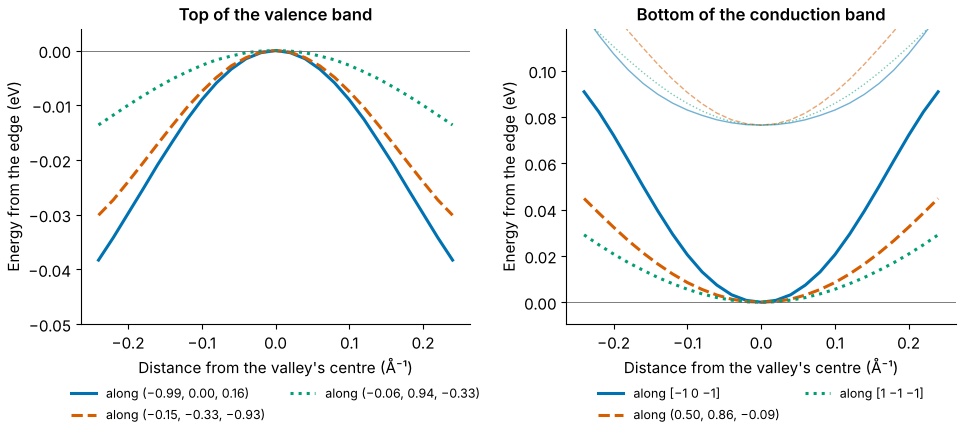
The interpolated bands of KTlV6Ag2Au2O18 (F1) near each edge, in r²SCAN, along the three principal axes of that side's conductivity. Thick lines are the band at the edge, and thin ones any of the next three that come into view. The two panels have their own scales.

The band at the holes' edge, in eV from that edge, through k = (0, 0, 0):

| Distance (Å⁻¹) | Along (−0.99, 0.00, 0.16) | Along (−0.15, −0.33, −0.93) | Along (−0.06, 0.94, −0.33) |
| --- | --- | --- | --- |
| −0.24 | −0.0383 | −0.0301 | −0.0136 |
| −0.22 | −0.0342 | −0.0273 | −0.0118 |
| −0.20 | −0.0298 | −0.0240 | −0.0100 |
| −0.18 | −0.0254 | −0.0206 | −0.0083 |
| −0.16 | −0.0209 | −0.0171 | −0.0067 |
| −0.14 | −0.0167 | −0.0137 | −0.0052 |
| −0.12 | −0.0126 | −0.0104 | −0.0039 |
| −0.10 | −0.0090 | −0.0075 | −0.0027 |
| −0.08 | −0.0059 | −0.0049 | −0.0017 |
| −0.06 | −0.0034 | −0.0028 | −0.0010 |
| −0.04 | −0.0015 | −0.0013 | −0.0004 |
| −0.02 | −0.0004 | −0.0003 | −0.0001 |
| 0.00 | 0.0000 | 0.0000 | 0.0000 |
| 0.02 | −0.0004 | −0.0003 | −0.0001 |
| 0.04 | −0.0015 | −0.0013 | −0.0004 |
| 0.06 | −0.0034 | −0.0028 | −0.0010 |
| 0.08 | −0.0059 | −0.0049 | −0.0017 |
| 0.10 | −0.0090 | −0.0075 | −0.0027 |
| 0.12 | −0.0126 | −0.0104 | −0.0039 |
| 0.14 | −0.0167 | −0.0137 | −0.0052 |
| 0.16 | −0.0209 | −0.0171 | −0.0067 |
| 0.18 | −0.0254 | −0.0206 | −0.0083 |
| 0.20 | −0.0298 | −0.0240 | −0.0100 |
| 0.22 | −0.0342 | −0.0273 | −0.0118 |
| 0.24 | −0.0383 | −0.0301 | −0.0136 |

Its rise is its mean move away from the gap at ±0.04 Å⁻¹, and a parabola has m/mₑ = 3.81 eV Å² × k² over that rise. These masses are the fitted series' at this one point, and the next section's average over all the warm carriers. A rise that is smaller than the fit's miss of 1.2 meV gives only a rough one.

| Along | Rise (meV) | Mass (mₑ) |
| --- | --- | --- |
| (−0.99, 0.00, 0.16) | 1.50 | 4.1 |
| (−0.15, −0.33, −0.93) | 1.30 | 4.7 |
| (−0.06, 0.94, −0.33) | 0.40 | 15 |

The band at the electrons' edge, in eV from that edge, through k = (0, 0.5, 0):

| Distance (Å⁻¹) | Along [−1 0 −1] | Along (0.50, 0.86, −0.09) | Along [1 −1 −1] |
| --- | --- | --- | --- |
| −0.24 | 0.0909 | 0.0448 | 0.0291 |
| −0.22 | 0.0822 | 0.0385 | 0.0248 |
| −0.20 | 0.0721 | 0.0324 | 0.0208 |
| −0.18 | 0.0612 | 0.0266 | 0.0171 |
| −0.16 | 0.0501 | 0.0213 | 0.0138 |
| −0.14 | 0.0394 | 0.0165 | 0.0107 |
| −0.12 | 0.0294 | 0.0122 | 0.0080 |
| −0.10 | 0.0205 | 0.0085 | 0.0056 |
| −0.08 | 0.0131 | 0.0055 | 0.0036 |
| −0.06 | 0.0074 | 0.0031 | 0.0020 |
| −0.04 | 0.0032 | 0.0013 | 0.0009 |
| −0.02 | 0.0008 | 0.0003 | 0.0002 |
| 0.00 | 0.0000 | 0.0000 | 0.0000 |
| 0.02 | 0.0008 | 0.0003 | 0.0002 |
| 0.04 | 0.0032 | 0.0013 | 0.0009 |
| 0.06 | 0.0074 | 0.0031 | 0.0020 |
| 0.08 | 0.0131 | 0.0055 | 0.0036 |
| 0.10 | 0.0205 | 0.0085 | 0.0056 |
| 0.12 | 0.0294 | 0.0122 | 0.0080 |
| 0.14 | 0.0394 | 0.0165 | 0.0107 |
| 0.16 | 0.0501 | 0.0213 | 0.0138 |
| 0.18 | 0.0612 | 0.0266 | 0.0171 |
| 0.20 | 0.0721 | 0.0324 | 0.0208 |
| 0.22 | 0.0822 | 0.0385 | 0.0248 |
| 0.24 | 0.0909 | 0.0448 | 0.0291 |

Its rises and masses are found in the same way. A rise that is smaller than the fit's miss gives only a rough mass.

| Along | Rise (meV) | Mass (mₑ) |
| --- | --- | --- |
| [−1 0 −1] | 3.20 | 1.9 |
| (0.50, 0.86, −0.09) | 1.30 | 4.7 |
| [1 −1 −1] | 0.90 | 6.8 |

### Effective masses

The mass that counts for conduction averages over every valley and band that the carriers occupy. With one time τ between collisions, σ = ne²τ/m, so the calculated σ/τ and n give the tensor 1/m without any knowledge of τ.

For holes at 300 K, BoltzTraP2 returned these densities and conductivities, with σ/τ in 10¹⁶ S/(m s):

| Fermi level into the band (eV) | Holes per cm³ | xx | xy | xz | yy | yz | zz |
| --- | --- | --- | --- | --- | --- | --- | --- |
| −0.280 | 1.27×10¹⁶ | 0.0025 | 0.0001 | −0.0002 | 0.0005 | 0.0003 | 0.0012 |
| −0.260 | 2.76×10¹⁶ | 0.0053 | 0.0001 | −0.0004 | 0.0010 | 0.0006 | 0.0027 |
| −0.240 | 5.97×10¹⁶ | 0.0115 | 0.0003 | −0.0010 | 0.0022 | 0.0013 | 0.0058 |
| −0.220 | 1.29×10¹⁷ | 0.0250 | 0.0006 | −0.0021 | 0.0049 | 0.0029 | 0.0125 |
| −0.200 | 2.81×10¹⁷ | 0.0542 | 0.0012 | −0.0045 | 0.0106 | 0.0062 | 0.0271 |
| −0.180 | 6.08×10¹⁷ | 0.1173 | 0.0027 | −0.0099 | 0.0229 | 0.0134 | 0.0586 |
| −0.160 | 1.32×10¹⁸ | 0.2542 | 0.0058 | −0.0213 | 0.0495 | 0.0291 | 0.1270 |
| −0.140 | 2.85×10¹⁸ | 0.5501 | 0.0125 | −0.0462 | 0.1072 | 0.0630 | 0.2747 |
| −0.120 | 6.17×10¹⁸ | 1.1883 | 0.0269 | −0.0996 | 0.2313 | 0.1358 | 0.5930 |
| −0.100 | 1.33×10¹⁹ | 2.5565 | 0.0579 | −0.2136 | 0.4967 | 0.2915 | 1.2740 |
| −0.080 | 2.86×10¹⁹ | 5.4535 | 0.1231 | −0.4527 | 1.0552 | 0.6185 | 2.7094 |
| −0.060 | 6.09×10¹⁹ | 11.4260 | 0.2565 | −0.9356 | 2.1922 | 1.2811 | 5.6407 |

Between those rows, the 1.0×10¹⁷ holes per cm³ of a net doping of 10¹⁷ have this σ/τ, in the same unit:

```
    0.019303     0.000438    -0.001622
    0.000438     0.003763     0.002212
   -0.001622     0.002212     0.009644
```

Dividing by ne²/mₑ = 0.2818, also in that unit, gives 1/m in 1/mₑ:

```
    0.06850     0.00155    -0.00576
    0.00155     0.01335     0.00785
   -0.00576     0.00785     0.03422
```

Its principal masses are 14 along (0.99, 0.00, −0.16), 28 along (0.15, 0.33, 0.93) and over 30 along (−0.06, 0.94, −0.33). The conductivity mass of grains side by side is their harmonic mean, 25.8 mₑ. The Fermi level lies 0.227 eV from the edge, inside the gap, where one parabolic band of free electrons would hold 3.90×10¹⁵ per cm³. The density-of-states mass is therefore (1.00×10¹⁷/3.90×10¹⁵)^(2/3) = 8.69 mₑ.

With four different tenths of the k-points left out of the fit, though never the two at the edges, the conductivity mass is 25.86, 25.82, 25.91 and 25.92. Its largest change, 0.076 mₑ, is taken as the error from the sampling.

For electrons at 300 K, BoltzTraP2 returned these densities and conductivities, with σ/τ in 10¹⁶ S/(m s):

| Fermi level into the band (eV) | Electrons per cm³ | xx | xy | xz | yy | yz | zz |
| --- | --- | --- | --- | --- | --- | --- | --- |
| −0.253 | 1.47×10¹⁶ | 0.0067 | −0.0005 | 0.0045 | 0.0052 | −0.0021 | 0.0104 |
| −0.233 | 3.18×10¹⁶ | 0.0146 | −0.0010 | 0.0098 | 0.0112 | −0.0044 | 0.0226 |
| −0.213 | 6.90×10¹⁶ | 0.0316 | −0.0022 | 0.0212 | 0.0242 | −0.0096 | 0.0489 |
| −0.193 | 1.50×10¹⁷ | 0.0685 | −0.0048 | 0.0459 | 0.0526 | −0.0209 | 0.1061 |
| −0.173 | 3.24×10¹⁷ | 0.1485 | −0.0103 | 0.0996 | 0.1139 | −0.0453 | 0.2299 |
| −0.153 | 7.03×10¹⁷ | 0.3218 | −0.0223 | 0.2157 | 0.2467 | −0.0981 | 0.4980 |
| −0.133 | 1.52×10¹⁸ | 0.6965 | −0.0484 | 0.4668 | 0.5341 | −0.2124 | 1.0782 |
| −0.113 | 3.29×10¹⁸ | 1.5053 | −0.1047 | 1.0089 | 1.1542 | −0.4597 | 2.3307 |
| −0.093 | 7.11×10¹⁸ | 3.2418 | −0.2264 | 2.1727 | 2.4861 | −0.9924 | 5.0224 |
| −0.073 | 1.53×10¹⁹ | 6.9303 | −0.4878 | 4.6445 | 5.3164 | −2.1328 | 10.7502 |
| −0.053 | 3.25×10¹⁹ | 14.5922 | −1.0441 | 9.7779 | 11.2018 | −4.5406 | 22.6937 |
| −0.033 | 6.77×10¹⁹ | 29.8216 | −2.2039 | 19.9751 | 22.9271 | −9.4852 | 46.6195 |

Between those rows, the 1.0×10¹⁷ electrons per cm³ of a net doping of 10¹⁷ have this σ/τ, in the same unit:

```
    0.045801    -0.003177     0.030699
   -0.003177     0.035114    -0.013957
    0.030699    -0.013957     0.070883
```

Dividing by ne²/mₑ = 0.2818, also in that unit, gives 1/m in 1/mₑ:

```
    0.16253    -0.01127     0.10894
   -0.01127     0.12461    -0.04953
    0.10894    -0.04953     0.25154
```

Its principal masses are 3.0 along [1 0 1], 8.1 along (0.50, 0.86, −0.09) and 13 along [1 −1 −1]. The conductivity mass of grains side by side is their harmonic mean, 5.57 mₑ. The Fermi level lies 0.203 eV from the edge, inside the gap, where one parabolic band of free electrons would hold 9.70×10¹⁵ per cm³. The density-of-states mass is therefore (1.00×10¹⁷/9.70×10¹⁵)^(2/3) = 4.74 mₑ.

With four different tenths of the k-points left out of the fit, though never the two at the edges, the conductivity mass is 5.605, 5.548, 5.520 and 5.565. Its largest change, 0.049 mₑ, is taken as the error from the sampling. BoltzTraP2's four fits and sums, for both carriers, took 21 s on 4 CPUs (AMD EPYC).

Hotter carriers reach further from the edge, where a band is no longer a parabola and other valleys begin:

| Carriers | T (K) | Lightest | Middle | Heaviest | Conductivity mass | Density-of-states mass |
| --- | --- | --- | --- | --- | --- | --- |
| holes | 300 | 14.4 | 27.7 | over 30 | 25.8 | 8.69 |
| holes | 600 | 28.7 | over 30 | over 30 | over 30 | 6.62 |
| holes | 900 | over 30 | over 30 | over 30 | over 30 | 5.23 |
| electrons | 300 | 2.98 | 8.11 | 12.5 | 5.57 | 4.74 |
| electrons | 600 | 6.19 | 15.9 | 23.8 | 11.3 | 5.41 |
| electrons | 900 | 10.7 | 25.4 | over 30 | 18.8 | 5.67 |

### Polarons

A carrier in a polar crystal polarises the ions round it, and drags that cloud along. The coupling comes from the gap between the electronic permittivity ε∞ and the static one ε₀, which were calculated with the infrared response:

```
    5.587     0.194     0.106
    0.194     5.830    -0.106
    0.106    -0.106     6.122
```

```
   13.292     0.942    -1.998
    0.942    16.153    -2.116
   -1.998    -2.116    20.909
```

For long waves along x, y and z the longitudinal modes are the zeros of ε(ω), and each contributes a part of 1/ε∞ − 1/ε₀, here divided by three for the mean over the directions. The strongest are:

| Wave along | Energy (meV) | Frequency (THz) | Part of 1/ε∞ − 1/ε₀ |
| --- | --- | --- | --- |
| x | 68.0 | 16.43 | 0.0068 |
| y | 66.3 | 16.04 | 0.0052 |
| z | 81.8 | 19.78 | 0.0044 |
| z | 95.2 | 23.02 | 0.0039 |
| z | 83.7 | 20.24 | 0.0033 |
| y | 117.0 | 28.29 | 0.0029 |
| z | 42.1 | 10.17 | 0.0026 |
| y | 113.6 | 27.47 | 0.0023 |
| x | 102.4 | 24.76 | 0.0022 |
| z | 93.3 | 22.56 | 0.0021 |
| x | 116.8 | 28.24 | 0.0021 |
| z | 80.6 | 19.48 | 0.0020 |
| z | 85.4 | 20.65 | 0.0019 |
| x | 5.2 | 1.25 | 0.0018 |
| z | 92.1 | 22.26 | 0.0015 |
| y | 16.2 | 3.92 | 0.0013 |
| z | 101.1 | 24.45 | 0.0013 |
| z | 93.2 | 22.54 | 0.0012 |
| y | 19.7 | 4.76 | 0.0012 |
| y | 12.2 | 2.94 | 0.0011 |
| y | 94.0 | 22.73 | 0.0011 |
| z | 109.1 | 26.38 | 0.0011 |
| x | 5.2 | 1.27 | 0.0010 |
| z | 83.0 | 20.07 | 0.0010 |
| z | 88.9 | 21.50 | 0.0010 |
| z | 97.3 | 23.53 | 0.0010 |
| y | 118.0 | 28.53 | 0.0010 |
| z | 107.3 | 25.95 | 0.0009 |
| y | 40.5 | 9.80 | 0.0009 |
| z | 96.6 | 23.36 | 0.0009 |

All of them add up to 0.1096. They are replaced by the one phonon that a slow carrier would absorb as often, which is 33.0 meV at 300 K.

For holes, with their conductivity mass at 300 K, Fröhlich's coupling is α = (1/ε∞ − 1/ε₀) √(m Ry/ħω) = 0.1096 × √(25.8 × 13.606/0.0330) = 11.32. Feynman's model ties the carrier by a spring to a second particle that stands for the cloud, and chooses its two frequencies v and w, in units of ω, to make the energy least. At 0 K they are 16.43 and 1.15, which binds the polaron by 543 meV. At 300 K the free energy is least for 20.60 and 2.09. The length √(ħ/mω) is 3.0 Å, so the radius is 3.0 × √(3v/(2(v² − w²))) = 0.81 Å. That is under 5 Å, no more than a few bonds, so the continuum fails: its binding isn't to be believed, and its mass and mobility aren't given. Such a carrier is likely to trap itself on one site and move by hopping.

For electrons, with their conductivity mass at 300 K, Fröhlich's coupling is α = (1/ε∞ − 1/ε₀) √(m Ry/ħω) = 0.1096 × √(5.57 × 13.606/0.0330) = 5.26. Feynman's model ties the carrier by a spring to a second particle that stands for the cloud, and chooses its two frequencies v and w, in units of ω, to make the energy least. At 0 K they are 4.16 and 2.07, which binds the polaron by 190 meV. At 300 K the free energy is least for 8.53 and 3.88. The length √(ħ/mω) is 6.4 Å, so the radius is 6.4 × √(3v/(2(v² − w²))) = 3.0 Å. That is under 5 Å, no more than a few bonds, so the continuum fails: its binding isn't to be believed, and its mass and mobility aren't given. Such a carrier is likely to trap itself on one site and move by hopping.

| Carriers | T (K) | Phonon (meV) | α | v | w | Radius (Å) |
| --- | --- | --- | --- | --- | --- | --- |
| holes | 300 | 33.0 | 11.32 | 20.60 | 2.09 | 0.81 |
| holes | 600 | 36.2 | 10.81 | 22.51 | 4.74 | 0.75 |
| holes | 900 | 36.5 | 10.76 | 26.74 | 8.25 | 0.71 |
| electrons | 300 | 33.0 | 5.26 | 8.53 | 3.88 | 3.0 |
| electrons | 600 | 36.2 | 5.02 | 12.83 | 7.55 | 2.6 |
| electrons | 900 | 36.5 | 5.00 | 17.70 | 11.64 | 2.4 |

The model takes one round, parabolic band, with its mass at 300 K in every row, and one phonon, and leaves out the short-range pull of the lattice, which can trap a carrier even where the radius is large.

### The undoped crystal, and its dopants

A band holds carriers as N = 2(m kT/2πħ²)^(3/2) levels at its edge would, with m the density-of-states mass above. Heat then excites nᵢ = √(N_c N_v) exp(−E_g/2kT) of each kind. The gap is 1.634 + 1.199 = 2.833 eV, with the correction from the dielectric-dependent hybrid of r²SCAN, and is kept at its value for atoms at rest. Hybrids differ in how much exact exchange they mix in, and so in the gap. In the calculation of this polymorph's optics, HSE06 widens it by 2.526 − 1.630 = 0.896 eV. That would multiply nᵢ at 300 K by exp((1.199 − 0.896) eV/2kT), which is about 350, and shows how uncertain nᵢ is.

| T (K) | N_c (per cm³) | N_v (per cm³) | E_g/2kT | nᵢ (per cm³) | Fermi level above the valence top (eV) |
| --- | --- | --- | --- | --- | --- |
| 300 | 2.59×10²⁰ | 6.43×10²⁰ | 54.79 | 6.55×10⁻⁴ | 1.428 |
| 600 | 8.94×10²⁰ | 1.21×10²¹ | 27.39 | 1.32×10⁹ | 1.424 |
| 900 | 1.76×10²¹ | 1.56×10²¹ | 18.26 | 1.94×10¹³ | 1.412 |

A singly charged acceptor that kept the band's shape would hold one of its holes as a hydrogen atom does. With the mean static permittivity of 16.78, it is bound by 13.606 eV × 25.8/16.78² = 1250 meV, at a radius of 0.529 Å × 16.78/25.8 = 0.34 Å. That is under 5 Å, too small for this picture, so the real level depends on the dopant and is likely to be deep.

A singly charged donor that kept the band's shape would hold one of its electrons as a hydrogen atom does. With the mean static permittivity of 16.78, it is bound by 13.606 eV × 5.57/16.78² = 269 meV, at a radius of 0.529 Å × 16.78/5.57 = 1.6 Å. That is under 5 Å, too small for this picture, so the real level depends on the dopant and is likely to be deep.

### Limits

A mass's error bar is its largest change when a tenth of the k-points is left out of the fit. That covers the sampling alone, and not the functional or the model. Spin–orbit coupling is left out of F1-3, though heavy elements make up much of a band edge in the run that relaxed the cell, so that side's mass is uncertain. No Boltzmann mobility is given for holes. The holes' conductivity mass is over 3 electron masses, so they would go only about an atomic spacing between collisions, and band transport doesn't describe them. No Boltzmann mobility is given for electrons. The electrons' conductivity mass is over 3 electron masses, so they would go only about an atomic spacing between collisions, and band transport doesn't describe them. Whether the crystal can be doped is a question for its defects.

## The gap against temperature of KTlV6Ag2Au2O18 in polymorph F1

Structure: F1-3 (P1), 60 atoms, which stands for 68% of the polymorph's weight at 300 K; these results are for that ordering alone

Atoms move even at 0 K, and that moves the band edges. The shift is found here by freezing the motion. In a supercell every phonon is given its root mean square amplitude at a temperature, with a random sign, and DFT gives the levels of that one arrangement. Each pattern of signs is calculated forward and reversed, which cancels every term that is odd in the displacements, and several patterns show how much is left of the cross terms between modes. The same signs serve at every temperature. Freezing the atoms is sound between levels that lie far more than a phonon's energy apart, and is rough for closer ones.

The levels are from VASP with r²SCAN+rVV10 at a cutoff of 500 eV. The density is summed at the one wave vector (¼, ¼, ¼) of the supercell, which can split degenerate levels a little, and the wave vectors of the band edges are added with no weight. The weighted point alone sets the Fermi level, so the occupations that VASP prints at the others mean nothing, and the edges are found by counting bands. Only differences from the same supercell at rest are used. A single edge's shift is measured from the cell's mean electrostatic potential, and only the gap's is free of that reference.

### The supercells and their phonons

A displaced supercell samples only the phonons whose waves fit it, so it should be wide in every direction. Among the multiples of the cell of its size, the roundest was taken, and a smaller one to show how much the size matters.

| Supercell | Atoms | Rows, in the cell's vectors | Lengths (Å) | Volume (Å³) |
| --- | --- | --- | --- | --- |
| Main | 120 | 0 1 1; −1 0 −1; −1 −1 0 | 11.65, 11.93, 12.81 | 1616 |
| Small | 60 | 1 0 0; 0 1 0; 0 0 1 | 8.61, 9.82, 10.63 | 808 |

The phonons come from PET-MAD, a potential learned from r²SCAN, which is the one meant here unless another is named, by displacements of 0.02 Å at DFT's lattice. Its atoms were first relaxed, and moved by at most 0.065 Å. The modes are then laid on DFT's own positions. All of that took 191 s of wall time on 16 virtual x86-64 CPUs (AMD EPYC), loading included. The main supercell has 357 modes besides the translations, all real. Their frequencies in THz are:

```
0.82 0.88 0.93 0.94 0.95 1.01 1.03 1.05 1.07 1.14 1.17 1.22 1.28 1.32 1.33 1.37
1.37 1.40 1.43 1.45 1.51 1.53 1.57 1.63 1.67 1.67 1.69 1.72 1.74 1.75 1.77 1.85
1.88 1.90 1.96 1.99 2.01 2.06 2.10 2.12 2.14 2.17 2.23 2.27 2.27 2.31 2.35 2.38
2.40 2.41 2.43 2.44 2.51 2.57 2.63 2.69 2.72 2.79 2.87 2.88 2.92 2.96 2.97 3.04
3.12 3.15 3.17 3.28 3.34 3.35 3.43 3.43 3.47 3.53 3.54 3.59 3.65 3.69 3.73 3.74
3.82 3.84 3.86 3.90 4.02 4.11 4.15 4.19 4.23 4.31 4.33 4.38 4.44 4.46 4.56 4.58
4.59 4.61 4.70 4.72 4.78 4.84 4.85 4.89 5.00 5.01 5.09 5.11 5.14 5.14 5.18 5.20
5.30 5.33 5.41 5.42 5.46 5.46 5.59 5.60 5.64 5.66 5.71 5.75 5.86 5.87 5.92 5.95
6.04 6.12 6.16 6.21 6.24 6.26 6.35 6.39 6.46 6.49 6.56 6.60 6.62 6.64 6.64 6.69
6.77 6.81 6.85 6.89 6.89 6.95 6.98 7.00 7.03 7.10 7.11 7.18 7.24 7.25 7.28 7.34
7.37 7.39 7.54 7.56 7.71 7.74 7.79 7.82 7.88 7.89 7.97 8.06 8.09 8.16 8.35 8.37
8.60 8.60 8.69 8.74 8.79 8.85 8.97 9.04 9.10 9.10 9.25 9.31 9.32 9.38 9.50 9.55
9.59 9.66 9.73 9.74 9.83 9.97 10.01 10.02 10.12 10.17 10.22 10.26 10.34 10.38 10.48 10.57
10.59 10.72 10.81 10.82 10.94 10.94 10.98 11.10 11.13 11.19 11.20 11.25 11.26 11.37 11.41 11.49
11.55 11.55 11.64 11.67 11.70 11.74 11.76 11.89 11.89 11.96 11.98 12.04 12.05 12.13 12.19 12.24
12.27 12.31 12.48 12.54 12.55 12.62 12.75 12.82 12.87 12.88 12.89 12.93 12.99 13.00 13.01 13.08
13.10 13.25 13.26 13.29 13.35 13.39 13.56 13.63 13.68 13.68 13.88 13.93 13.96 14.03 14.04 14.08
14.11 14.20 14.23 14.27 14.32 14.32 14.46 14.54 14.60 14.65 14.95 15.04 15.20 15.29 15.41 17.60
17.92 18.33 18.50 19.21 19.81 19.86 19.98 20.14 20.21 20.52 20.75 20.78 20.92 20.94 21.07 21.19
21.44 21.64 21.67 21.74 21.94 22.20 22.37 22.48 22.65 22.77 22.82 23.12 23.15 23.25 23.40 23.47
23.78 23.83 24.08 24.32 24.41 24.87 24.90 25.11 25.16 25.27 25.29 25.51 25.53 25.75 25.77 25.81
25.93 25.99 26.25 26.37 26.42 26.56 26.59 26.87 27.05 27.05 27.28 27.30 27.31 27.43 27.54 27.77
27.97 28.04 28.11 28.45 28.51
```

A mode of angular frequency ω has the mean square amplitude σ² = (ħ/2ω) coth(ħω/2kT), in coordinates weighted by the square root of the mass. Summed over the modes, that gives each element's root mean square displacement along one axis, in pm:

| T (K) | O | K | V | Ag | Au | Tl |
| --- | --- | --- | --- | --- | --- | --- |
| 0 | 6.1 | 5.9 | 3.8 | 4.7 | 3.6 | 4.5 |
| 75 | 6.6 | 6.8 | 4.3 | 6.6 | 5.4 | 7.7 |
| 150 | 7.8 | 8.7 | 5.2 | 9.0 | 7.3 | 10.7 |
| 300 | 10.1 | 11.8 | 7.0 | 12.5 | 10.3 | 15.0 |
| 600 | 13.9 | 16.6 | 9.7 | 17.7 | 14.5 | 21.2 |

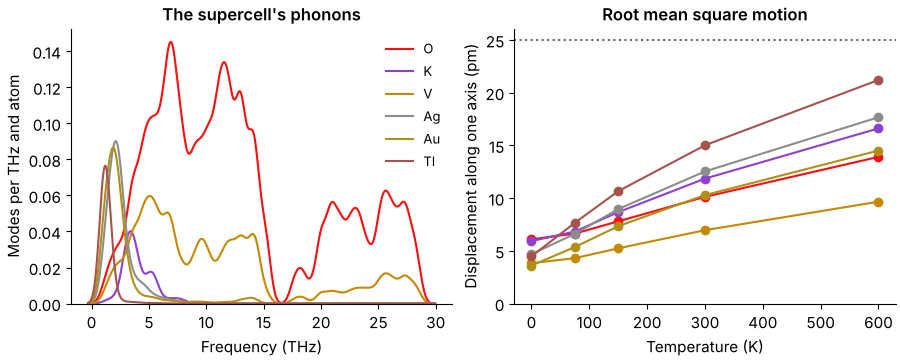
The phonons from which the supercell of 120 atoms is displaced, divided among the elements by their shares of each mode's kinetic energy (left), and each element's harmonic motion (right). Temperatures at which any element passes the dotted line aren't used.

Harmonic motion is taken as a guide only up to 25 pm, and the supercells are displaced as at 0, 300 and 600 K.

### The main supercell, of 120 atoms

At rest its 1144 electrons fill 572 bands. VASP's settings, its cycles and its levels round the gap were:

```
ENCUT = 500
EDIFF = 3.6e-05
NBANDS = 680
ISMEAR = 0
SIGMA = 0.02
METAGGA = R2SCAN
LUSE_VDW = True
BPARAM = 11.95
CPARAM = 0.0093
ISYM = -1
```

```
       N       E                     dE             d eps       ncg     rms          rms(c)
DAV:   1    -0.182643159947E+04   -0.18264E+04   -0.31641E+01  7410   0.311E+01    0.160E+01
DAV:   2    -0.182892665007E+04   -0.24951E+01   -0.22084E+01  7830   0.454E+01    0.270E+01
DAV:   3    -0.182189135223E+04    0.70353E+01   -0.66426E+00  7335   0.303E+01    0.879E+00
DAV:   4    -0.182203986576E+04   -0.14851E+00   -0.14617E+00  8025   0.478E+00    0.864E+00
DAV:   5    -0.182206215056E+04   -0.22285E-01   -0.13314E-01  7905   0.163E+00    0.797E+00
DAV:   6    -0.182238385772E+04   -0.32171E+00   -0.85852E-01  7515   0.589E+00    0.711E+00
DAV:   7    -0.182246212029E+04   -0.78263E-01   -0.36529E-01  7785   0.404E+00    0.675E+00
DAV:   8    -0.182233787816E+04    0.12424E+00   -0.92481E-02  7935   0.192E+00    0.596E+00
DAV:   9    -0.182221541051E+04    0.12247E+00   -0.65378E-02  7620   0.131E+00    0.481E+00
DAV:  10    -0.182214201551E+04    0.73395E-01   -0.42653E-02  7740   0.836E-01    0.387E+00
DAV:  11    -0.182210308510E+04    0.38930E-01   -0.24631E-02  7830   0.569E-01    0.322E+00
DAV:  12    -0.182208521137E+04    0.17874E-01   -0.11465E-02  7965   0.392E-01    0.282E+00
DAV:  13    -0.182206783012E+04    0.17381E-01   -0.84819E-03  7650   0.353E-01    0.239E+00
DAV:  14    -0.182203917618E+04    0.28654E-01   -0.26927E-02  7560   0.681E-01    0.135E+00
DAV:  15    -0.182202513505E+04    0.14041E-01   -0.43505E-02  7650   0.846E-01    0.168E-01
DAV:  16    -0.182202539150E+04   -0.25645E-03   -0.11550E-02  8055   0.446E-01    0.137E-01
DAV:  17    -0.182202559110E+04   -0.19960E-03   -0.15849E-03  6465   0.178E-01    0.105E-01
DAV:  18    -0.182202550516E+04    0.85940E-04   -0.29893E-04  5250   0.921E-02    0.717E-02
DAV:  19    -0.182202556071E+04   -0.55547E-04   -0.95781E-05  3855   0.813E-02    0.938E-02
DAV:  20    -0.182202558640E+04   -0.25698E-04   -0.25740E-04  4695   0.478E-02
   1 F= -.18220256E+04 E0= -.18220256E+04  d E =-.398993E-58
```

```
 k-point     2 :       0.0000    0.0000    0.0000
  band No.  band energies     occupation
    567       3.0206      2.00000
    568       3.0237      2.00000
    569       3.0995      2.00000
    570       3.1465      2.00000
    571       3.4015      2.00000
    572       3.4662      2.00000
    573       5.1527      0.00000
    574       5.1711      0.00000
    575       5.2572      0.00000
    576       5.2877      0.00000
    577       5.3027      0.00000
    578       5.3186      0.00000
 k-point     3 :       0.3333    0.0000   -0.3333
  band No.  band energies     occupation
    567       3.0233      2.00000
    568       3.0279      2.00000
    569       3.0986      2.00000
    570       3.1542      2.00000
    571       3.4034      2.00000
    572       3.4451      2.00000
    573       5.1101      0.00000
    574       5.1910      0.00000
    575       5.1949      0.00000
    576       5.2756      0.00000
    577       5.2894      0.00000
    578       5.3081      0.00000
```

In the supercell's zone the valence edge lies at Γ, and the conduction edge at (0.333, 0, −0.333). The gap at rest is 5.1101 − 3.4662 = 1.6439 eV, the energy is −1822.0256 eV, and the root mean square force 0.006 eV/Å.

Vibrations mix levels that are closer than a phonon's energy, which here reaches 118 meV. So each edge is followed as the mean of a group of levels, cut off at the widest spacing that starts within 100 meV of the edge and ends beyond 35 meV. That is the mean of 2 levels within 0.065 eV for the valence edge, at 3.4339 eV, and one level for the conduction edge, at 5.1101 eV. Their separation at rest is 1.6763 eV, and its change is taken as the gap's shift.

#### Main supercell at 0 K

Pattern 2, forward: 20 cycles, energy −1817.9955 eV, root mean square force 0.882 eV/Å.

```
 k-point     2 :       0.0000    0.0000    0.0000
  band No.  band energies     occupation
    567       3.0717      2.00000
    568       3.1200      2.00000
    569       3.1573      2.00000
    570       3.2054      2.00000
    571       3.3010      2.00000
    572       3.3537      2.00000
    573       5.0923      0.00000
    574       5.1691      0.00000
    575       5.1978      0.00000
    576       5.2490      0.00000
    577       5.2801      0.00000
    578       5.3054      0.00000
 k-point     3 :       0.3333    0.0000   -0.3333
  band No.  band energies     occupation
    567       3.0651      2.00000
    568       3.1370      2.00000
    569       3.1804      2.00000
    570       3.2107      2.00000
    571       3.2901      2.00000
    572       3.3344      2.00000
    573       5.0464      0.00000
    574       5.1471      0.00000
    575       5.2059      0.00000
    576       5.2263      0.00000
    577       5.2553      0.00000
    578       5.2716      0.00000
```

Pattern 2, reversed: 23 cycles, energy −1817.9973 eV, root mean square force 0.888 eV/Å.

```
 k-point     2 :       0.0000    0.0000    0.0000
  band No.  band energies     occupation
    567       3.0649      2.00000
    568       3.1219      2.00000
    569       3.1826      2.00000
    570       3.2297      2.00000
    571       3.5403      2.00000
    572       3.6254      2.00000
    573       5.0245      0.00000
    574       5.0810      0.00000
    575       5.1473      0.00000
    576       5.1784      0.00000
    577       5.1893      0.00000
    578       5.2258      0.00000
 k-point     3 :       0.3333    0.0000   -0.3333
  band No.  band energies     occupation
    567       3.0758      2.00000
    568       3.1301      2.00000
    569       3.1688      2.00000
    570       3.2317      2.00000
    571       3.5393      2.00000
    572       3.6111      2.00000
    573       4.9927      0.00000
    574       5.0788      0.00000
    575       5.1263      0.00000
    576       5.1673      0.00000
    577       5.1861      0.00000
    578       5.2405      0.00000
```

Pattern 3, forward: 31 cycles, energy −1818.0237 eV, root mean square force 0.830 eV/Å.

```
 k-point     2 :       0.0000    0.0000    0.0000
  band No.  band energies     occupation
    567       3.1438      2.00000
    568       3.1800      2.00000
    569       3.2236      2.00000
    570       3.2781      2.00000
    571       3.4683      2.00000
    572       3.5865      2.00000
    573       4.9631      0.00000
    574       5.0382      0.00000
    575       5.0758      0.00000
    576       5.1715      0.00000
    577       5.1831      0.00000
    578       5.2188      0.00000
 k-point     3 :       0.3333    0.0000   -0.3333
  band No.  band energies     occupation
    567       3.1390      2.00000
    568       3.1714      2.00000
    569       3.2448      2.00000
    570       3.2798      2.00000
    571       3.4747      2.00000
    572       3.5714      2.00000
    573       4.9358      0.00000
    574       5.0221      0.00000
    575       5.0759      0.00000
    576       5.1339      0.00000
    577       5.1591      0.00000
    578       5.2062      0.00000
```

Pattern 3, reversed: 26 cycles, energy −1817.9692 eV, root mean square force 0.892 eV/Å.

```
 k-point     2 :       0.0000    0.0000    0.0000
  band No.  band energies     occupation
    567       3.0989      2.00000
    568       3.1655      2.00000
    569       3.2270      2.00000
    570       3.2662      2.00000
    571       3.3658      2.00000
    572       3.4366      2.00000
    573       5.1616      0.00000
    574       5.2139      0.00000
    575       5.2337      0.00000
    576       5.2641      0.00000
    577       5.3156      0.00000
    578       5.3575      0.00000
 k-point     3 :       0.3333    0.0000   -0.3333
  band No.  band energies     occupation
    567       3.1102      2.00000
    568       3.1662      2.00000
    569       3.2356      2.00000
    570       3.2802      2.00000
    571       3.3481      2.00000
    572       3.4103      2.00000
    573       5.1328      0.00000
    574       5.2012      0.00000
    575       5.2216      0.00000
    576       5.2538      0.00000
    577       5.3335      0.00000
    578       5.3526      0.00000
```

| Pattern | Separation, forward (eV) | Reversed (eV) | Their mean (eV) | Less that at rest (meV) | Valence edge's shift (meV) | Conduction edge's shift (meV) |
| --- | --- | --- | --- | --- | --- | --- |
| 2 | 1.7191 | 1.4099 | 1.5645 | −111.8 | +21.2 | −90.5 |
| 3 | 1.4084 | 1.7316 | 1.5700 | −106.3 | +30.5 | −75.8 |

The mean shift of the gap is −109.0 meV, with a standard error of 2.8 meV over the 2 patterns.

#### Main supercell at 300 K

Pattern 2, forward: 18 cycles, energy −1815.5842 eV, root mean square force 0.946 eV/Å.

```
 k-point     2 :       0.0000    0.0000    0.0000
  band No.  band energies     occupation
    567       3.0711      2.00000
    568       3.1144      2.00000
    569       3.1739      2.00000
    570       3.2153      2.00000
    571       3.2964      2.00000
    572       3.3258      2.00000
    573       5.0727      0.00000
    574       5.1426      0.00000
    575       5.1743      0.00000
    576       5.2105      0.00000
    577       5.2434      0.00000
    578       5.2794      0.00000
 k-point     3 :       0.3333    0.0000   -0.3333
  band No.  band energies     occupation
    567       3.0917      2.00000
    568       3.1266      2.00000
    569       3.1680      2.00000
    570       3.2257      2.00000
    571       3.2732      2.00000
    572       3.3142      2.00000
    573       5.0265      0.00000
    574       5.1259      0.00000
    575       5.1699      0.00000
    576       5.1849      0.00000
    577       5.2381      0.00000
    578       5.2480      0.00000
```

Pattern 2, reversed: 18 cycles, energy −1815.7188 eV, root mean square force 0.941 eV/Å.

```
 k-point     2 :       0.0000    0.0000    0.0000
  band No.  band energies     occupation
    567       3.1018      2.00000
    568       3.1482      2.00000
    569       3.2160      2.00000
    570       3.2598      2.00000
    571       3.5570      2.00000
    572       3.6349      2.00000
    573       5.0175      0.00000
    574       5.0502      0.00000
    575       5.1002      0.00000
    576       5.1503      0.00000
    577       5.1755      0.00000
    578       5.1897      0.00000
 k-point     3 :       0.3333    0.0000   -0.3333
  band No.  band energies     occupation
    567       3.1030      2.00000
    568       3.1659      2.00000
    569       3.2061      2.00000
    570       3.2671      2.00000
    571       3.5561      2.00000
    572       3.6193      2.00000
    573       4.9877      0.00000
    574       5.0394      0.00000
    575       5.1041      0.00000
    576       5.1297      0.00000
    577       5.1567      0.00000
    578       5.2001      0.00000
```

| Pattern | Separation, forward (eV) | Reversed (eV) | Their mean (eV) | Less that at rest (meV) | Valence edge's shift (meV) | Conduction edge's shift (meV) |
| --- | --- | --- | --- | --- | --- | --- |
| 2 | 1.7154 | 1.3918 | 1.5536 | −122.7 | +19.7 | −103.0 |

The mean shift of the gap is −122.7 meV, from one pattern.

#### Main supercell at 600 K

Pattern 1, forward: 18 cycles, energy −1810.7557 eV, root mean square force 1.132 eV/Å.

```
 k-point     2 :       0.0000    0.0000    0.0000
  band No.  band energies     occupation
    567       3.0552      2.00000
    568       3.0857      2.00000
    569       3.1476      2.00000
    570       3.2532      2.00000
    571       3.3217      2.00000
    572       3.4063      2.00000
    573       4.9046      0.00000
    574       4.9888      0.00000
    575       4.9978      0.00000
    576       5.0240      0.00000
    577       5.0871      0.00000
    578       5.2216      0.00000
 k-point     3 :       0.3333    0.0000   -0.3333
  band No.  band energies     occupation
    567       3.0706      2.00000
    568       3.0987      2.00000
    569       3.1360      2.00000
    570       3.2506      2.00000
    571       3.3207      2.00000
    572       3.4155      2.00000
    573       4.8921      0.00000
    574       4.9795      0.00000
    575       4.9961      0.00000
    576       5.0248      0.00000
    577       5.0644      0.00000
    578       5.1819      0.00000
```

Pattern 1, reversed: 25 cycles, energy −1811.3550 eV, root mean square force 1.090 eV/Å.

```
 k-point     2 :       0.0000    0.0000    0.0000
  band No.  band energies     occupation
    567       3.2166      2.00000
    568       3.2379      2.00000
    569       3.2586      2.00000
    570       3.4189      2.00000
    571       3.7132      2.00000
    572       3.8497      2.00000
    573       4.7423      0.00000
    574       4.9823      0.00000
    575       5.1279      0.00000
    576       5.2114      0.00000
    577       5.2228      0.00000
    578       5.2605      0.00000
 k-point     3 :       0.3333    0.0000   -0.3333
  band No.  band energies     occupation
    567       3.2016      2.00000
    568       3.2638      2.00000
    569       3.2846      2.00000
    570       3.4209      2.00000
    571       3.7165      2.00000
    572       3.8367      2.00000
    573       4.7385      0.00000
    574       4.9759      0.00000
    575       5.1125      0.00000
    576       5.1821      0.00000
    577       5.2155      0.00000
    578       5.2400      0.00000
```

Pattern 2, forward: 18 cycles, energy −1811.0711 eV, root mean square force 1.144 eV/Å.

```
 k-point     2 :       0.0000    0.0000    0.0000
  band No.  band energies     occupation
    567       3.1095      2.00000
    568       3.1592      2.00000
    569       3.2105      2.00000
    570       3.2574      2.00000
    571       3.3046      2.00000
    572       3.3094      2.00000
    573       5.0191      0.00000
    574       5.0733      0.00000
    575       5.1411      0.00000
    576       5.1667      0.00000
    577       5.2292      0.00000
    578       5.2429      0.00000
 k-point     3 :       0.3333    0.0000   -0.3333
  band No.  band energies     occupation
    567       3.1265      2.00000
    568       3.1551      2.00000
    569       3.1923      2.00000
    570       3.2584      2.00000
    571       3.2859      2.00000
    572       3.3046      2.00000
    573       4.9781      0.00000
    574       5.0649      0.00000
    575       5.1226      0.00000
    576       5.1497      0.00000
    577       5.2103      0.00000
    578       5.2301      0.00000
```

Pattern 2, reversed: 19 cycles, energy −1811.4601 eV, root mean square force 1.123 eV/Å.

```
 k-point     2 :       0.0000    0.0000    0.0000
  band No.  band energies     occupation
    567       3.1309      2.00000
    568       3.2288      2.00000
    569       3.2697      2.00000
    570       3.3414      2.00000
    571       3.5709      2.00000
    572       3.7070      2.00000
    573       4.9479      0.00000
    574       4.9846      0.00000
    575       5.0585      0.00000
    576       5.1181      0.00000
    577       5.1316      0.00000
    578       5.1524      0.00000
 k-point     3 :       0.3333    0.0000   -0.3333
  band No.  band energies     occupation
    567       3.1370      2.00000
    568       3.2282      2.00000
    569       3.2784      2.00000
    570       3.3450      2.00000
    571       3.5668      2.00000
    572       3.6949      2.00000
    573       4.9199      0.00000
    574       4.9817      0.00000
    575       5.0571      0.00000
    576       5.0965      0.00000
    577       5.1200      0.00000
    578       5.1540      0.00000
```

Pattern 3, forward: 19 cycles, energy −1810.2546 eV, root mean square force 1.137 eV/Å.

```
 k-point     2 :       0.0000    0.0000    0.0000
  band No.  band energies     occupation
    567       3.2368      2.00000
    568       3.3696      2.00000
    569       3.4356      2.00000
    570       3.4794      2.00000
    571       3.5734      2.00000
    572       3.6201      2.00000
    573       4.8964      0.00000
    574       4.9184      0.00000
    575       4.9767      0.00000
    576       5.0353      0.00000
    577       5.1358      0.00000
    578       5.1484      0.00000
 k-point     3 :       0.3333    0.0000   -0.3333
  band No.  band energies     occupation
    567       3.2297      2.00000
    568       3.3692      2.00000
    569       3.4618      2.00000
    570       3.4920      2.00000
    571       3.5647      2.00000
    572       3.6104      2.00000
    573       4.8741      0.00000
    574       4.9149      0.00000
    575       4.9890      0.00000
    576       5.0165      0.00000
    577       5.1086      0.00000
    578       5.1217      0.00000
```

Pattern 3, reversed: 24 cycles, energy −1811.6054 eV, root mean square force 1.141 eV/Å.

```
 k-point     2 :       0.0000    0.0000    0.0000
  band No.  band energies     occupation
    567       3.2471      2.00000
    568       3.3874      2.00000
    569       3.4282      2.00000
    570       3.4940      2.00000
    571       3.5354      2.00000
    572       3.6595      2.00000
    573       5.1059      0.00000
    574       5.1760      0.00000
    575       5.2104      0.00000
    576       5.2169      0.00000
    577       5.2805      0.00000
    578       5.3170      0.00000
 k-point     3 :       0.3333    0.0000   -0.3333
  band No.  band energies     occupation
    567       3.2536      2.00000
    568       3.3994      2.00000
    569       3.4310      2.00000
    570       3.4916      2.00000
    571       3.5308      2.00000
    572       3.6274      2.00000
    573       5.0861      0.00000
    574       5.1776      0.00000
    575       5.1966      0.00000
    576       5.2128      0.00000
    577       5.2719      0.00000
    578       5.3095      0.00000
```

| Pattern | Separation, forward (eV) | Reversed (eV) | Their mean (eV) | Less that at rest (meV) | Valence edge's shift (meV) | Conduction edge's shift (meV) |
| --- | --- | --- | --- | --- | --- | --- |
| 1 | 1.5281 | 0.9571 | 1.2426 | −433.7 | +138.9 | −294.8 |
| 2 | 1.6711 | 1.2810 | 1.4760 | −200.2 | +39.1 | −161.1 |
| 3 | 1.2774 | 1.4886 | 1.3830 | −293.2 | +163.3 | −130.0 |

The mean shift of the gap is −309.0 meV, with a standard error of 67.9 meV over the 3 patterns.

Pattern 1 at 0 K isn't used, since a run didn't finish.

Pattern 1 at 300 K isn't used, since a run didn't finish.

Pattern 3 at 300 K isn't used, since a run didn't finish.

### Wider groups of levels

Displacements also make the edge's levels repel those a little further out. That narrows the gap in the real crystal too, but a supercell holds only a few of those levels, and one that happens to lie close can push far too hard. In a flat band the outermost level is also just that of the site which the displacements favour most. The mean of a wider group, cut off at the widest spacing between 0.15 and 0.35 eV from the edge, has none of these effects among its own levels, real or not, though it keeps those with deeper ones, and may take in other bands that move differently. Its difference from the edge's own shift is counted as an error. In the main supercell the wide groups have 2 and 3 of the valence and conduction levels, whose means lie 1.7315 eV apart at rest.

| Supercell | T (K) | Pattern | Separation, forward (eV) | Reversed (eV) | Their mean less that at rest (meV) |
| --- | --- | --- | --- | --- | --- |
| Main | 0 | 2 | 1.8058 | 1.4831 | −87.0 |
| Main | 0 | 3 | 1.4839 | 1.7840 | −97.6 |
| Main | 600 | 1 | 1.5919 | 1.1609 | −355.1 |
| Main | 600 | 2 | 1.7482 | 1.3473 | −183.7 |
| Main | 600 | 3 | 1.3293 | 1.5560 | −288.9 |

### The amplitudes against DFT's forces

The displaced supercells also test the amplitudes. DFT's forces F do the work W = −F·u against the displacements u, which for harmonic motion is twice the energy E above rest. So 2E − W/2 is the quadratic part of DFT's energy, which should equal the potential's harmonic energy, and W/2 − E is the quartic part.

| T (K) | Pattern | Potential's harmonic energy (eV) | E, mean of the pair (eV) | W, mean of the pair (eV) | Quadratic part (eV) | Quartic part (eV) |
| --- | --- | --- | --- | --- | --- | --- |
| 0 | 2 | 3.862 | 4.029 | 8.088 | 4.014 | 0.015 |
| 0 | 3 | 3.862 | 4.029 | 8.100 | 4.008 | 0.021 |
| 600 | 1 | 10.024 | 10.970 | 22.903 | 10.489 | 0.481 |
| 600 | 2 | 10.024 | 10.760 | 22.143 | 10.449 | 0.311 |
| 600 | 3 | 10.024 | 11.096 | 23.592 | 10.395 | 0.700 |

The mean work over twice the potential's mean harmonic energy is r = 1.048 at 0 K and r = 1.141 at 600 K. A ratio above 1, from either part, means that DFT's own amplitudes would be smaller. Their squares, and with them the shift, go as 1/√r at 0 K and nearer to 1/r when warm.

### Polar waves longer than the supercell

A periodic supercell holds no wave longer than itself, and so misses the long-range field of those longitudinal optical phonons, which binds a free electron and a free hole. That part is added by Fröhlich's model, to lowest order, over a sphere of wave vectors with the volume of the supercell's zone. Its radius is q = (6π²/1616)^(1/3) = 0.3322 Å⁻¹. A phonon of energy ħω and strength s moves an edge of mass m into the gap by s (e²k/π) [(n + 1) arctan(q/k) + (n/2) ln|(q − k)/(q + k)|], where k = √(2mω/ħ), n is its Bose occupation and e² = 14.400 eV Å. The second term, for absorption, works against the first, so this part need not grow on warming. Its singularity at q = k is rounded off over a tenth of k.

The phonons and strengths are the poles of the inverse of the direction-averaged permittivity, from this structure's Born charges, modes at Γ and electronic permittivity, ε∞ = 5.846. Those three are taken from the calculation of the permittivity and Born charges, by perturbation theory and finite displacements. The strengths add up to 0.1090, which is 1/ε∞ less the inverse of the static permittivity. The bands' curvatures are second differences of VASP's r²SCAN levels in the relaxed structure, at each edge and 0.05 Å⁻¹ to either side of it:

| Inverse mass (1/mₑ) | Along x | Along y | Along z |
| --- | --- | --- | --- |
| Holes | 0.231 | 0.105 | 0.199 |
| Electrons | 0.283 | 0.184 | 0.378 |

The masses are the inverses of these. The formula is averaged over 400 directions d, along each of which the inverse mass is the sum of d²/m over x, y and z.

| Phonon (meV) | Strength s | Hole at 0 K (meV) | Electron at 0 K (meV) | Hole at 600 K (meV) | Electron at 600 K (meV) |
| --- | --- | --- | --- | --- | --- |
| 3.63 | 0.0020 | 0.9 | 0.7 | 11.2 | 9.6 |
| 4.15 | 0.0001 | 0.1 | 0.0 | 0.6 | 0.5 |
| 4.44 | 0.0004 | 0.2 | 0.2 | 2.0 | 1.7 |
| 4.62 | 0.0002 | 0.1 | 0.1 | 0.8 | 0.7 |
| 5.04 | 0.0023 | 1.2 | 1.0 | 10.7 | 9.3 |
| 5.25 | 0.0010 | 0.6 | 0.5 | 4.7 | 4.1 |
| 5.88 | 0.0003 | 0.1 | 0.1 | 1.1 | 1.0 |
| 6.57 | 0.0004 | 0.3 | 0.2 | 1.7 | 1.5 |
| 6.79 | 0.0006 | 0.3 | 0.3 | 2.2 | 1.9 |
| 6.93 | 0.0007 | 0.4 | 0.3 | 2.5 | 2.2 |
| 7.16 | 0.0004 | 0.2 | 0.2 | 1.4 | 1.2 |
| 7.35 | 0.0002 | 0.1 | 0.1 | 0.8 | 0.7 |
| 7.88 | 0.0001 | 0.1 | 0.1 | 0.4 | 0.4 |
| 7.96 | 0.0003 | 0.2 | 0.2 | 1.1 | 1.0 |
| 8.24 | 0.0004 | 0.3 | 0.2 | 1.4 | 1.3 |
| 8.41 | 0.0005 | 0.3 | 0.2 | 1.5 | 1.4 |
| 8.85 | 0.0001 | 0.1 | 0.1 | 0.4 | 0.4 |
| 9.20 | 0.0007 | 0.4 | 0.4 | 2.1 | 1.9 |
| 9.83 | 0.0002 | 0.1 | 0.1 | 0.6 | 0.5 |
| 9.90 | 0.0001 | 0.1 | 0.1 | 0.3 | 0.3 |
| 10.03 | 0.0002 | 0.1 | 0.1 | 0.6 | 0.6 |
| 11.40 | 0.0001 | 0.1 | 0.1 | 0.4 | 0.3 |
| 11.96 | 0.0018 | 1.3 | 1.1 | 4.5 | 4.2 |
| 12.79 | 0.0005 | 0.4 | 0.3 | 1.2 | 1.1 |
| 13.21 | 0.0004 | 0.3 | 0.2 | 0.9 | 0.8 |
| 14.00 | 0.0001 | 0.1 | 0.1 | 0.2 | 0.2 |
| 14.09 | 0.0007 | 0.5 | 0.4 | 1.5 | 1.4 |
| 14.37 | 0.0002 | 0.2 | 0.1 | 0.4 | 0.4 |
| 14.59 | 0.0002 | 0.2 | 0.1 | 0.4 | 0.4 |
| 14.98 | 0.0003 | 0.3 | 0.2 | 0.7 | 0.7 |
| 15.37 | 0.0007 | 0.6 | 0.5 | 1.5 | 1.5 |
| 15.56 | 0.0005 | 0.4 | 0.3 | 1.0 | 1.0 |
| 15.99 | 0.0003 | 0.3 | 0.2 | 0.7 | 0.7 |
| 16.09 | 0.0010 | 0.8 | 0.7 | 2.1 | 2.0 |
| 17.08 | 0.0004 | 0.3 | 0.3 | 0.7 | 0.7 |
| 17.57 | 0.0002 | 0.2 | 0.1 | 0.4 | 0.4 |
| 17.90 | 0.0001 | 0.1 | 0.1 | 0.3 | 0.3 |
| 19.09 | 0.0001 | 0.1 | 0.1 | 0.2 | 0.2 |
| 19.38 | 0.0002 | 0.2 | 0.1 | 0.3 | 0.3 |
| 19.52 | 0.0007 | 0.6 | 0.5 | 1.3 | 1.3 |
| 20.06 | 0.0004 | 0.3 | 0.3 | 0.6 | 0.6 |
| 20.27 | 0.0002 | 0.1 | 0.1 | 0.3 | 0.3 |
| 20.70 | 0.0002 | 0.1 | 0.1 | 0.3 | 0.3 |
| 21.15 | 0.0005 | 0.5 | 0.4 | 0.9 | 0.9 |
| 21.48 | 0.0008 | 0.7 | 0.6 | 1.3 | 1.3 |
| 21.91 | 0.0002 | 0.2 | 0.1 | 0.3 | 0.3 |
| 22.20 | 0.0002 | 0.2 | 0.1 | 0.3 | 0.3 |
| 22.62 | 0.0002 | 0.2 | 0.1 | 0.3 | 0.3 |
| 23.31 | 0.0002 | 0.2 | 0.2 | 0.3 | 0.3 |
| 23.87 | 0.0004 | 0.3 | 0.3 | 0.5 | 0.6 |
| 24.12 | 0.0001 | 0.1 | 0.1 | 0.2 | 0.2 |
| 25.96 | 0.0002 | 0.2 | 0.2 | 0.3 | 0.4 |
| 30.94 | 0.0001 | 0.1 | 0.1 | 0.2 | 0.2 |
| 31.36 | 0.0002 | 0.2 | 0.1 | 0.2 | 0.2 |
| 32.85 | 0.0003 | 0.3 | 0.3 | 0.4 | 0.4 |
| 34.06 | 0.0003 | 0.3 | 0.3 | 0.3 | 0.4 |
| 36.08 | 0.0001 | 0.1 | 0.1 | 0.1 | 0.1 |
| 37.27 | 0.0003 | 0.3 | 0.3 | 0.3 | 0.4 |
| 37.58 | 0.0008 | 0.8 | 0.7 | 0.8 | 1.0 |
| 38.03 | 0.0007 | 0.7 | 0.6 | 0.7 | 0.9 |
| 38.38 | 0.0007 | 0.7 | 0.6 | 0.7 | 0.8 |
| 39.94 | 0.0005 | 0.5 | 0.5 | 0.5 | 0.6 |
| 40.25 | 0.0003 | 0.3 | 0.3 | 0.3 | 0.3 |
| 40.91 | 0.0066 | 7.0 | 6.2 | 6.6 | 7.9 |
| 43.08 | 0.0003 | 0.3 | 0.3 | 0.3 | 0.3 |
| 45.19 | 0.0002 | 0.2 | 0.2 | 0.2 | 0.2 |
| 46.04 | 0.0002 | 0.2 | 0.1 | 0.1 | 0.2 |
| 47.93 | 0.0001 | 0.1 | 0.1 | 0.1 | 0.1 |
| 50.51 | 0.0006 | 0.6 | 0.6 | 0.5 | 0.6 |
| 50.96 | 0.0002 | 0.2 | 0.2 | 0.2 | 0.2 |
| 51.27 | 0.0006 | 0.6 | 0.6 | 0.5 | 0.6 |
| 52.20 | 0.0004 | 0.5 | 0.4 | 0.4 | 0.5 |
| 52.54 | 0.0002 | 0.2 | 0.2 | 0.1 | 0.2 |
| 54.60 | 0.0001 | 0.1 | 0.1 | 0.1 | 0.1 |
| 55.12 | 0.0001 | 0.2 | 0.1 | 0.1 | 0.1 |
| 56.40 | 0.0005 | 0.6 | 0.5 | 0.4 | 0.5 |
| 60.24 | 0.0001 | 0.1 | 0.1 | 0.1 | 0.1 |
| 63.22 | 0.0003 | 0.4 | 0.3 | 0.3 | 0.3 |
| 64.38 | 0.0002 | 0.2 | 0.2 | 0.1 | 0.2 |
| 64.87 | 0.0001 | 0.1 | 0.1 | 0.1 | 0.1 |
| 72.68 | 0.0357 | 42.6 | 38.7 | 32.6 | 36.3 |
| 80.88 | 0.0003 | 0.3 | 0.3 | 0.2 | 0.3 |
| 82.62 | 0.0002 | 0.3 | 0.2 | 0.2 | 0.2 |
| 83.30 | 0.0004 | 0.5 | 0.5 | 0.4 | 0.5 |
| 85.01 | 0.0003 | 0.4 | 0.3 | 0.3 | 0.3 |
| 87.15 | 0.0001 | 0.2 | 0.2 | 0.1 | 0.1 |
| 88.17 | 0.0006 | 0.7 | 0.7 | 0.6 | 0.6 |
| 88.55 | 0.0005 | 0.7 | 0.6 | 0.6 | 0.6 |
| 90.27 | 0.0003 | 0.3 | 0.3 | 0.3 | 0.3 |
| 91.26 | 0.0020 | 2.5 | 2.3 | 2.1 | 2.1 |
| 92.99 | 0.0016 | 2.0 | 1.8 | 1.7 | 1.6 |
| 93.37 | 0.0011 | 1.4 | 1.3 | 1.2 | 1.2 |
| 94.74 | 0.0022 | 2.8 | 2.6 | 2.4 | 2.3 |
| 97.31 | 0.0006 | 0.7 | 0.7 | 0.6 | 0.6 |
| 97.74 | 0.0001 | 0.2 | 0.2 | 0.2 | 0.2 |
| 99.02 | 0.0015 | 1.8 | 1.7 | 1.6 | 1.5 |
| 101.28 | 0.0024 | 3.1 | 2.8 | 2.7 | 2.5 |
| 102.62 | 0.0001 | 0.1 | 0.1 | 0.1 | 0.1 |
| 105.17 | 0.0004 | 0.5 | 0.5 | 0.5 | 0.5 |
| 107.48 | 0.0015 | 1.9 | 1.8 | 1.8 | 1.6 |
| 109.15 | 0.0006 | 0.8 | 0.7 | 0.7 | 0.6 |
| 110.31 | 0.0039 | 4.9 | 4.6 | 4.5 | 4.1 |
| 111.07 | 0.0014 | 1.8 | 1.7 | 1.7 | 1.5 |
| 112.19 | 0.0004 | 0.5 | 0.5 | 0.5 | 0.4 |
| 113.15 | 0.0023 | 2.9 | 2.7 | 2.7 | 2.4 |
| 114.67 | 0.0018 | 2.3 | 2.1 | 2.1 | 1.9 |
| 115.59 | 0.0002 | 0.3 | 0.2 | 0.2 | 0.2 |
| 116.52 | 0.0056 | 7.2 | 6.7 | 6.7 | 6.1 |
| 117.92 | 0.0010 | 1.3 | 1.2 | 1.2 | 1.1 |
| 119.35 | 0.0003 | 0.4 | 0.3 | 0.3 | 0.3 |
| 120.79 | 0.0009 | 1.2 | 1.1 | 1.1 | 1.0 |
| Sum | 0.1090 | 118.9 | 107.4 | 159.1 | 156.5 |

Both edges move into the gap, so its shift is minus their sum. A band isn't parabolic over the whole sphere, so the sum is repeated with every mass halved and doubled, and the larger change is its error bar.

| T (K) | Shift of the gap (meV) | With the masses halved | Doubled | Error bar |
| --- | --- | --- | --- | --- |
| 0 | −226.3 | −190.2 | −258.0 | 36.1 |
| 600 | −315.6 | −295.7 | −326.4 | 19.9 |

Fröhlich's coupling constant, the sum of s e²k/2ħω averaged over directions, is 4.95 for holes and 3.93 for electrons with these masses. The carriers' calculation uses its own bands' thermally averaged masses and one effective phonon, so its constants differ.

### Thermal expansion

The supercells keep the static lattice. In the calculation of compression and biaxial strain, VASP's relaxations under pressure changed this polymorph's gap by dE/d ln V = 3.43 eV. The calculation of thermal expansion and heat capacity works to first order in the phonons' Grüneisen tensors, in the structure search's learned potential, which isn't PET-MAD. It gave the volume's expansion coefficient, in 10⁻⁶/K, as 33.6 at 100 K, 42.5 at 200 K, 45.9 at 300 K, 47.5 at 400 K and 48.9 at 600 K. That is joined by straight lines from zero at 0 K and integrated. This leaves out the expansion by zero-point motion, and takes the cell to swell in the shape in which it shrinks under pressure.

| T (K) | ΔV/V | Shift of the gap (meV) |
| --- | --- | --- |
| 600 | 0.02422 | 3.43 eV × 0.02422 = +83.0 |

### Error bars and the sum

The sampling error is the standard error over the patterns. The error from the choice of levels is the difference from the wide groups' mean shifts, of −92.3 meV at 0 K and −275.9 meV at 600 K. The error from the amplitudes is the shift times |1/√r − 1| at 0 K, and times |1/r − 1| above.

| T (K) | Sampling (meV) | Choice of levels (meV) | Supercell's size, by the wider groups (meV) | Amplitudes (meV) | In quadrature (meV) | DFT's restoring work over the harmonic one |
| --- | --- | --- | --- | --- | --- | --- |
| 0 | 2.8 | 16.7 | not tested | 2.5 | 17.1 | 1.05 |
| 600 | 67.9 | 33.1 | not tested | 38.2 | 84.6 | 1.14 |

The parts add up as follows, and their bars in quadrature.

| T (K) | In the supercell (meV) | By longer polar waves (meV) | By expansion (meV) | In all (meV) |
| --- | --- | --- | --- | --- |
| 0 | −109 ± 17 | −226 ± 36 | 0 | −335 ± 40 |
| 600 | −309 ± 85 | −316 ± 20 | +83 | −542 ± 87 |

Between 0 and 600 K the slope is (−542 − (−335))/600 = −0.345 meV/K. The patterns' own slopes in the supercell are −0.147 and −0.312 meV/K, with a standard error of 0.082. The errors from the levels, the size and the amplitudes change between those temperatures by 0.027, 0.000 and 0.060 meV/K, and all four in quadrature give ±0.105 meV/K.

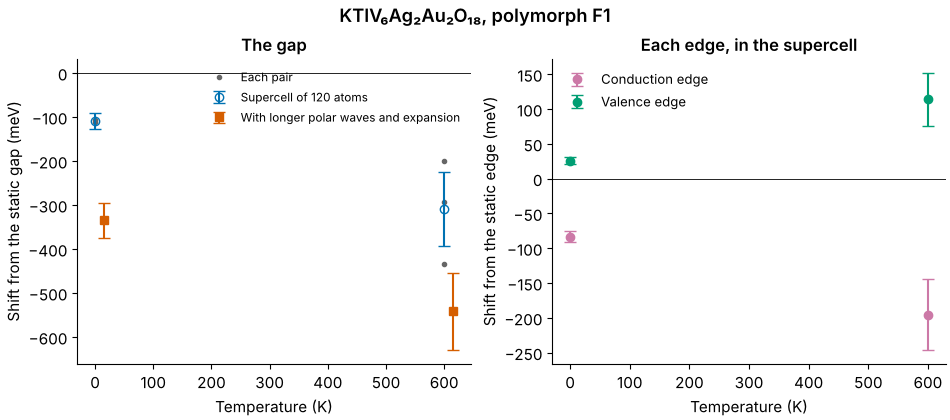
The gap's shift from its value with the atoms at rest, with its error bars (left), and each edge's shift in the main supercell, with its standard error (right). Points of one temperature are set a little apart.

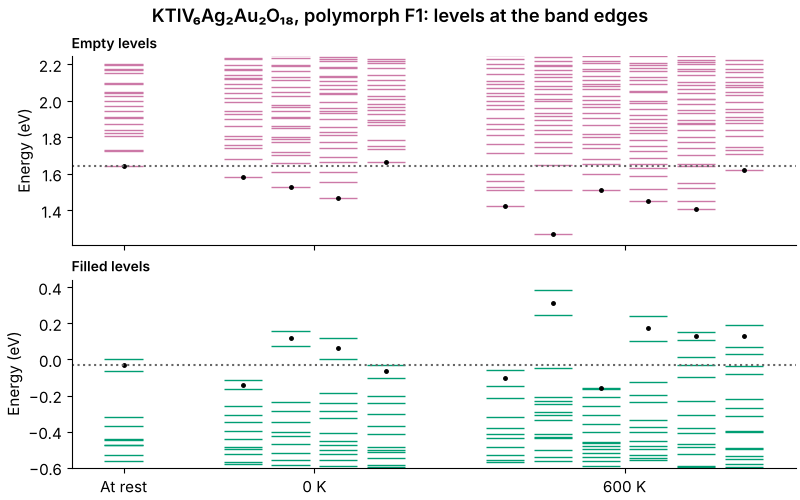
The levels at each band edge's wave vector in the main supercell, at rest and in each displaced arrangement that is used, measured from the highest filled level at rest. Black dots are the means that stand for the edges, and the dotted lines are those at rest.

### Limits

At 300 K fewer than two pairs of runs finished, so the results have no harmonic row there, and a lone pair's shift isn't used.

No bar covers the functional's error in the coupling, or the error of the expansion's part. Self-trapping and spin–orbit coupling are left out. Each edge is followed at one wave vector, and another may pass it.

Fröhlich's coupling constant is 4.9 for holes and 3.9 for electrons, from the masses at the very edges and summed over all polar phonons (thermally averaged masses and one effective phonon, as used for mobility, give other values). The longer polar waves are taken only to lowest order, which no bar covers.

The longer polar waves' part is for a free electron and a free hole, and would be smaller for a bound pair. Its bar is from halving and doubling the masses.

The expansion by zero-point motion is left out.

### Wall time and hardware

Phonons by finite displacements in PET-MAD, supercells of 120 and 60 atoms: 191 s of wall time on 16 virtual x86-64 CPUs (AMD EPYC), loading included
VASP, r²SCAN+rVV10, self-consistent supercell of 120 atoms: a median of 60.5 min of wall time each (37 to 86 over 16 runs, to the nearest minute), on 60 virtual x86-64 CPUs of shared hosts
VASP, r²SCAN+rVV10, self-consistent supercell of 60 atoms: a median of 7 min of wall time each (7 to 10 over 5 runs, to the nearest minute), on 60 virtual x86-64 CPUs of shared hosts

## Molecular dynamics of KTlV6Ag2Au2O18, polymorph F1

Classical molecular dynamics in a learned interatomic potential, by velocity Verlet with stochastic rescaling of the velocities and of the cell, which sample the constant-temperature, constant-pressure ensemble. It asks whether the structure survives heat, where it melts, and how its atoms move. The nuclei are classical, which overstates the heat capacity and the expansion of light or stiffly bound atoms near room temperature, and understates their motion. The potential has no explicit electrons. The runs last tens of picoseconds in small boxes, so surviving them shows that nothing happens quickly, and says nothing of slow decomposition.

Polymorph F1 has several orderings. Those run were F1-3 (68%) and F1-2 (32%), with the shares that they stand for at 300 K, by which the averages are weighted. No run is long enough for the orderings to come to equilibrium, so each keeps the one that it began with unless atoms are seen to move.

### Ordering F1-3

#### The box

Relaxed again in the learned potential, the cell has 60 atoms, with a = 8.612, b = 9.854 and c = 10.717 Å, α = 110.5°, β = 104.6° and γ = 92.5°. Its volume is 13.589 Å³ per atom, 0.9% more than in r²SCAN+rVV10. This is the smallest cell with its shortest edges, and all directions below refer to it.

| Atom | Element | x | y | z |
| --- | --- | --- | --- | --- |
| 1 | O | 0.7065 | 0.6622 | 0.8372 |
| 2 | O | 0.2574 | 0.5247 | 0.7100 |
| 3 | O | 0.6021 | 0.1856 | 0.4899 |
| 4 | O | 0.9495 | 0.7356 | 0.7339 |
| 5 | O | 0.2866 | 0.3226 | 0.4762 |
| 6 | O | 0.0528 | 0.2785 | 0.5969 |
| 7 | O | 0.5143 | 0.3852 | 0.7064 |
| 8 | O | 0.7593 | 0.4502 | 0.6017 |
| 9 | O | 0.5051 | 0.6014 | 0.6102 |
| 10 | O | 0.2722 | 0.0974 | 0.5614 |
| 11 | O | 0.6987 | 0.8854 | 0.7447 |
| 12 | O | 0.4143 | 0.7925 | 0.8241 |
| 13 | O | 0.6979 | 0.6638 | 0.1699 |
| 14 | O | 0.2602 | 0.5258 | 0.0363 |
| 15 | O | 0.6020 | 0.1795 | 0.8161 |
| 16 | O | 0.9564 | 0.7322 | 0.0803 |
| 17 | O | 0.3220 | 0.3137 | 0.8115 |
| 18 | O | 0.0646 | 0.2766 | 0.8994 |
| 19 | O | 0.5104 | 0.3737 | 0.0372 |
| 20 | O | 0.7679 | 0.4452 | 0.9553 |
| 21 | O | 0.5130 | 0.5973 | 0.9442 |
| 22 | O | 0.2793 | 0.0922 | 0.8993 |
| 23 | O | 0.7019 | 0.8794 | 0.0734 |
| 24 | O | 0.4097 | 0.7974 | 0.1506 |
| 25 | O | 0.6947 | 0.6724 | 0.5034 |
| 26 | O | 0.2504 | 0.5375 | 0.3701 |
| 27 | O | 0.5979 | 0.1793 | 0.1732 |
| 28 | O | 0.9485 | 0.7371 | 0.4084 |
| 29 | O | 0.3074 | 0.3170 | 0.1434 |
| 30 | O | 0.0451 | 0.2920 | 0.2303 |
| 31 | O | 0.4902 | 0.3844 | 0.3724 |
| 32 | O | 0.7459 | 0.4499 | 0.2889 |
| 33 | O | 0.5021 | 0.6057 | 0.2775 |
| 34 | O | 0.2601 | 0.1052 | 0.2370 |
| 35 | O | 0.6982 | 0.8872 | 0.4014 |
| 36 | O | 0.4157 | 0.8031 | 0.4926 |
| 37 | K | 0.0121 | 0.5189 | 0.4997 |
| 38 | K | 0.0037 | 0.5199 | 0.8389 |
| 39 | V | 0.5746 | 0.3595 | 0.5432 |
| 40 | V | 0.2473 | 0.2827 | 0.6226 |
| 41 | V | 0.4435 | 0.6205 | 0.7722 |
| 42 | V | 0.7405 | 0.7201 | 0.6963 |
| 43 | V | 0.5719 | 0.3492 | 0.8729 |
| 44 | V | 0.2591 | 0.2784 | 0.9542 |
| 45 | V | 0.4442 | 0.6262 | 0.1049 |
| 46 | V | 0.7425 | 0.7137 | 0.0275 |
| 47 | V | 0.5643 | 0.3513 | 0.2107 |
| 48 | V | 0.2461 | 0.2897 | 0.2897 |
| 49 | V | 0.4422 | 0.6301 | 0.4405 |
| 50 | V | 0.7383 | 0.7199 | 0.3605 |
| 51 | Ag | 0.4120 | 0.9686 | 0.0488 |
| 52 | Ag | 0.4106 | 0.9660 | 0.7174 |
| 53 | Ag | 0.4146 | 0.9731 | 0.3810 |
| 54 | Ag | 0.1121 | 0.6367 | 0.2243 |
| 55 | Au | 0.9034 | 0.3672 | 0.0936 |
| 56 | Au | 0.1090 | 0.9164 | 0.8143 |
| 57 | Au | 0.1042 | 0.9215 | 0.1598 |
| 58 | Au | 0.1067 | 0.9191 | 0.4844 |
| 59 | Tl | 0.8416 | 0.0866 | 0.6749 |
| 60 | Tl | 0.8385 | 0.1007 | 0.3139 |

It was repeated 2×2×2 times, which gives 480 atoms and a box 16.5 Å wide at its narrowest. The time step was 2 fs, set by the lightest atom.

#### Heating until it flows

Three independent runs began at 100 K and were heated at 20 K/ps at zero pressure, with the cell free to change size and shape. The first run's table has every element. Each row is a mean over 2 ps. An element's order is the projection of its 20 strongest Bragg amplitudes on those of the crystal at rest, Re Σ F(hkl) F₀(hkl)* / Σ |F₀(hkl)|². Vibration lowers it gently, and melting takes it to 0. Its move is the mean squared shift, in Å², of its atoms' mean positions since two rows before. The order counts as lost from where its mean over the atoms stays under 0.25, which sliding layers or turning groups can bring about too. The box flows from where every element's move stays over 1.5 Å².

| T (K) | Enthalpy (meV/atom) | V (Å³/atom) | O order | K order | V order | Ag order | Au order | Tl order | Mean order | O move | K move | V move | Ag move | Au move | Tl move |
| --- | --- | --- | --- | --- | --- | --- | --- | --- | --- | --- | --- | --- | --- | --- | --- |
| 120 | 0.0 | 13.656 | 0.98 | 0.99 | 0.99 | 0.99 | 0.99 | 0.98 | 0.99 | 0.00 | 0.00 | 0.00 | 0.00 | 0.00 | 0.00 |
| 160 | 10.7 | 13.669 | 0.97 | 0.99 | 0.99 | 0.98 | 0.99 | 0.98 | 0.98 | 0.00 | 0.00 | 0.00 | 0.00 | 0.00 | 0.00 |
| 200 | 21.8 | 13.716 | 0.96 | 0.99 | 0.99 | 0.98 | 0.98 | 0.97 | 0.97 | 0.00 | 0.00 | 0.00 | 0.00 | 0.00 | 0.00 |
| 240 | 30.6 | 13.740 | 0.95 | 0.98 | 0.98 | 0.97 | 0.98 | 0.97 | 0.96 | 0.00 | 0.00 | 0.00 | 0.00 | 0.00 | 0.00 |
| 280 | 42.1 | 13.769 | 0.95 | 0.98 | 0.98 | 0.97 | 0.97 | 0.96 | 0.96 | 0.00 | 0.00 | 0.00 | 0.00 | 0.00 | 0.00 |
| 320 | 53.9 | 13.796 | 0.94 | 0.98 | 0.98 | 0.96 | 0.97 | 0.96 | 0.95 | 0.00 | 0.00 | 0.00 | 0.00 | 0.00 | 0.00 |
| 360 | 64.3 | 13.831 | 0.93 | 0.98 | 0.98 | 0.95 | 0.96 | 0.96 | 0.94 | 0.00 | 0.00 | 0.00 | 0.00 | 0.00 | 0.00 |
| 400 | 71.7 | 13.874 | 0.92 | 0.97 | 0.97 | 0.94 | 0.97 | 0.95 | 0.94 | 0.00 | 0.00 | 0.00 | 0.00 | 0.00 | 0.00 |
| 440 | 83.3 | 13.847 | 0.92 | 0.97 | 0.97 | 0.94 | 0.96 | 0.95 | 0.93 | 0.00 | 0.00 | 0.00 | 0.01 | 0.00 | 0.01 |
| 480 | 94.4 | 13.913 | 0.91 | 0.97 | 0.97 | 0.93 | 0.96 | 0.95 | 0.93 | 0.01 | 0.00 | 0.00 | 0.01 | 0.00 | 0.01 |
| 520 | 106.6 | 13.938 | 0.90 | 0.96 | 0.97 | 0.92 | 0.96 | 0.94 | 0.92 | 0.00 | 0.00 | 0.00 | 0.01 | 0.00 | 0.01 |
| 560 | 112.6 | 13.939 | 0.89 | 0.96 | 0.96 | 0.92 | 0.95 | 0.94 | 0.91 | 0.00 | 0.00 | 0.00 | 0.01 | 0.00 | 0.01 |
| 600 | 125.3 | 14.092 | 0.88 | 0.96 | 0.96 | 0.87 | 0.95 | 0.93 | 0.90 | 0.00 | 0.00 | 0.00 | 0.08 | 0.00 | 0.01 |
| 640 | 139.6 | 14.048 | 0.87 | 0.94 | 0.95 | 0.91 | 0.94 | 0.93 | 0.90 | 0.00 | 0.00 | 0.00 | 0.01 | 0.00 | 0.01 |
| 680 | 145.2 | 14.084 | 0.86 | 0.95 | 0.95 | 0.90 | 0.94 | 0.92 | 0.89 | 0.00 | 0.00 | 0.00 | 0.09 | 0.00 | 0.01 |
| 720 | 159.9 | 14.052 | 0.86 | 0.94 | 0.95 | 0.90 | 0.94 | 0.91 | 0.89 | 0.01 | 0.01 | 0.01 | 0.02 | 0.01 | 0.01 |
| 760 | 165.5 | 14.137 | 0.86 | 0.95 | 0.95 | 0.87 | 0.94 | 0.92 | 0.89 | 0.01 | 0.00 | 0.00 | 0.02 | 0.00 | 0.01 |
| 800 | 185.2 | 14.197 | 0.82 | 0.95 | 0.94 | 0.83 | 0.91 | 0.92 | 0.85 | 0.01 | 0.01 | 0.01 | 0.04 | 0.01 | 0.03 |
| 840 | 193.9 | 14.294 | 0.80 | 0.93 | 0.93 | 0.83 | 0.92 | 0.87 | 0.84 | 0.01 | 0.01 | 0.01 | 0.05 | 0.01 | 0.04 |
| 880 | 207.0 | 14.256 | 0.79 | 0.92 | 0.92 | 0.81 | 0.91 | 0.89 | 0.84 | 0.01 | 0.01 | 0.01 | 0.11 | 0.01 | 0.02 |
| 920 | 218.0 | 14.288 | 0.79 | 0.91 | 0.92 | 0.84 | 0.90 | 0.89 | 0.84 | 0.01 | 0.01 | 0.01 | 0.04 | 0.01 | 0.03 |
| 960 | 225.6 | 14.390 | 0.75 | 0.92 | 0.90 | 0.80 | 0.90 | 0.88 | 0.80 | 0.02 | 0.01 | 0.02 | 0.16 | 0.01 | 0.03 |
| 1000 | 240.8 | 14.463 | 0.77 | 0.90 | 0.91 | 0.75 | 0.89 | 0.85 | 0.81 | 0.01 | 0.01 | 0.01 | 0.11 | 0.01 | 0.03 |
| 1040 | 245.5 | 14.421 | 0.75 | 0.91 | 0.90 | 0.75 | 0.86 | 0.88 | 0.80 | 0.03 | 0.04 | 0.02 | 0.22 | 0.09 | 0.05 |
| 1080 | 265.0 | 14.371 | 0.76 | 0.89 | 0.91 | 0.77 | 0.86 | 0.88 | 0.81 | 0.01 | 0.02 | 0.01 | 0.16 | 0.04 | 0.03 |
| 1120 | 272.9 | 14.486 | 0.74 | 0.90 | 0.91 | 0.77 | 0.86 | 0.86 | 0.79 | 0.02 | 0.01 | 0.01 | 0.22 | 0.03 | 0.03 |
| 1160 | 291.6 | 14.548 | 0.69 | 0.89 | 0.87 | 0.65 | 0.82 | 0.86 | 0.74 | 0.02 | 0.02 | 0.01 | 0.83 | 0.03 | 0.04 |
| 1200 | 307.8 | 14.621 | 0.65 | 0.87 | 0.84 | 0.64 | 0.82 | 0.86 | 0.71 | 0.04 | 0.03 | 0.03 | 2.75 | 0.11 | 0.06 |
| 1240 | 322.0 | 14.887 | 0.61 | 0.86 | 0.82 | 0.57 | 0.80 | 0.83 | 0.68 | 0.07 | 0.05 | 0.05 | 2.19 | 0.14 | 0.06 |
| 1280 | 335.3 | 14.840 | 0.61 | 0.85 | 0.81 | 0.52 | 0.79 | 0.82 | 0.67 | 0.07 | 0.03 | 0.05 | 1.95 | 0.07 | 0.48 |
| 1320 | 341.9 | 14.903 | 0.61 | 0.85 | 0.83 | 0.52 | 0.77 | 0.80 | 0.67 | 0.09 | 0.04 | 0.06 | 2.79 | 0.24 | 1.09 |
| 1360 | 361.8 | 15.001 | 0.52 | 0.82 | 0.77 | 0.49 | 0.75 | 0.73 | 0.60 | 0.14 | 0.10 | 0.09 | 3.51 | 0.20 | 0.90 |
| 1400 | 379.9 | 15.117 | 0.51 | 0.83 | 0.76 | 0.50 | 0.72 | 0.79 | 0.59 | 0.09 | 0.05 | 0.06 | 2.48 | 0.69 | 1.00 |
| 1440 | 397.3 | 15.457 | 0.46 | 0.82 | 0.73 | 0.34 | 0.64 | 0.76 | 0.54 | 0.23 | 0.14 | 0.13 | 2.87 | 1.73 | 0.34 |
| 1480 | 417.9 | 16.145 | 0.27 | 0.68 | 0.54 | 0.32 | 0.48 | 0.64 | 0.36 | 0.67 | 0.36 | 0.41 | 2.52 | 1.85 | 0.72 |
| 1520 | 454.5 | 16.729 | 0.11 | 0.49 | 0.31 | 0.21 | 0.24 | 0.50 | 0.19 | 1.67 | 1.87 | 1.09 | 8.31 | 2.32 | 2.33 |
| 1560 | 473.7 | 17.566 | 0.02 | 0.33 | 0.12 | 0.12 | 0.15 | 0.29 | 0.07 | 3.62 | 3.45 | 2.52 | 12.81 | 3.80 | 4.89 |
| 1600 | 488.5 | 18.600 | 0.02 | 0.15 | 0.05 | 0.05 | 0.10 | 0.07 | 0.04 | 6.22 | 10.66 | 4.67 | 15.39 | 4.19 | 11.79 |
| 1640 | 507.4 | 19.180 | 0.00 | 0.12 | 0.02 | 0.00 | 0.05 | 0.09 | 0.01 | 5.54 | 13.02 | 3.90 | 17.19 | 4.05 | 8.99 |
| 1680 | 516.8 | 19.310 | 0.01 | 0.04 | -0.01 | 0.02 | 0.08 | 0.01 | 0.01 | 6.11 | 12.00 | 4.23 | 15.38 | 6.71 | 9.68 |
| 1720 | 532.9 | 19.654 | -0.01 | 0.07 | 0.01 | 0.02 | 0.02 | 0.01 | 0.00 | 6.37 | 16.87 | 4.23 | 15.71 | 9.20 | 11.30 |
| 1760 | 550.7 | 20.328 | 0.02 | 0.05 | 0.03 | 0.00 | 0.01 | 0.00 | 0.02 | 7.04 | 15.20 | 4.64 | 20.70 | 10.39 | 11.45 |

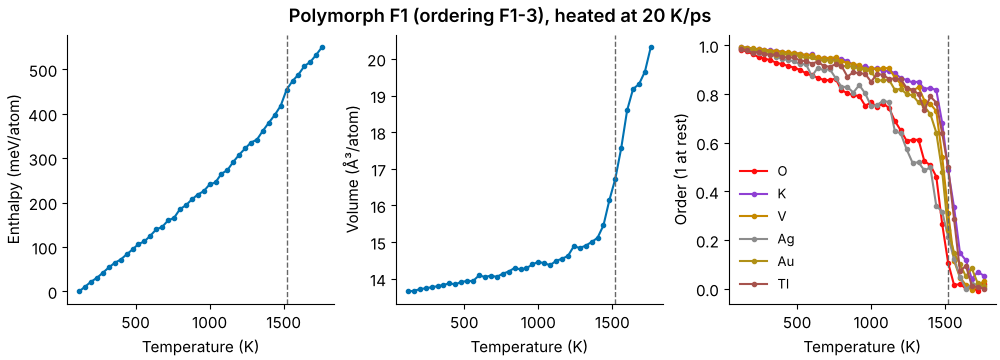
The enthalpy (from the first point), volume and each element's order as polymorph F1 (ordering F1-3) is heated at 20 K/ps in the learned potential. The dashed line, at 1520 K, is where the order's mean over the atoms falls under 0.25 for good.

Heated at 20 K/ps, the crystal lost its order at about 1520 K, and all its atoms flowed from about 1560 K. A perfect crystal with no surface superheats at this rate, so it would melt below where it flowed.

Another run, with the order's mean over the atoms, and the least move among the elements:

| T (K) | Enthalpy (meV/atom) | V (Å³/atom) | Mean order | Move |
| --- | --- | --- | --- | --- |
| 120 | 0.0 | 13.638 | 0.98 | 0.00 |
| 160 | 9.4 | 13.679 | 0.98 | 0.00 |
| 200 | 18.6 | 13.709 | 0.97 | 0.00 |
| 240 | 30.2 | 13.717 | 0.97 | 0.00 |
| 280 | 40.0 | 13.772 | 0.96 | 0.00 |
| 320 | 52.5 | 13.825 | 0.95 | 0.00 |
| 360 | 60.1 | 13.852 | 0.95 | 0.00 |
| 400 | 71.8 | 13.859 | 0.94 | 0.00 |
| 440 | 83.5 | 13.948 | 0.93 | 0.00 |
| 480 | 97.8 | 13.939 | 0.92 | 0.00 |
| 520 | 110.8 | 13.949 | 0.91 | 0.00 |
| 560 | 116.7 | 13.992 | 0.91 | 0.00 |
| 600 | 127.4 | 14.027 | 0.91 | 0.00 |
| 640 | 133.0 | 14.012 | 0.90 | 0.00 |
| 680 | 151.0 | 14.105 | 0.88 | 0.00 |
| 720 | 161.4 | 14.186 | 0.87 | 0.00 |
| 760 | 172.2 | 14.273 | 0.86 | 0.01 |
| 800 | 179.8 | 14.297 | 0.84 | 0.00 |
| 840 | 197.4 | 14.342 | 0.83 | 0.01 |
| 880 | 209.9 | 14.321 | 0.82 | 0.00 |
| 920 | 216.8 | 14.309 | 0.82 | 0.01 |
| 960 | 235.1 | 14.463 | 0.81 | 0.01 |
| 1000 | 250.0 | 14.469 | 0.79 | 0.01 |
| 1040 | 255.4 | 14.500 | 0.77 | 0.02 |
| 1080 | 272.1 | 14.663 | 0.76 | 0.02 |
| 1120 | 280.3 | 14.659 | 0.75 | 0.03 |
| 1160 | 282.0 | 14.611 | 0.76 | 0.02 |
| 1200 | 299.7 | 14.702 | 0.72 | 0.04 |
| 1240 | 318.0 | 14.853 | 0.65 | 0.06 |
| 1280 | 339.3 | 15.184 | 0.60 | 0.08 |
| 1320 | 356.3 | 15.341 | 0.52 | 0.13 |
| 1360 | 363.8 | 15.339 | 0.55 | 0.12 |
| 1400 | 391.3 | 15.638 | 0.40 | 0.20 |
| 1440 | 409.1 | 16.121 | 0.26 | 0.68 |
| 1480 | 424.9 | 16.908 | 0.14 | 1.30 |
| 1520 | 455.4 | 17.867 | 0.06 | 2.68 |
| 1560 | 477.8 | 18.571 | 0.02 | 4.27 |
| 1600 | 492.8 | 18.903 | 0.01 | 4.01 |
| 1640 | 511.4 | 19.760 | 0.02 | 4.97 |
| 1680 | 508.1 | 19.735 | 0.00 | 4.68 |
| 1720 | 523.3 | 19.565 | -0.01 | 3.84 |

Another run, with the order's mean over the atoms, and the least move among the elements:

| T (K) | Enthalpy (meV/atom) | V (Å³/atom) | Mean order | Move |
| --- | --- | --- | --- | --- |
| 120 | 0.0 | 13.657 | 0.98 | 0.00 |
| 160 | 10.0 | 13.680 | 0.98 | 0.00 |
| 200 | 21.1 | 13.724 | 0.97 | 0.00 |
| 240 | 30.5 | 13.742 | 0.96 | 0.00 |
| 280 | 41.6 | 13.797 | 0.96 | 0.00 |
| 320 | 51.6 | 13.820 | 0.95 | 0.00 |
| 360 | 61.8 | 13.861 | 0.94 | 0.00 |
| 400 | 70.0 | 13.911 | 0.94 | 0.00 |
| 440 | 84.9 | 13.895 | 0.93 | 0.00 |
| 480 | 96.6 | 13.991 | 0.92 | 0.00 |
| 520 | 103.3 | 13.965 | 0.92 | 0.00 |
| 560 | 114.7 | 13.969 | 0.91 | 0.00 |
| 600 | 123.3 | 14.007 | 0.91 | 0.00 |
| 640 | 138.3 | 14.074 | 0.90 | 0.00 |
| 680 | 146.2 | 14.018 | 0.90 | 0.00 |
| 720 | 160.1 | 14.087 | 0.89 | 0.00 |
| 760 | 169.2 | 14.232 | 0.88 | 0.00 |
| 800 | 181.7 | 14.205 | 0.86 | 0.00 |
| 840 | 192.3 | 14.176 | 0.86 | 0.00 |
| 880 | 202.3 | 14.157 | 0.85 | 0.01 |
| 920 | 209.5 | 14.170 | 0.84 | 0.00 |
| 960 | 231.1 | 14.209 | 0.80 | 0.01 |
| 1000 | 241.0 | 14.338 | 0.80 | 0.01 |
| 1040 | 251.2 | 14.327 | 0.79 | 0.01 |
| 1080 | 262.0 | 14.383 | 0.76 | 0.02 |
| 1120 | 275.0 | 14.499 | 0.74 | 0.02 |
| 1160 | 281.1 | 14.544 | 0.74 | 0.02 |
| 1200 | 298.8 | 14.415 | 0.74 | 0.04 |
| 1240 | 314.3 | 14.647 | 0.72 | 0.07 |
| 1280 | 325.2 | 14.765 | 0.70 | 0.03 |
| 1320 | 334.3 | 14.842 | 0.69 | 0.06 |
| 1360 | 358.6 | 15.058 | 0.63 | 0.12 |
| 1400 | 374.4 | 15.238 | 0.59 | 0.15 |
| 1440 | 400.2 | 15.525 | 0.49 | 0.33 |
| 1480 | 424.6 | 16.084 | 0.36 | 0.47 |
| 1520 | 447.5 | 17.042 | 0.17 | 1.39 |
| 1560 | 477.7 | 18.474 | 0.06 | 2.57 |
| 1600 | 483.0 | 19.277 | 0.01 | 4.62 |
| 1640 | 499.5 | 19.687 | 0.01 | 4.56 |
| 1680 | 526.3 | 19.839 | 0.02 | 4.64 |
| 1720 | 543.4 | 20.493 | 0.01 | 3.75 |
| 1760 | 549.5 | 20.639 | 0.01 | 6.38 |

Read in the same way, the runs give:

| Run | Order lost (K) | Flows (K) |
| --- | --- | --- |
| 1 | 1520 | 1560 |
| 2 | 1480 | 1520 |
| 3 | 1520 | 1560 |

Over 3 independent heating runs the order was lost at 1507 ± 20 K. That error is the runs' scatter, and leaves out the potential's own. It is the standard error of the mean, or half the step between rows if that is larger.

#### The crystal beside its own melt

A second copy of the box was melted, and cooled to 1120 K. That melt and the crystal were each followed there for 8 ps at zero pressure. The enthalpy is from the crystal at rest. Errors are from five blocks, and are doubled, since blocks so short are correlated.

|  | Enthalpy (meV/atom) | V (Å³/atom) |
| --- | --- | --- |
| Crystal | 311.9 ± 3.7 | 14.806 ± 0.068 |
| Melt | 383.5 ± 3.2 | 18.698 ± 0.195 |

So the heat of melting at that temperature is 383.5 − 311.9 = 72 ± 5 meV per atom, and the volume changes by 18.698/14.806 − 1 = 26%. A melt that is thick at that temperature may not have had time to settle, which those errors leave out.

A surface takes away the barrier to melting, so such a melt was stacked on a slab of the crystal 37.9 Å thick, cut across the b axis where that leaves the least dipole. That gave 1440 atoms, 63.1 Å long, with two interfaces of 367 Å². Copies settled for 4 ps at each temperature and then ran for 40 ps at zero pressure. Melting takes up heat and freezing gives it out, so the enthalpy shows which side grows. The table has it in meV per atom, from the mean of each run's first three values.

| Time (ps) | 900 K | 1010 K | 1120 K | 1230 K | 1340 K | 1460 K |
| --- | --- | --- | --- | --- | --- | --- |
| 1 | -3.0 | 3.8 | -1.8 | 3.3 | -4.5 | -5.1 |
| 3 | 1.7 | -3.1 | 0.8 | -1.4 | 3.6 | 1.7 |
| 5 | 1.3 | -0.8 | 1.0 | -1.9 | 0.9 | 3.4 |
| 7 | 0.1 | 2.7 | -2.3 | 1.5 | 10.1 | 3.2 |
| 9 | 0.3 | -2.7 | 3.3 | 1.0 | 2.6 | 12.4 |
| 11 | 0.7 | 1.4 | 12.9 | 7.5 | 1.5 | 16.2 |
| 13 | -1.2 | -0.6 | 2.0 | 10.9 | -4.3 | 13.6 |
| 15 | 0.4 | -1.0 | 8.3 | 6.8 | -2.8 | 15.7 |
| 17 | 2.3 | -3.8 | 14.4 | 7.1 | 5.2 | 17.9 |
| 19 | -3.8 | -0.5 | 10.6 | 10.9 | 9.2 | 12.8 |
| 21 | -2.3 | 4.4 | 15.9 | 17.8 | 11.7 | 8.9 |
| 23 | -5.0 | 1.7 | 13.8 | 8.4 | 15.6 | 18.7 |
| 25 | -1.7 | -2.1 | 15.5 | 6.4 | 13.8 | 19.3 |
| 27 | -4.8 | 3.4 | 12.6 | 14.8 | 15.0 | 15.7 |
| 29 | -3.4 | 8.4 | 15.6 | 13.3 | 20.7 | 14.8 |
| 31 | -5.0 | 3.0 | 14.1 | 12.6 | 23.1 | 18.3 |
| 33 | -2.5 | 1.6 | 19.5 | 15.1 | 21.7 | 12.7 |
| 35 | -3.9 | 4.5 | 14.5 | 19.5 | 18.4 | 12.4 |
| 37 | -5.7 | 5.1 | 13.4 | 18.3 | 17.6 | 21.0 |
| 39 | -2.3 | 8.2 | 16.2 | 15.7 | 20.2 | 17.2 |

The mean of the last three values, over the heat of melting of 72 meV per atom, is the run's rise, which is about the share of the box that melted between those times. It misses what melted sooner, so it can be small in a hot run whose slab has gone. Its error is from the scatter between successive values, taken 1.6 times since they are correlated. The table also gives the share of each element's atoms in the slab that ended within 1.5 Å of where they began, and the share of the melt's atoms within 0.7 Å of the crystal's lattice, carried on beyond its faces, at the start and at the end. A run melts if its rise is over 6% and over twice its error. If instead no element kept 30% of its places, its slab counts as gone, by melting while it settled, provided that a colder run melted. Otherwise it has only left its places, as sliding would do too. It grows if half the melt ends on the lattice, or if the enthalpy fell by 6% and the share on the lattice rose by 10 points, since a cold melt also gives out heat by relaxing.

| T (K) | Rise (%) | O kept (%) | K kept (%) | V kept (%) | Ag kept (%) | Au kept (%) | Tl kept (%) | Melt on the lattice (%) | Verdict |
| --- | --- | --- | --- | --- | --- | --- | --- | --- | --- |
| 900 | -6 ± 3 | 91 | 84 | 93 | 78 | 86 | 69 | 7 to 3 | steady |
| 1010 | 8 ± 5 | 80 | 81 | 83 | 58 | 72 | 69 | 4 to 5 | steady |
| 1120 | 21 ± 6 | 58 | 53 | 60 | 28 | 58 | 28 | 4 to 6 | melts |
| 1230 | 25 ± 6 | 4 | 0 | 4 | 2 | 3 | 3 | 1 to 4 | melts |
| 1340 | 26 ± 6 | 5 | 3 | 6 | 0 | 6 | 6 | 4 to 4 | melts |
| 1460 | 24 ± 6 | 1 | 0 | 2 | 0 | 0 | 0 | 4 to 4 | melts |

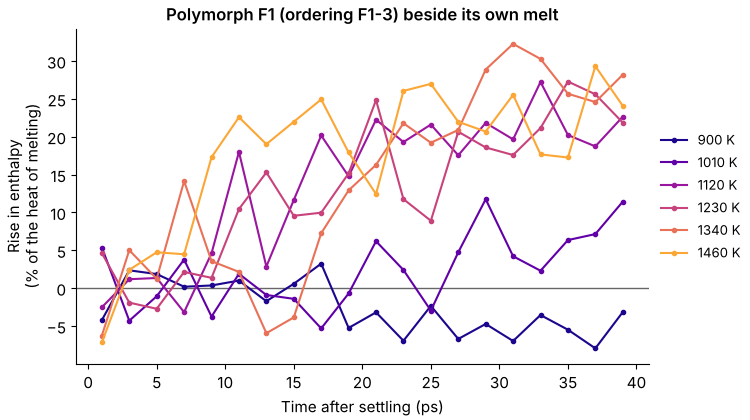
The enthalpy of a box of polymorph F1 (ordering F1-3) and its melt against time, at 6 temperatures, from each run's start and as a share of the heat of melting. A rising line is melting, and a falling one is growth or a relaxing melt. A level line is a slab that neither melts nor grows, or one that has already gone.

Beside its own melt it melted from 1120 K, and at 1010 K did not clearly melt in 40 ps. It was never seen to grow, so the melting point may be well below 1120 K, and below runs in which the slab stood. A complex crystal grows far more slowly than it melts, and a slab this thin can melt a little below the bulk. This is melting to a liquid of the same composition, and a real sample may first split into other compounds, which takes longer than any of these runs.

#### Runs at fixed temperatures

Independent runs began from the crystal at rest. Each settled for 10 ps and was measured for 20 ps at zero pressure, and then ran for 20 ps in its mean cell with a weak thermostat, so that the vibrations are undisturbed. The temperatures were chosen from the runs above. The enthalpy is measured from the crystal at rest, and errors are from five blocks.

| T set (K) | T found (K) | Enthalpy (meV/atom) | V (Å³/atom) | a (Å) | b (Å) | c (Å) | α (°) | β (°) | γ (°) |
| --- | --- | --- | --- | --- | --- | --- | --- | --- | --- |
| 300 | 301 | 79.0 ± 0.4 | 13.810 ± 0.010 | 8.702 ± 0.010 | 9.897 ± 0.008 | 10.697 ± 0.002 | 109.86 ± 0.08 | 104.63 ± 0.06 | 93.01 ± 0.07 |
| 450 | 445 | 117.9 ± 0.6 | 13.931 ± 0.014 | 8.772 ± 0.012 | 9.942 ± 0.017 | 10.665 ± 0.005 | 109.99 ± 0.10 | 104.61 ± 0.04 | 92.99 ± 0.05 |
| 600 | 595 | 158.3 ± 1.3 | 14.025 ± 0.021 | 8.794 ± 0.012 | 9.989 ± 0.011 | 10.665 ± 0.008 | 109.86 ± 0.17 | 104.79 ± 0.10 | 93.12 ± 0.10 |
| 775 | 775 | 209.0 ± 1.9 | 14.189 ± 0.018 | 8.849 ± 0.011 | 9.985 ± 0.028 | 10.648 ± 0.007 | 108.60 ± 0.30 | 104.59 ± 0.10 | 93.92 ± 0.15 |
| 925 | 923 | 254.2 ± 1.0 | 14.387 ± 0.029 | 8.939 ± 0.015 | 10.116 ± 0.030 | 10.502 ± 0.019 | 108.56 ± 0.29 | 103.81 ± 0.18 | 93.92 ± 0.13 |

A run that is still changing shows a drift. These are successive tenths of each measured stretch, as the enthalpy in meV per atom and V in Å³ per atom.

| Tenth | 300 K | 450 K | 600 K | 775 K | 925 K |
| --- | --- | --- | --- | --- | --- |
| 1 | 78.8, 13.765 | 116.1, 13.910 | 163.3, 14.056 | 205.9, 14.118 | 252.1, 14.358 |
| 2 | 79.5, 13.797 | 115.7, 13.867 | 160.2, 14.014 | 213.2, 14.308 | 257.0, 14.445 |
| 3 | 79.8, 13.828 | 115.7, 13.942 | 153.8, 14.016 | 209.5, 14.175 | 258.3, 14.506 |
| 4 | 80.7, 13.827 | 119.1, 13.941 | 154.5, 13.963 | 216.2, 14.196 | 256.0, 14.423 |
| 5 | 77.1, 13.795 | 119.6, 13.904 | 154.3, 14.062 | 212.2, 14.234 | 251.8, 14.305 |
| 6 | 78.7, 13.785 | 116.5, 13.912 | 162.1, 14.143 | 207.2, 14.254 | 255.5, 14.267 |
| 7 | 78.0, 13.815 | 120.4, 13.923 | 159.3, 14.043 | 210.7, 14.243 | 247.9, 14.399 |
| 8 | 79.2, 13.846 | 119.4, 13.981 | 161.8, 13.958 | 211.0, 14.078 | 254.5, 14.372 |
| 9 | 78.3, 13.838 | 119.6, 13.991 | 157.0, 14.001 | 205.0, 14.148 | 250.7, 14.424 |
| 10 | 80.0, 13.808 | 116.4, 13.937 | 157.1, 13.996 | 198.8, 14.140 | 258.1, 14.374 |

Straight lines were put through the runs at 300, 450, 600, 775 and 925 K. They take the two coldest runs, and further ones for as long as the framework stands, no element diffuses and the relaxed frame stays within 3 meV per atom of the coldest's (below). A line's slope is Σ (T − T̄) y / Σ (T − T̄)², where T is the temperature found and Σ (T − T̄)² = 248101 K². With y = ln V, the volume's expansion is 15.813/248101 = 64 ± 5 × 10⁻⁶/K. The same for a, b and c gives 40 ± 4, 30 ± 7 and -24 ± 9 × 10⁻⁶/K. With y the enthalpy in meV, the heat capacity is 69612/248101 = 0.2806 meV/K per atom, or 3.26 ± 0.05 k. The errors are from the blocks' errors, or from the points' scatter about the line where that is larger. These are means over that range with classical nuclei, and a classical harmonic crystal has exactly 3 k.

#### Whether it survives

The last frame of each run was relaxed at 0 K, cell and all. A crystal that only vibrated returns to its starting energy, one that gathered defects ends above it, and an end below it is a lower structure or distortion that this box can hold. The framework counts as standing if the order's mean over the atoms is over 0.2 and some element's is over 0.3.

| T (K) | O order | K order | V order | Ag order | Au order | Tl order | Mean order | Relaxed energy (meV/atom) | Relaxed V (Å³/atom) | Atoms off their sites |
| --- | --- | --- | --- | --- | --- | --- | --- | --- | --- | --- |
| 300 | 0.94 | 0.98 | 0.98 | 0.96 | 0.97 | 0.96 | 0.96 | 0.0 | 13.590 | 0 |
| 450 | 0.90 | 0.97 | 0.97 | 0.93 | 0.96 | 0.95 | 0.92 | 0.0 | 13.591 | 0 |
| 600 | 0.87 | 0.96 | 0.96 | 0.90 | 0.94 | 0.92 | 0.90 | 0.0 | 13.590 | 0 |
| 775 | 0.83 | 0.93 | 0.94 | 0.87 | 0.93 | 0.91 | 0.87 | 0.0 | 13.590 | 0 |
| 925 | 0.78 | 0.93 | 0.91 | 0.73 | 0.89 | 0.88 | 0.82 | 0.3 | 13.591 | 1 Tl |

The framework stood for 50 ps at 300, 450, 600, 775 and 925 K. Relaxed at 0 K, the last frame from 300, 450, 600 and 775 K returned to the starting structure. That from 925 K ended level with the starting structure, with 1 atom more than 0.7 Å from any starting site of its element. Most Ag atoms were at some time over 1 Å from their first site at 925 K, though no D was resolved. Wide swings, groups that turn or tilt, and a few hops can each do that. No element's own diffusion was resolved while the framework stood.

#### Thermal motion

The atoms' paths were followed over the last 40 ps of each run.

The mean squared displacement of O, in Å²:

| Time (ps) | 300 K | 450 K | 600 K | 775 K | 925 K |
| --- | --- | --- | --- | --- | --- |
| 0.05 | 0.044 | 0.066 | 0.089 | 0.116 | 0.142 |
| 0.10 | 0.065 | 0.098 | 0.135 | 0.180 | 0.230 |
| 0.15 | 0.068 | 0.105 | 0.146 | 0.201 | 0.273 |
| 0.25 | 0.076 | 0.121 | 0.167 | 0.229 | 0.324 |
| 0.45 | 0.082 | 0.130 | 0.181 | 0.248 | 0.368 |
| 0.75 | 0.073 | 0.116 | 0.164 | 0.226 | 0.353 |
| 1.35 | 0.070 | 0.111 | 0.155 | 0.215 | 0.329 |
| 2.30 | 0.070 | 0.110 | 0.154 | 0.213 | 0.340 |
| 4.00 | 0.069 | 0.114 | 0.156 | 0.223 | 0.344 |
| 6.00 | 0.070 | 0.111 | 0.157 | 0.223 | 0.344 |
| 8.00 | 0.070 | 0.111 | 0.160 | 0.227 | 0.345 |
| 10.00 | 0.072 | 0.117 | 0.158 | 0.214 | 0.350 |
| 12.00 | 0.072 | 0.112 | 0.153 | 0.225 | 0.347 |
| 14.00 | 0.073 | 0.113 | 0.156 | 0.221 | 0.338 |
| 16.00 | 0.072 | 0.112 | 0.163 | 0.206 | 0.330 |

The mean squared displacement of K, in Å²:

| Time (ps) | 300 K | 450 K | 600 K | 775 K | 925 K |
| --- | --- | --- | --- | --- | --- |
| 0.05 | 0.042 | 0.063 | 0.084 | 0.110 | 0.128 |
| 0.10 | 0.114 | 0.170 | 0.227 | 0.302 | 0.353 |
| 0.15 | 0.140 | 0.214 | 0.289 | 0.392 | 0.466 |
| 0.25 | 0.083 | 0.140 | 0.197 | 0.284 | 0.371 |
| 0.45 | 0.123 | 0.185 | 0.249 | 0.325 | 0.387 |
| 0.75 | 0.104 | 0.153 | 0.211 | 0.275 | 0.366 |
| 1.35 | 0.093 | 0.143 | 0.200 | 0.288 | 0.371 |
| 2.30 | 0.094 | 0.147 | 0.207 | 0.277 | 0.370 |
| 4.00 | 0.091 | 0.152 | 0.200 | 0.277 | 0.361 |
| 6.00 | 0.095 | 0.144 | 0.216 | 0.280 | 0.344 |
| 8.00 | 0.090 | 0.144 | 0.206 | 0.281 | 0.364 |
| 10.00 | 0.097 | 0.154 | 0.196 | 0.282 | 0.394 |
| 12.00 | 0.096 | 0.146 | 0.204 | 0.288 | 0.349 |
| 14.00 | 0.101 | 0.151 | 0.225 | 0.285 | 0.344 |
| 16.00 | 0.089 | 0.141 | 0.216 | 0.274 | 0.349 |

The mean squared displacement of V, in Å²:

| Time (ps) | 300 K | 450 K | 600 K | 775 K | 925 K |
| --- | --- | --- | --- | --- | --- |
| 0.05 | 0.018 | 0.026 | 0.035 | 0.046 | 0.055 |
| 0.10 | 0.032 | 0.048 | 0.066 | 0.087 | 0.109 |
| 0.15 | 0.037 | 0.057 | 0.078 | 0.106 | 0.142 |
| 0.25 | 0.042 | 0.066 | 0.092 | 0.126 | 0.181 |
| 0.45 | 0.046 | 0.073 | 0.103 | 0.141 | 0.217 |
| 0.75 | 0.041 | 0.064 | 0.093 | 0.126 | 0.210 |
| 1.35 | 0.037 | 0.060 | 0.084 | 0.117 | 0.189 |
| 2.30 | 0.038 | 0.060 | 0.085 | 0.117 | 0.195 |
| 4.00 | 0.037 | 0.063 | 0.087 | 0.124 | 0.200 |
| 6.00 | 0.038 | 0.060 | 0.090 | 0.124 | 0.202 |
| 8.00 | 0.038 | 0.060 | 0.090 | 0.128 | 0.202 |
| 10.00 | 0.039 | 0.066 | 0.088 | 0.117 | 0.203 |
| 12.00 | 0.040 | 0.062 | 0.086 | 0.123 | 0.202 |
| 14.00 | 0.040 | 0.064 | 0.084 | 0.121 | 0.194 |
| 16.00 | 0.040 | 0.059 | 0.090 | 0.113 | 0.185 |

The mean squared displacement of Ag, in Å²:

| Time (ps) | 300 K | 450 K | 600 K | 775 K | 925 K |
| --- | --- | --- | --- | --- | --- |
| 0.05 | 0.017 | 0.025 | 0.033 | 0.042 | 0.052 |
| 0.10 | 0.057 | 0.087 | 0.113 | 0.145 | 0.180 |
| 0.15 | 0.105 | 0.160 | 0.210 | 0.271 | 0.341 |
| 0.25 | 0.171 | 0.270 | 0.360 | 0.477 | 0.628 |
| 0.45 | 0.158 | 0.269 | 0.375 | 0.563 | 0.830 |
| 0.75 | 0.121 | 0.207 | 0.296 | 0.490 | 0.823 |
| 1.35 | 0.124 | 0.204 | 0.297 | 0.505 | 0.897 |
| 2.30 | 0.122 | 0.202 | 0.292 | 0.546 | 1.013 |
| 4.00 | 0.122 | 0.211 | 0.288 | 0.567 | 1.046 |
| 6.00 | 0.126 | 0.207 | 0.308 | 0.563 | 1.022 |
| 8.00 | 0.121 | 0.200 | 0.308 | 0.613 | 1.063 |
| 10.00 | 0.125 | 0.212 | 0.293 | 0.598 | 1.007 |
| 12.00 | 0.132 | 0.211 | 0.301 | 0.609 | 1.051 |
| 14.00 | 0.128 | 0.209 | 0.304 | 0.596 | 0.952 |
| 16.00 | 0.133 | 0.192 | 0.284 | 0.539 | 0.986 |

The mean squared displacement of Au, in Å²:

| Time (ps) | 300 K | 450 K | 600 K | 775 K | 925 K |
| --- | --- | --- | --- | --- | --- |
| 0.05 | 0.009 | 0.013 | 0.018 | 0.023 | 0.028 |
| 0.10 | 0.030 | 0.047 | 0.061 | 0.078 | 0.099 |
| 0.15 | 0.056 | 0.087 | 0.115 | 0.147 | 0.189 |
| 0.25 | 0.095 | 0.151 | 0.200 | 0.260 | 0.346 |
| 0.45 | 0.094 | 0.150 | 0.200 | 0.274 | 0.396 |
| 0.75 | 0.065 | 0.108 | 0.144 | 0.200 | 0.298 |
| 1.35 | 0.075 | 0.117 | 0.154 | 0.209 | 0.288 |
| 2.30 | 0.068 | 0.104 | 0.142 | 0.200 | 0.296 |
| 4.00 | 0.067 | 0.110 | 0.150 | 0.202 | 0.298 |
| 6.00 | 0.072 | 0.111 | 0.149 | 0.211 | 0.295 |
| 8.00 | 0.070 | 0.115 | 0.152 | 0.215 | 0.307 |
| 10.00 | 0.073 | 0.114 | 0.152 | 0.208 | 0.295 |
| 12.00 | 0.069 | 0.109 | 0.149 | 0.206 | 0.298 |
| 14.00 | 0.073 | 0.110 | 0.151 | 0.202 | 0.296 |
| 16.00 | 0.075 | 0.105 | 0.152 | 0.194 | 0.292 |

The mean squared displacement of Tl, in Å²:

| Time (ps) | 300 K | 450 K | 600 K | 775 K | 925 K |
| --- | --- | --- | --- | --- | --- |
| 0.05 | 0.009 | 0.014 | 0.018 | 0.024 | 0.028 |
| 0.10 | 0.034 | 0.053 | 0.069 | 0.089 | 0.104 |
| 0.15 | 0.071 | 0.110 | 0.143 | 0.185 | 0.217 |
| 0.25 | 0.162 | 0.249 | 0.320 | 0.415 | 0.485 |
| 0.45 | 0.275 | 0.422 | 0.530 | 0.690 | 0.821 |
| 0.75 | 0.181 | 0.267 | 0.339 | 0.438 | 0.619 |
| 1.35 | 0.136 | 0.233 | 0.285 | 0.399 | 0.515 |
| 2.30 | 0.133 | 0.217 | 0.285 | 0.382 | 0.583 |
| 4.00 | 0.161 | 0.250 | 0.312 | 0.404 | 0.611 |
| 6.00 | 0.166 | 0.251 | 0.305 | 0.445 | 0.623 |
| 8.00 | 0.147 | 0.245 | 0.324 | 0.444 | 0.664 |
| 10.00 | 0.167 | 0.255 | 0.318 | 0.409 | 0.594 |
| 12.00 | 0.157 | 0.251 | 0.309 | 0.427 | 0.649 |
| 14.00 | 0.166 | 0.255 | 0.345 | 0.438 | 0.622 |
| 16.00 | 0.165 | 0.254 | 0.292 | 0.433 | 0.652 |

U is the variance of an atom's position along one direction, for the atoms that kept to one site, with their mean position over each picosecond within 1 Å of it, and B = 8π²U is the thermal factor that diffraction would measure. Their errors are from the scatter among copies of one site, and from how far the run was off its temperature, and are doubled, since the copies don't move independently. The counts and the furthest move compare an atom's mean position in the last picosecond with that in the first, so they leave out vibration and fast turning. D is a sixth of the slope of the mean squared displacement, between a tenth and four tenths of the run. It is resolved if it's over three times its error, from resampling the atoms, and ten atoms went beyond 2 Å, or if it's over twice its error and five went beyond 6 Å. The element then diffuses if two went beyond 6 Å, and otherwise D is an upper limit. Short of that, it changes place if any atom went beyond 2 Å, and strays if over a quarter of its atoms didn't keep to one site. Otherwise it vibrates, off its site if half its atoms ended over 0.5 Å from any.

| T (K) | Element | Atoms | Kept one site | Median from a site (Å) | U (Å²) | B (Å²) | Over 2 Å | Over 6 Å | Furthest (Å) | D (cm²/s) | Verdict |
| --- | --- | --- | --- | --- | --- | --- | --- | --- | --- | --- | --- |
| 300 | O | 288 | 288 | 0.04 | 0.0118 ± 0.0001 | 0.93 ± 0.01 | 0 | 0 | 0.1 | not resolved | vibrates |
| 300 | K | 16 | 16 | 0.03 | 0.0156 ± 0.0005 | 1.23 ± 0.04 | 0 | 0 | 0.1 | not resolved | vibrates |
| 300 | V | 96 | 96 | 0.03 | 0.0064 ± 0.0001 | 0.50 ± 0.01 | 0 | 0 | 0.1 | not resolved | vibrates |
| 300 | Ag | 32 | 32 | 0.05 | 0.0209 ± 0.0008 | 1.65 ± 0.07 | 0 | 0 | 0.2 | not resolved | vibrates |
| 300 | Au | 32 | 32 | 0.03 | 0.0116 ± 0.0005 | 0.91 ± 0.04 | 0 | 0 | 0.1 | not resolved | vibrates |
| 300 | Tl | 16 | 16 | 0.08 | 0.0271 ± 0.0013 | 2.14 ± 0.10 | 0 | 0 | 0.2 | not resolved | vibrates |
| 450 | O | 288 | 288 | 0.06 | 0.0187 ± 0.0004 | 1.48 ± 0.03 | 0 | 0 | 0.1 | not resolved | vibrates |
| 450 | K | 16 | 16 | 0.04 | 0.0246 ± 0.0007 | 1.94 ± 0.06 | 0 | 0 | 0.1 | not resolved | vibrates |
| 450 | V | 96 | 96 | 0.05 | 0.0102 ± 0.0002 | 0.80 ± 0.02 | 0 | 0 | 0.1 | not resolved | vibrates |
| 450 | Ag | 32 | 32 | 0.07 | 0.0350 ± 0.0016 | 2.76 ± 0.13 | 0 | 0 | 0.3 | not resolved | vibrates |
| 450 | Au | 32 | 32 | 0.05 | 0.0187 ± 0.0008 | 1.47 ± 0.06 | 0 | 0 | 0.1 | not resolved | vibrates |
| 450 | Tl | 16 | 16 | 0.10 | 0.0418 ± 0.0019 | 3.30 ± 0.15 | 0 | 0 | 0.2 | not resolved | vibrates |
| 600 | O | 288 | 288 | 0.07 | 0.0263 ± 0.0004 | 2.08 ± 0.03 | 0 | 0 | 0.3 | not resolved | vibrates |
| 600 | K | 16 | 16 | 0.05 | 0.0340 ± 0.0013 | 2.68 ± 0.10 | 0 | 0 | 0.1 | not resolved | vibrates |
| 600 | V | 96 | 96 | 0.06 | 0.0145 ± 0.0003 | 1.14 ± 0.02 | 0 | 0 | 0.1 | not resolved | vibrates |
| 600 | Ag | 32 | 30 | 0.09 | 0.0487 ± 0.0021 | 3.85 ± 0.16 | 0 | 0 | 1.7 | not resolved | vibrates |
| 600 | Au | 32 | 32 | 0.07 | 0.0250 ± 0.0006 | 1.98 ± 0.05 | 0 | 0 | 0.2 | not resolved | vibrates |
| 600 | Tl | 16 | 16 | 0.14 | 0.0536 ± 0.0022 | 4.23 ± 0.18 | 0 | 0 | 0.3 | not resolved | vibrates |
| 775 | O | 288 | 288 | 0.11 | 0.0366 ± 0.0002 | 2.89 ± 0.02 | 0 | 0 | 0.4 | not resolved | vibrates |
| 775 | K | 16 | 16 | 0.08 | 0.0470 ± 0.0012 | 3.71 ± 0.09 | 0 | 0 | 0.2 | not resolved | vibrates |
| 775 | V | 96 | 96 | 0.11 | 0.0202 ± 0.0002 | 1.59 ± 0.02 | 0 | 0 | 0.4 | not resolved | vibrates |
| 775 | Ag | 32 | 25 | 0.12 | 0.0713 ± 0.0034 | 5.63 ± 0.27 | 0 | 0 | 0.7 | not resolved | vibrates |
| 775 | Au | 32 | 32 | 0.10 | 0.0346 ± 0.0019 | 2.73 ± 0.15 | 0 | 0 | 0.6 | not resolved | vibrates |
| 775 | Tl | 16 | 16 | 0.17 | 0.0707 ± 0.0041 | 5.58 ± 0.32 | 0 | 0 | 0.4 | not resolved | vibrates |
| 925 | O | 288 | 288 | 0.16 | 0.0573 ± 0.0006 | 4.52 ± 0.05 | 0 | 0 | 0.4 | not resolved | vibrates |
| 925 | K | 16 | 16 | 0.11 | 0.0613 ± 0.0020 | 4.84 ± 0.16 | 0 | 0 | 0.2 | not resolved | vibrates |
| 925 | V | 96 | 96 | 0.14 | 0.0331 ± 0.0005 | 2.61 ± 0.04 | 0 | 0 | 0.3 | not resolved | vibrates |
| 925 | Ag | 32 | 14 | 0.23 | 0.1017 ± 0.0057 | 8.03 ± 0.45 | 0 | 0 | 1.3 | not resolved | strays |
| 925 | Au | 32 | 32 | 0.13 | 0.0505 ± 0.0017 | 3.99 ± 0.13 | 0 | 0 | 0.3 | not resolved | vibrates |
| 925 | Tl | 16 | 15 | 0.24 | 0.0908 ± 0.0053 | 7.17 ± 0.42 | 1 | 0 | 2.8 | not resolved | changes place |

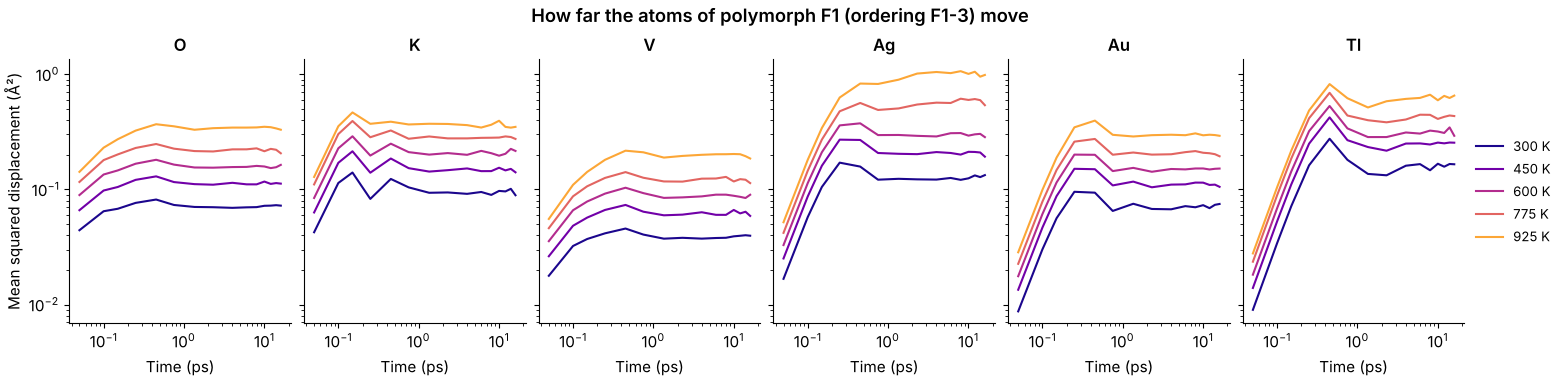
Each element's mean squared displacement against time in polymorph F1 (ordering F1-3), with no defects put in. A level line is bounded motion, such as vibration or a group's turning, and one that keeps rising is hopping, diffusion or the sliding of layers or chains.

#### Radial distributions

g(r) is the density of one element's atoms at a distance r from another's, over their mean density. It was gathered in the mean cell in steps of 0.05 Å, and is printed in steps of 0.1 Å from the first that isn't empty.

At 300 K:

| r (Å) | O–O | O–K | O–V | O–Ag | O–Au | O–Tl | K–K | K–V | K–Ag | K–Au | K–Tl | V–V | V–Ag | V–Au | V–Tl | Ag–Ag | Ag–Au | Ag–Tl | Au–Au | Au–Tl | Tl–Tl |
| --- | --- | --- | --- | --- | --- | --- | --- | --- | --- | --- | --- | --- | --- | --- | --- | --- | --- | --- | --- | --- | --- |
| 1.55 | 0 | 0 | 0.94 | 0 | 0 | 0 | 0 | 0 | 0 | 0 | 0 | 0 | 0 | 0 | 0 | 0 | 0 | 0 | 0 | 0 | 0 |
| 1.65 | 0 | 0 | 8.10 | 0 | 0 | 0 | 0 | 0 | 0 | 0 | 0 | 0 | 0 | 0 | 0 | 0 | 0 | 0 | 0 | 0 | 0 |
| 1.75 | 0 | 0 | 4.42 | 0 | 0 | 0 | 0 | 0 | 0 | 0 | 0 | 0 | 0 | 0 | 0 | 0 | 0 | 0 | 0 | 0 | 0 |
| 1.85 | 0 | 0 | 6.30 | 0 | 0.08 | 0 | 0 | 0 | 0 | 0 | 0 | 0 | 0 | 0 | 0 | 0 | 0 | 0 | 0 | 0 | 0 |
| 1.95 | 0 | 0 | 3.74 | 0 | 4.38 | 0 | 0 | 0 | 0 | 0 | 0 | 0 | 0 | 0 | 0 | 0 | 0 | 0 | 0 | 0 | 0 |
| 2.05 | 0 | 0 | 1.57 | 0.04 | 4.26 | 0 | 0 | 0 | 0 | 0 | 0 | 0 | 0 | 0 | 0 | 0 | 0 | 0 | 0 | 0 | 0 |
| 2.15 | 0 | 0 | 1.53 | 0.75 | 0.38 | 0 | 0 | 0 | 0 | 0 | 0 | 0 | 0 | 0 | 0 | 0 | 0 | 0 | 0 | 0 | 0 |
| 2.25 | 0.05 | 0 | 1.08 | 2.68 | 0.01 | 0 | 0 | 0 | 0 | 0 | 0 | 0 | 0 | 0 | 0 | 0 | 0 | 0 | 0 | 0 | 0 |
| 2.35 | 0.62 | 0.01 | 0.90 | 3.55 | 0 | 0.06 | 0 | 0 | 0 | 0 | 0 | 0 | 0 | 0 | 0 | 0 | 0 | 0 | 0 | 0 | 0 |
| 2.45 | 1.03 | 0.25 | 0.76 | 3.29 | 0.04 | 0.60 | 0 | 0 | 0 | 0 | 0 | 0 | 0 | 0 | 0 | 0 | 0 | 0 | 0 | 0 | 0 |
| 2.55 | 1.56 | 1.72 | 0.53 | 2.44 | 0.17 | 1.46 | 0 | 0 | 0 | 0 | 0 | 0 | 0 | 0 | 0 | 0 | 0 | 0 | 0 | 0 | 0 |
| 2.65 | 3.92 | 3.64 | 0.30 | 1.66 | 0.33 | 2.02 | 0 | 0 | 0 | 0 | 0 | 0 | 0 | 0 | 0 | 0 | 0.47 | 0 | 0 | 0 | 0 |
| 2.75 | 4.52 | 4.42 | 0.17 | 1.04 | 0.47 | 2.27 | 0 | 0 | 0 | 0 | 0 | 0 | 0 | 0 | 0 | 0 | 2.16 | 0 | 0 | 0 | 0 |
| 2.85 | 2.89 | 3.75 | 0.07 | 0.62 | 0.46 | 2.08 | 0 | 0 | 0 | 0 | 0 | 0.01 | 0 | 0 | 0 | 0.02 | 4.15 | 0 | 0 | 0.10 | 0 |
| 2.95 | 1.51 | 2.81 | 0.02 | 0.32 | 0.53 | 1.80 | 0 | 0 | 0 | 0 | 0 | 0.45 | 0.02 | 0.02 | 0 | 0 | 6.41 | 0 | 0.02 | 0.30 | 0 |
| 3.05 | 0.97 | 1.92 | 0.01 | 0.23 | 0.48 | 1.33 | 0 | 0 | 0 | 0 | 0 | 3.46 | 0.14 | 0.20 | 0 | 0.13 | 6.93 | 0 | 0.33 | 1.63 | 0 |
| 3.15 | 0.72 | 1.33 | 0.02 | 0.31 | 0.52 | 0.88 | 0.08 | 0 | 0 | 0 | 0 | 4.22 | 0.46 | 0.79 | 0 | 0.44 | 7.34 | 0 | 0.54 | 2.45 | 0 |
| 3.25 | 0.61 | 0.86 | 0.22 | 0.49 | 0.75 | 0.62 | 0.08 | 0.06 | 0.02 | 0 | 0 | 3.21 | 0.65 | 1.79 | 0 | 1.30 | 5.10 | 0 | 1.56 | 4.03 | 0 |
| 3.35 | 0.56 | 0.52 | 0.70 | 0.74 | 1.08 | 0.38 | 0.95 | 0.58 | 0.16 | 0.02 | 0 | 3.59 | 0.62 | 3.40 | 0.03 | 2.43 | 3.23 | 0.04 | 2.49 | 4.37 | 0.07 |
| 3.45 | 0.67 | 0.33 | 1.15 | 0.91 | 1.11 | 0.32 | 2.68 | 2.17 | 0.58 | 0.10 | 0.07 | 4.47 | 1.23 | 3.17 | 0.11 | 3.91 | 1.76 | 0.09 | 3.69 | 4.34 | 0.28 |
| 3.55 | 1.00 | 0.23 | 1.21 | 0.98 | 1.00 | 0.42 | 5.09 | 3.94 | 1.46 | 0.75 | 0.26 | 6.15 | 2.80 | 1.21 | 0.52 | 4.38 | 0.65 | 0.24 | 3.27 | 4.17 | 0.78 |
| 3.65 | 0.96 | 0.17 | 1.24 | 0.78 | 0.75 | 0.67 | 6.86 | 3.98 | 2.48 | 1.59 | 0.77 | 3.06 | 4.58 | 0.48 | 1.55 | 5.32 | 0.28 | 1.00 | 3.25 | 3.32 | 1.61 |
| 3.75 | 0.68 | 0.09 | 1.63 | 0.56 | 0.64 | 1.03 | 5.00 | 3.29 | 2.54 | 2.50 | 2.55 | 0.35 | 4.63 | 0.40 | 2.75 | 3.54 | 0.10 | 1.55 | 2.21 | 2.19 | 3.04 |
| 3.85 | 0.50 | 0.14 | 1.95 | 0.43 | 0.74 | 1.45 | 2.79 | 2.68 | 2.37 | 4.15 | 3.33 | 0.06 | 3.73 | 0.48 | 4.01 | 2.03 | 0.01 | 3.25 | 1.21 | 1.34 | 3.67 |
| 3.95 | 0.55 | 0.26 | 1.81 | 0.47 | 0.90 | 1.68 | 1.06 | 3.01 | 1.55 | 5.70 | 4.28 | 0 | 2.33 | 0.36 | 3.89 | 1.19 | 0.01 | 3.55 | 0.58 | 1.50 | 4.55 |
| 4.05 | 0.54 | 0.48 | 1.62 | 0.70 | 1.31 | 1.69 | 0.10 | 3.23 | 0.44 | 6.43 | 4.28 | 0 | 1.21 | 0.54 | 3.38 | 0.49 | 0 | 3.61 | 0.32 | 1.53 | 3.17 |
| 4.15 | 0.52 | 0.74 | 1.84 | 1.08 | 1.66 | 1.52 | 0 | 2.89 | 0.13 | 5.09 | 2.97 | 0 | 0.61 | 0.84 | 2.36 | 0.17 | 0 | 2.80 | 0.10 | 1.60 | 2.01 |
| 4.25 | 0.56 | 0.83 | 1.47 | 1.36 | 1.60 | 1.18 | 0 | 2.05 | 0.02 | 2.93 | 1.30 | 0 | 0.30 | 0.92 | 1.35 | 0.03 | 0 | 2.06 | 0.05 | 1.61 | 1.33 |
| 4.35 | 0.72 | 0.87 | 1.04 | 1.56 | 1.12 | 0.77 | 0 | 1.08 | 0.04 | 1.28 | 0.66 | 0 | 0.16 | 0.68 | 0.73 | 0 | 0 | 1.13 | 0 | 1.22 | 0.44 |
| 4.45 | 1.01 | 0.94 | 0.91 | 1.56 | 0.74 | 0.46 | 0 | 0.40 | 0.02 | 0.27 | 0.27 | 0 | 0.10 | 0.37 | 0.30 | 0.01 | 0 | 0.50 | 0 | 0.94 | 0.12 |
| 4.55 | 1.30 | 1.16 | 1.01 | 1.43 | 0.64 | 0.23 | 0 | 0.11 | 0.30 | 0.06 | 0 | 0 | 0.07 | 0.27 | 0.08 | 0.03 | 0 | 0.38 | 0 | 0.44 | 0.12 |
| 4.65 | 1.39 | 1.61 | 0.91 | 1.24 | 0.86 | 0.14 | 0 | 0.03 | 0.49 | 0 | 0.04 | 0.04 | 0.09 | 0.58 | 0.05 | 0.05 | 0 | 0.20 | 0.02 | 0.12 | 0.12 |
| 4.75 | 1.21 | 1.91 | 0.86 | 1.16 | 1.26 | 0.17 | 0 | 0.13 | 0.80 | 0 | 0 | 0.31 | 0.22 | 1.28 | 0.09 | 0.25 | 0 | 0.39 | 0.19 | 0.09 | 0 |
| 4.85 | 1.09 | 1.95 | 0.85 | 1.26 | 1.42 | 0.25 | 0 | 0.34 | 1.12 | 0 | 0.04 | 1.07 | 0.46 | 1.72 | 0.22 | 0.58 | 0 | 0.72 | 0.77 | 0.01 | 0 |
| 4.95 | 1.13 | 1.56 | 0.66 | 1.22 | 1.48 | 0.40 | 0 | 0.58 | 1.28 | 0 | 0.05 | 1.49 | 0.96 | 1.84 | 0.44 | 0.94 | 0.04 | 1.08 | 1.16 | 0.01 | 0 |
| 5.05 | 1.19 | 1.22 | 0.45 | 1.08 | 1.39 | 0.73 | 0 | 0.90 | 1.12 | 0 | 0.14 | 1.12 | 1.36 | 1.48 | 0.42 | 1.12 | 0.06 | 1.44 | 1.67 | 0 | 0 |
| 5.15 | 1.26 | 0.89 | 0.36 | 0.94 | 1.37 | 1.12 | 0 | 0.88 | 0.86 | 0 | 0.61 | 0.38 | 1.69 | 1.07 | 0.48 | 1.30 | 0.21 | 1.68 | 1.51 | 0.01 | 0 |
| 5.25 | 1.20 | 0.85 | 0.62 | 0.77 | 1.28 | 1.52 | 0 | 0.70 | 0.38 | 0 | 1.25 | 0.07 | 1.51 | 0.97 | 0.39 | 0.93 | 0.34 | 1.56 | 1.63 | 0 | 0 |
| 5.35 | 1.07 | 0.95 | 1.10 | 0.70 | 1.12 | 1.77 | 0 | 0.40 | 0.20 | 0 | 1.87 | 0.01 | 1.07 | 1.21 | 0.37 | 0.56 | 0.76 | 1.08 | 1.39 | 0.01 | 0 |
| 5.45 | 1.05 | 1.17 | 0.98 | 0.69 | 1.02 | 1.65 | 0 | 0.20 | 0.07 | 0 | 2.42 | 0.09 | 0.65 | 1.56 | 0.36 | 0.35 | 0.86 | 0.76 | 1.57 | 0.06 | 0 |
| 5.55 | 1.11 | 1.18 | 0.61 | 0.78 | 0.84 | 1.56 | 0 | 0.04 | 0.05 | 0.01 | 2.84 | 0.50 | 0.37 | 1.28 | 0.47 | 0.12 | 1.08 | 0.45 | 1.08 | 0.18 | 0 |
| 5.65 | 1.15 | 1.03 | 0.56 | 0.92 | 0.74 | 1.35 | 0 | 0.02 | 0.12 | 0.14 | 2.26 | 0.78 | 0.28 | 0.89 | 0.36 | 0.05 | 1.43 | 0.30 | 0.61 | 0.41 | 0 |
| 5.75 | 1.09 | 0.91 | 0.61 | 1.11 | 0.69 | 1.29 | 0 | 0.09 | 0.30 | 0.60 | 2.10 | 0.62 | 0.33 | 0.73 | 0.33 | 0.02 | 1.95 | 0.51 | 0.29 | 0.66 | 0 |
| 5.85 | 0.91 | 0.96 | 0.77 | 1.17 | 0.74 | 1.30 | 0 | 0.53 | 0.82 | 1.25 | 1.25 | 1.14 | 0.69 | 0.68 | 0.49 | 0.01 | 2.35 | 0.92 | 0.06 | 1.03 | 0 |
| 5.95 | 0.80 | 1.07 | 1.07 | 1.17 | 0.90 | 1.31 | 0 | 1.34 | 1.32 | 1.91 | 0.72 | 1.85 | 1.09 | 1.05 | 0.98 | 0 | 2.30 | 1.60 | 0.01 | 1.47 | 0 |

At 450 K:

| r (Å) | O–O | O–K | O–V | O–Ag | O–Au | O–Tl | K–K | K–V | K–Ag | K–Au | K–Tl | V–V | V–Ag | V–Au | V–Tl | Ag–Ag | Ag–Au | Ag–Tl | Au–Au | Au–Tl | Tl–Tl |
| --- | --- | --- | --- | --- | --- | --- | --- | --- | --- | --- | --- | --- | --- | --- | --- | --- | --- | --- | --- | --- | --- |
| 1.55 | 0 | 0 | 1.23 | 0 | 0 | 0 | 0 | 0 | 0 | 0 | 0 | 0 | 0 | 0 | 0 | 0 | 0 | 0 | 0 | 0 | 0 |
| 1.65 | 0 | 0 | 7.81 | 0 | 0 | 0 | 0 | 0 | 0 | 0 | 0 | 0 | 0 | 0 | 0 | 0 | 0 | 0 | 0 | 0 | 0 |
| 1.75 | 0 | 0 | 4.80 | 0 | 0 | 0 | 0 | 0 | 0 | 0 | 0 | 0 | 0 | 0 | 0 | 0 | 0 | 0 | 0 | 0 | 0 |
| 1.85 | 0 | 0 | 6.03 | 0 | 0.15 | 0 | 0 | 0 | 0 | 0 | 0 | 0 | 0 | 0 | 0 | 0 | 0 | 0 | 0 | 0 | 0 |
| 1.95 | 0 | 0 | 3.69 | 0 | 4.08 | 0 | 0 | 0 | 0 | 0 | 0 | 0 | 0 | 0 | 0 | 0 | 0 | 0 | 0 | 0 | 0 |
| 2.05 | 0 | 0 | 1.55 | 0.11 | 4.31 | 0 | 0 | 0 | 0 | 0 | 0 | 0 | 0 | 0 | 0 | 0 | 0 | 0 | 0 | 0 | 0 |
| 2.15 | 0 | 0 | 1.46 | 0.98 | 0.58 | 0 | 0 | 0 | 0 | 0 | 0 | 0 | 0 | 0 | 0 | 0 | 0 | 0 | 0 | 0 | 0 |
| 2.25 | 0.10 | 0 | 1.11 | 2.53 | 0.03 | 0.03 | 0 | 0 | 0 | 0 | 0 | 0 | 0 | 0 | 0 | 0 | 0 | 0 | 0 | 0 | 0 |
| 2.35 | 0.58 | 0.09 | 0.90 | 3.33 | 0.01 | 0.15 | 0 | 0 | 0 | 0 | 0 | 0 | 0 | 0 | 0 | 0 | 0 | 0 | 0 | 0 | 0 |
| 2.45 | 1.02 | 0.42 | 0.71 | 3.12 | 0.04 | 0.63 | 0 | 0 | 0 | 0 | 0 | 0 | 0 | 0 | 0 | 0 | 0 | 0 | 0 | 0 | 0 |
| 2.55 | 1.87 | 1.94 | 0.48 | 2.34 | 0.17 | 1.42 | 0 | 0 | 0 | 0 | 0 | 0 | 0 | 0 | 0 | 0 | 0.05 | 0 | 0 | 0 | 0 |
| 2.65 | 3.68 | 3.45 | 0.35 | 1.58 | 0.30 | 1.94 | 0 | 0 | 0 | 0 | 0 | 0 | 0 | 0 | 0 | 0 | 0.69 | 0 | 0 | 0 | 0 |
| 2.75 | 4.13 | 3.87 | 0.21 | 1.07 | 0.44 | 2.10 | 0 | 0 | 0 | 0 | 0 | 0 | 0 | 0 | 0 | 0 | 2.04 | 0 | 0.03 | 0.08 | 0 |
| 2.85 | 2.81 | 3.36 | 0.13 | 0.64 | 0.45 | 2.02 | 0 | 0 | 0 | 0 | 0 | 0.03 | 0.02 | 0 | 0 | 0.08 | 4.31 | 0 | 0.05 | 0.25 | 0 |
| 2.95 | 1.63 | 2.82 | 0.06 | 0.48 | 0.45 | 1.84 | 0 | 0 | 0 | 0 | 0 | 0.53 | 0.05 | 0.05 | 0 | 0.21 | 6.24 | 0 | 0.19 | 0.86 | 0 |
| 3.05 | 1.06 | 1.97 | 0.03 | 0.38 | 0.49 | 1.29 | 0 | 0 | 0 | 0 | 0 | 2.76 | 0.22 | 0.20 | 0 | 0.38 | 6.11 | 0 | 0.64 | 1.55 | 0 |
| 3.15 | 0.80 | 1.46 | 0.07 | 0.40 | 0.58 | 0.93 | 0.16 | 0.01 | 0.04 | 0 | 0 | 3.97 | 0.41 | 0.67 | 0.01 | 1.27 | 6.18 | 0 | 1.05 | 2.58 | 0 |
| 3.25 | 0.66 | 0.95 | 0.25 | 0.54 | 0.74 | 0.71 | 0.39 | 0.19 | 0.16 | 0.06 | 0 | 3.49 | 0.59 | 1.87 | 0.01 | 1.71 | 5.05 | 0.02 | 2.07 | 3.69 | 0 |
| 3.35 | 0.64 | 0.63 | 0.67 | 0.69 | 0.95 | 0.53 | 0.88 | 0.93 | 0.51 | 0.07 | 0.15 | 3.56 | 0.81 | 3.15 | 0.09 | 2.40 | 3.43 | 0.09 | 2.60 | 3.75 | 0.15 |
| 3.45 | 0.72 | 0.43 | 1.02 | 0.81 | 1.06 | 0.49 | 2.23 | 2.36 | 0.86 | 0.35 | 0.52 | 4.91 | 1.41 | 2.92 | 0.40 | 3.32 | 2.13 | 0.17 | 2.97 | 4.05 | 0.56 |
| 3.55 | 0.95 | 0.28 | 1.20 | 0.81 | 1.05 | 0.54 | 5.28 | 3.03 | 1.48 | 0.92 | 0.62 | 5.79 | 2.73 | 1.44 | 0.79 | 4.15 | 1.09 | 0.56 | 2.71 | 3.38 | 1.19 |
| 3.65 | 0.89 | 0.22 | 1.35 | 0.80 | 0.82 | 0.79 | 5.75 | 3.55 | 2.29 | 1.70 | 1.18 | 3.09 | 4.12 | 0.62 | 1.68 | 3.80 | 0.55 | 1.11 | 2.61 | 3.01 | 1.74 |
| 3.75 | 0.66 | 0.16 | 1.62 | 0.66 | 0.80 | 1.10 | 5.03 | 3.22 | 2.61 | 3.01 | 2.69 | 0.76 | 4.26 | 0.50 | 2.66 | 3.09 | 0.27 | 1.80 | 1.90 | 2.53 | 2.61 |
| 3.85 | 0.54 | 0.19 | 1.84 | 0.54 | 0.83 | 1.23 | 3.03 | 2.97 | 1.63 | 4.19 | 2.83 | 0.13 | 3.50 | 0.42 | 3.45 | 2.21 | 0.11 | 2.40 | 1.60 | 2.16 | 3.48 |
| 3.95 | 0.58 | 0.25 | 1.80 | 0.63 | 0.93 | 1.37 | 1.23 | 3.08 | 1.08 | 5.37 | 3.70 | 0.04 | 2.34 | 0.44 | 3.71 | 1.42 | 0.07 | 3.25 | 0.89 | 1.91 | 3.35 |
| 4.05 | 0.55 | 0.48 | 1.70 | 0.80 | 1.18 | 1.53 | 0.41 | 3.12 | 0.85 | 5.11 | 2.71 | 0.01 | 1.46 | 0.50 | 2.98 | 0.66 | 0.03 | 2.96 | 0.37 | 1.73 | 2.95 |
| 4.15 | 0.53 | 0.63 | 1.77 | 1.02 | 1.43 | 1.34 | 0.34 | 2.88 | 0.30 | 4.79 | 2.95 | 0 | 0.71 | 0.68 | 2.29 | 0.51 | 0.02 | 2.70 | 0.19 | 1.93 | 2.37 |
| 4.25 | 0.61 | 0.83 | 1.48 | 1.26 | 1.47 | 1.12 | 0 | 1.96 | 0.09 | 2.65 | 1.96 | 0 | 0.47 | 0.83 | 1.43 | 0.21 | 0.02 | 2.05 | 0.07 | 1.43 | 1.48 |
| 4.35 | 0.76 | 0.86 | 1.06 | 1.41 | 1.20 | 0.80 | 0 | 1.21 | 0.12 | 1.66 | 0.97 | 0 | 0.28 | 0.71 | 0.91 | 0.20 | 0.01 | 1.29 | 0.03 | 1.03 | 0.70 |
| 4.45 | 1.00 | 0.92 | 0.90 | 1.41 | 0.90 | 0.60 | 0 | 0.66 | 0.20 | 0.83 | 0.53 | 0 | 0.21 | 0.54 | 0.48 | 0.07 | 0.01 | 0.96 | 0 | 0.90 | 0.46 |
| 4.55 | 1.21 | 1.19 | 0.97 | 1.34 | 0.82 | 0.34 | 0 | 0.25 | 0.35 | 0.21 | 0.14 | 0.01 | 0.14 | 0.52 | 0.20 | 0.10 | 0.01 | 0.62 | 0.03 | 0.41 | 0.32 |
| 4.65 | 1.30 | 1.54 | 0.93 | 1.32 | 0.98 | 0.27 | 0 | 0.14 | 0.46 | 0.14 | 0.04 | 0.08 | 0.19 | 0.84 | 0.12 | 0.18 | 0.01 | 0.45 | 0.11 | 0.15 | 0.04 |
| 4.75 | 1.21 | 1.76 | 0.85 | 1.26 | 1.13 | 0.20 | 0 | 0.15 | 0.65 | 0.04 | 0.09 | 0.36 | 0.34 | 1.19 | 0.11 | 0.46 | 0.01 | 0.54 | 0.33 | 0.08 | 0 |
| 4.85 | 1.11 | 1.75 | 0.79 | 1.29 | 1.27 | 0.29 | 0 | 0.24 | 0.94 | 0.02 | 0.05 | 0.98 | 0.59 | 1.44 | 0.19 | 0.63 | 0.04 | 0.65 | 0.65 | 0.04 | 0 |
| 4.95 | 1.12 | 1.60 | 0.67 | 1.21 | 1.30 | 0.44 | 0 | 0.52 | 1.09 | 0 | 0.09 | 1.31 | 0.80 | 1.53 | 0.34 | 0.81 | 0.06 | 0.98 | 1.18 | 0 | 0 |
| 5.05 | 1.18 | 1.35 | 0.52 | 1.11 | 1.32 | 0.77 | 0 | 0.70 | 0.99 | 0 | 0.42 | 1.07 | 1.19 | 1.44 | 0.42 | 0.93 | 0.14 | 1.02 | 1.52 | 0 | 0 |
| 5.15 | 1.24 | 0.99 | 0.50 | 0.95 | 1.34 | 1.13 | 0 | 0.76 | 0.80 | 0 | 0.81 | 0.48 | 1.39 | 1.18 | 0.43 | 1.04 | 0.25 | 1.29 | 1.55 | 0.01 | 0 |
| 5.25 | 1.19 | 0.98 | 0.71 | 0.81 | 1.26 | 1.52 | 0 | 0.67 | 0.57 | 0 | 1.03 | 0.15 | 1.32 | 1.05 | 0.46 | 0.72 | 0.46 | 1.27 | 1.43 | 0.03 | 0 |
| 5.35 | 1.12 | 1.11 | 1.00 | 0.77 | 1.19 | 1.60 | 0 | 0.58 | 0.28 | 0 | 1.88 | 0.05 | 1.08 | 1.15 | 0.41 | 0.58 | 0.72 | 1.23 | 1.36 | 0.10 | 0 |
| 5.45 | 1.09 | 1.09 | 0.89 | 0.77 | 1.06 | 1.56 | 0 | 0.34 | 0.21 | 0.01 | 2.12 | 0.09 | 0.78 | 1.37 | 0.37 | 0.32 | 0.93 | 1.01 | 1.28 | 0.12 | 0 |
| 5.55 | 1.16 | 1.10 | 0.65 | 0.79 | 0.92 | 1.57 | 0 | 0.14 | 0.20 | 0.08 | 2.55 | 0.32 | 0.50 | 1.34 | 0.32 | 0.23 | 1.16 | 0.63 | 1.02 | 0.28 | 0 |
| 5.65 | 1.16 | 1.01 | 0.56 | 0.94 | 0.80 | 1.40 | 0 | 0.11 | 0.29 | 0.22 | 2.19 | 0.65 | 0.40 | 1.05 | 0.41 | 0.16 | 1.53 | 0.74 | 0.78 | 0.40 | 0 |
| 5.75 | 1.04 | 0.95 | 0.62 | 0.99 | 0.72 | 1.36 | 0 | 0.21 | 0.43 | 0.65 | 1.60 | 0.81 | 0.51 | 0.84 | 0.47 | 0.08 | 1.82 | 0.98 | 0.48 | 0.67 | 0 |
| 5.85 | 0.92 | 0.96 | 0.81 | 1.08 | 0.77 | 1.31 | 0 | 0.60 | 0.76 | 1.11 | 1.24 | 1.26 | 0.73 | 0.80 | 0.65 | 0.05 | 2.01 | 1.13 | 0.18 | 0.92 | 0.02 |
| 5.95 | 0.79 | 0.98 | 1.04 | 1.12 | 0.87 | 1.38 | 0 | 1.29 | 0.96 | 1.79 | 0.99 | 1.69 | 1.18 | 1.02 | 1.12 | 0.02 | 2.06 | 1.62 | 0.07 | 1.40 | 0 |

At 600 K:

| r (Å) | O–O | O–K | O–V | O–Ag | O–Au | O–Tl | K–K | K–V | K–Ag | K–Au | K–Tl | V–V | V–Ag | V–Au | V–Tl | Ag–Ag | Ag–Au | Ag–Tl | Au–Au | Au–Tl | Tl–Tl |
| --- | --- | --- | --- | --- | --- | --- | --- | --- | --- | --- | --- | --- | --- | --- | --- | --- | --- | --- | --- | --- | --- |
| 1.55 | 0 | 0 | 1.40 | 0 | 0 | 0 | 0 | 0 | 0 | 0 | 0 | 0 | 0 | 0 | 0 | 0 | 0 | 0 | 0 | 0 | 0 |
| 1.65 | 0 | 0 | 7.74 | 0 | 0 | 0 | 0 | 0 | 0 | 0 | 0 | 0 | 0 | 0 | 0 | 0 | 0 | 0 | 0 | 0 | 0 |
| 1.75 | 0 | 0 | 4.96 | 0 | 0 | 0 | 0 | 0 | 0 | 0 | 0 | 0 | 0 | 0 | 0 | 0 | 0 | 0 | 0 | 0 | 0 |
| 1.85 | 0 | 0 | 5.58 | 0 | 0.34 | 0 | 0 | 0 | 0 | 0 | 0 | 0 | 0 | 0 | 0 | 0 | 0 | 0 | 0 | 0 | 0 |
| 1.95 | 0 | 0 | 3.82 | 0.02 | 3.96 | 0 | 0 | 0 | 0 | 0 | 0 | 0 | 0 | 0 | 0 | 0 | 0 | 0 | 0 | 0 | 0 |
| 2.05 | 0 | 0 | 1.80 | 0.20 | 3.99 | 0 | 0 | 0 | 0 | 0 | 0 | 0 | 0 | 0 | 0 | 0 | 0 | 0 | 0 | 0 | 0 |
| 2.15 | 0.01 | 0 | 1.39 | 1.16 | 0.83 | 0 | 0 | 0 | 0 | 0 | 0 | 0 | 0 | 0 | 0 | 0 | 0 | 0 | 0 | 0 | 0 |
| 2.25 | 0.13 | 0 | 1.00 | 2.59 | 0.08 | 0.03 | 0 | 0 | 0 | 0 | 0 | 0 | 0 | 0 | 0 | 0 | 0 | 0 | 0 | 0 | 0 |
| 2.35 | 0.58 | 0.12 | 0.84 | 3.23 | 0.03 | 0.26 | 0 | 0 | 0 | 0 | 0 | 0 | 0 | 0 | 0 | 0 | 0 | 0 | 0 | 0 | 0 |
| 2.45 | 1.07 | 0.73 | 0.62 | 2.69 | 0.08 | 0.78 | 0 | 0 | 0 | 0 | 0 | 0 | 0 | 0 | 0 | 0 | 0 | 0 | 0 | 0 | 0 |
| 2.55 | 2.07 | 2.05 | 0.51 | 2.24 | 0.18 | 1.43 | 0 | 0 | 0 | 0 | 0 | 0 | 0 | 0 | 0 | 0 | 0.16 | 0 | 0 | 0 | 0 |
| 2.65 | 3.46 | 3.24 | 0.39 | 1.53 | 0.30 | 1.80 | 0 | 0 | 0 | 0 | 0 | 0 | 0 | 0 | 0 | 0 | 0.98 | 0 | 0 | 0 | 0 |
| 2.75 | 3.75 | 3.48 | 0.26 | 1.12 | 0.37 | 2.04 | 0 | 0 | 0 | 0 | 0 | 0 | 0 | 0 | 0 | 0.05 | 2.39 | 0 | 0.05 | 0.06 | 0 |
| 2.85 | 2.76 | 3.15 | 0.16 | 0.75 | 0.42 | 1.96 | 0 | 0 | 0 | 0 | 0 | 0.07 | 0.01 | 0.01 | 0 | 0.33 | 4.12 | 0 | 0.08 | 0.41 | 0 |
| 2.95 | 1.75 | 2.63 | 0.10 | 0.50 | 0.49 | 1.60 | 0 | 0 | 0 | 0 | 0 | 0.75 | 0.10 | 0.07 | 0 | 0.46 | 5.82 | 0 | 0.45 | 0.96 | 0 |
| 3.05 | 1.11 | 1.97 | 0.07 | 0.49 | 0.54 | 1.29 | 0.18 | 0.01 | 0.02 | 0.02 | 0 | 2.62 | 0.19 | 0.27 | 0 | 0.61 | 5.56 | 0 | 0.83 | 2.07 | 0 |
| 3.15 | 0.88 | 1.46 | 0.11 | 0.49 | 0.57 | 0.97 | 0.09 | 0.02 | 0.21 | 0.02 | 0 | 3.66 | 0.42 | 0.92 | 0.01 | 1.58 | 5.76 | 0.02 | 1.14 | 2.02 | 0 |
| 3.25 | 0.73 | 1.01 | 0.28 | 0.54 | 0.76 | 0.77 | 0.79 | 0.29 | 0.24 | 0.08 | 0.08 | 3.25 | 0.56 | 1.94 | 0.03 | 1.66 | 4.54 | 0.14 | 1.42 | 3.31 | 0 |
| 3.35 | 0.66 | 0.75 | 0.61 | 0.64 | 0.95 | 0.62 | 1.34 | 0.92 | 0.60 | 0.26 | 0 | 3.56 | 0.99 | 2.83 | 0.15 | 2.76 | 3.23 | 0.17 | 2.79 | 3.55 | 0.37 |
| 3.45 | 0.76 | 0.53 | 0.94 | 0.74 | 1.05 | 0.58 | 3.86 | 2.01 | 0.97 | 0.58 | 0.28 | 4.72 | 1.65 | 2.74 | 0.36 | 3.34 | 2.10 | 0.37 | 2.90 | 3.81 | 0.77 |
| 3.55 | 0.89 | 0.38 | 1.19 | 0.82 | 0.96 | 0.68 | 4.12 | 3.02 | 1.26 | 1.00 | 0.83 | 5.30 | 2.77 | 1.52 | 0.92 | 3.22 | 1.60 | 0.58 | 2.63 | 3.92 | 1.26 |
| 3.65 | 0.89 | 0.29 | 1.37 | 0.79 | 0.94 | 0.78 | 5.03 | 3.07 | 2.27 | 2.06 | 1.28 | 3.54 | 4.00 | 0.61 | 1.77 | 3.09 | 0.78 | 1.18 | 2.64 | 3.33 | 1.95 |
| 3.75 | 0.67 | 0.29 | 1.63 | 0.73 | 0.79 | 1.06 | 3.75 | 3.39 | 1.95 | 2.84 | 2.41 | 1.14 | 3.77 | 0.48 | 2.91 | 2.74 | 0.55 | 1.96 | 1.76 | 2.65 | 2.56 |
| 3.85 | 0.57 | 0.24 | 1.75 | 0.65 | 0.87 | 1.20 | 3.00 | 3.38 | 1.59 | 3.74 | 2.90 | 0.29 | 3.04 | 0.47 | 3.18 | 2.10 | 0.21 | 2.54 | 1.51 | 2.01 | 3.16 |
| 3.95 | 0.57 | 0.31 | 1.73 | 0.74 | 0.99 | 1.35 | 1.56 | 2.91 | 1.23 | 4.51 | 3.52 | 0.11 | 2.27 | 0.45 | 3.27 | 1.33 | 0.19 | 2.55 | 1.10 | 2.08 | 2.73 |
| 4.05 | 0.55 | 0.47 | 1.72 | 0.81 | 1.19 | 1.42 | 0.62 | 2.93 | 0.86 | 4.48 | 2.84 | 0.04 | 1.59 | 0.55 | 3.03 | 1.22 | 0.10 | 3.01 | 0.47 | 1.89 | 2.85 |
| 4.15 | 0.56 | 0.61 | 1.75 | 0.97 | 1.30 | 1.25 | 0.54 | 2.78 | 0.49 | 4.26 | 2.73 | 0.01 | 0.98 | 0.59 | 2.16 | 0.73 | 0.09 | 2.59 | 0.22 | 1.51 | 2.00 |
| 4.25 | 0.63 | 0.74 | 1.46 | 1.15 | 1.44 | 1.04 | 0.14 | 1.98 | 0.29 | 3.41 | 1.98 | 0 | 0.60 | 0.72 | 1.54 | 0.34 | 0.02 | 1.91 | 0.08 | 1.23 | 1.53 |
| 4.35 | 0.76 | 0.82 | 1.12 | 1.30 | 1.22 | 0.86 | 0 | 1.30 | 0.22 | 2.02 | 1.02 | 0 | 0.40 | 0.68 | 0.95 | 0.20 | 0.01 | 1.35 | 0.03 | 1.09 | 1.15 |
| 4.45 | 0.95 | 0.93 | 0.98 | 1.30 | 1.01 | 0.59 | 0.04 | 0.79 | 0.19 | 1.04 | 0.68 | 0 | 0.25 | 0.70 | 0.55 | 0.26 | 0.01 | 1.04 | 0.02 | 0.79 | 0.51 |
| 4.55 | 1.15 | 1.18 | 0.96 | 1.35 | 0.89 | 0.45 | 0 | 0.40 | 0.32 | 0.51 | 0.26 | 0.02 | 0.22 | 0.73 | 0.37 | 0.21 | 0.03 | 0.74 | 0.05 | 0.51 | 0.45 |
| 4.65 | 1.23 | 1.45 | 0.91 | 1.29 | 0.93 | 0.31 | 0 | 0.25 | 0.46 | 0.18 | 0.14 | 0.10 | 0.26 | 0.90 | 0.18 | 0.38 | 0.02 | 0.57 | 0.16 | 0.31 | 0.12 |
| 4.75 | 1.20 | 1.65 | 0.81 | 1.32 | 1.09 | 0.28 | 0 | 0.21 | 0.69 | 0.13 | 0.07 | 0.37 | 0.43 | 1.13 | 0.11 | 0.39 | 0.06 | 0.59 | 0.34 | 0.11 | 0.07 |
| 4.85 | 1.14 | 1.66 | 0.75 | 1.29 | 1.18 | 0.35 | 0 | 0.33 | 0.73 | 0.02 | 0.12 | 0.79 | 0.59 | 1.40 | 0.24 | 0.49 | 0.08 | 0.77 | 0.67 | 0.07 | 0 |
| 4.95 | 1.14 | 1.58 | 0.66 | 1.22 | 1.26 | 0.52 | 0 | 0.39 | 0.87 | 0.01 | 0.37 | 1.11 | 0.84 | 1.46 | 0.33 | 0.61 | 0.13 | 1.02 | 1.07 | 0.03 | 0 |
| 5.05 | 1.17 | 1.34 | 0.58 | 1.13 | 1.30 | 0.84 | 0 | 0.62 | 0.88 | 0.01 | 0.46 | 1.04 | 1.11 | 1.37 | 0.31 | 0.77 | 0.21 | 1.08 | 1.30 | 0 | 0 |
| 5.15 | 1.21 | 1.16 | 0.58 | 0.97 | 1.33 | 1.14 | 0 | 0.64 | 0.70 | 0.01 | 0.77 | 0.64 | 1.20 | 1.22 | 0.43 | 0.73 | 0.32 | 1.16 | 1.44 | 0.02 | 0 |
| 5.25 | 1.18 | 1.09 | 0.77 | 0.87 | 1.24 | 1.39 | 0 | 0.67 | 0.63 | 0 | 1.15 | 0.29 | 1.26 | 1.15 | 0.38 | 0.75 | 0.52 | 0.97 | 1.58 | 0.04 | 0 |
| 5.35 | 1.13 | 1.14 | 0.95 | 0.81 | 1.17 | 1.53 | 0 | 0.59 | 0.46 | 0.03 | 1.65 | 0.11 | 1.06 | 1.14 | 0.38 | 0.59 | 0.74 | 1.13 | 1.46 | 0.08 | 0 |
| 5.45 | 1.12 | 1.14 | 0.87 | 0.76 | 1.07 | 1.53 | 0 | 0.37 | 0.42 | 0.08 | 1.82 | 0.12 | 0.75 | 1.24 | 0.43 | 0.42 | 0.85 | 0.87 | 1.14 | 0.15 | 0 |
| 5.55 | 1.17 | 1.07 | 0.68 | 0.82 | 0.94 | 1.44 | 0 | 0.26 | 0.29 | 0.14 | 2.10 | 0.27 | 0.62 | 1.26 | 0.38 | 0.35 | 1.27 | 0.88 | 0.93 | 0.28 | 0 |
| 5.65 | 1.15 | 0.98 | 0.59 | 0.88 | 0.81 | 1.43 | 0 | 0.17 | 0.43 | 0.31 | 1.83 | 0.58 | 0.52 | 1.01 | 0.41 | 0.22 | 1.54 | 0.86 | 0.80 | 0.51 | 0 |
| 5.75 | 1.06 | 0.96 | 0.64 | 0.97 | 0.79 | 1.33 | 0 | 0.34 | 0.54 | 0.57 | 1.82 | 0.87 | 0.57 | 1.00 | 0.58 | 0.13 | 1.67 | 1.09 | 0.53 | 0.78 | 0 |
| 5.85 | 0.92 | 0.91 | 0.77 | 1.02 | 0.78 | 1.32 | 0 | 0.68 | 0.71 | 1.00 | 1.32 | 1.24 | 0.83 | 0.86 | 0.79 | 0.07 | 1.87 | 1.28 | 0.26 | 1.01 | 0.07 |
| 5.95 | 0.83 | 1.00 | 1.00 | 1.08 | 0.87 | 1.30 | 0 | 1.17 | 1.00 | 1.58 | 1.03 | 1.68 | 1.16 | 1.06 | 1.17 | 0.05 | 1.85 | 1.53 | 0.15 | 1.42 | 0.05 |

At 775 K:

| r (Å) | O–O | O–K | O–V | O–Ag | O–Au | O–Tl | K–K | K–V | K–Ag | K–Au | K–Tl | V–V | V–Ag | V–Au | V–Tl | Ag–Ag | Ag–Au | Ag–Tl | Au–Au | Au–Tl | Tl–Tl |
| --- | --- | --- | --- | --- | --- | --- | --- | --- | --- | --- | --- | --- | --- | --- | --- | --- | --- | --- | --- | --- | --- |
| 1.55 | 0 | 0 | 1.57 | 0 | 0 | 0 | 0 | 0 | 0 | 0 | 0 | 0 | 0 | 0 | 0 | 0 | 0 | 0 | 0 | 0 | 0 |
| 1.65 | 0 | 0 | 7.48 | 0 | 0 | 0 | 0 | 0 | 0 | 0 | 0 | 0 | 0 | 0 | 0 | 0 | 0 | 0 | 0 | 0 | 0 |
| 1.75 | 0 | 0 | 5.48 | 0 | 0 | 0 | 0 | 0 | 0 | 0 | 0 | 0 | 0 | 0 | 0 | 0 | 0 | 0 | 0 | 0 | 0 |
| 1.85 | 0 | 0 | 5.23 | 0 | 0.51 | 0 | 0 | 0 | 0 | 0 | 0 | 0 | 0 | 0 | 0 | 0 | 0 | 0 | 0 | 0 | 0 |
| 1.95 | 0 | 0 | 3.75 | 0.03 | 3.72 | 0 | 0 | 0 | 0 | 0 | 0 | 0 | 0 | 0 | 0 | 0 | 0 | 0 | 0 | 0 | 0 |
| 2.05 | 0 | 0 | 1.95 | 0.43 | 3.76 | 0 | 0 | 0 | 0 | 0 | 0 | 0 | 0 | 0 | 0 | 0 | 0 | 0 | 0 | 0 | 0 |
| 2.15 | 0.02 | 0 | 1.29 | 1.41 | 1.07 | 0.01 | 0 | 0 | 0 | 0 | 0 | 0 | 0 | 0 | 0 | 0 | 0 | 0 | 0 | 0 | 0 |
| 2.25 | 0.16 | 0.02 | 1.01 | 2.40 | 0.19 | 0.09 | 0 | 0 | 0 | 0 | 0 | 0 | 0 | 0 | 0 | 0 | 0 | 0 | 0 | 0 | 0 |
| 2.35 | 0.56 | 0.25 | 0.77 | 2.91 | 0.07 | 0.30 | 0 | 0 | 0 | 0 | 0 | 0 | 0 | 0 | 0 | 0 | 0 | 0 | 0 | 0 | 0 |
| 2.45 | 1.14 | 0.75 | 0.61 | 2.55 | 0.09 | 0.97 | 0 | 0 | 0 | 0 | 0 | 0 | 0 | 0 | 0 | 0 | 0 | 0 | 0 | 0 | 0 |
| 2.55 | 2.12 | 1.96 | 0.47 | 1.94 | 0.23 | 1.47 | 0 | 0 | 0 | 0 | 0 | 0 | 0 | 0 | 0 | 0.03 | 0.42 | 0 | 0 | 0 | 0 |
| 2.65 | 3.29 | 2.88 | 0.37 | 1.44 | 0.25 | 1.78 | 0 | 0 | 0 | 0 | 0 | 0 | 0 | 0 | 0 | 0.09 | 1.24 | 0 | 0 | 0 | 0 |
| 2.75 | 3.46 | 3.48 | 0.29 | 1.11 | 0.31 | 1.93 | 0 | 0 | 0 | 0 | 0 | 0 | 0 | 0 | 0 | 0.19 | 2.65 | 0 | 0.09 | 0.31 | 0 |
| 2.85 | 2.68 | 3.01 | 0.20 | 0.84 | 0.37 | 1.67 | 0 | 0 | 0 | 0 | 0 | 0.09 | 0.02 | 0.02 | 0 | 0.49 | 3.64 | 0 | 0.18 | 0.75 | 0 |
| 2.95 | 1.80 | 2.37 | 0.14 | 0.68 | 0.50 | 1.49 | 0 | 0 | 0 | 0.02 | 0 | 0.77 | 0.09 | 0.11 | 0 | 0.85 | 5.20 | 0 | 0.48 | 1.16 | 0 |
| 3.05 | 1.19 | 1.94 | 0.12 | 0.57 | 0.52 | 1.42 | 0.18 | 0.01 | 0.09 | 0 | 0 | 2.23 | 0.20 | 0.36 | 0 | 1.32 | 5.19 | 0.02 | 1.16 | 2.14 | 0.09 |
| 3.15 | 0.93 | 1.61 | 0.16 | 0.54 | 0.68 | 1.03 | 0.51 | 0.08 | 0.15 | 0.04 | 0.08 | 3.50 | 0.37 | 0.99 | 0.01 | 1.35 | 4.88 | 0.06 | 1.62 | 2.41 | 0.08 |
| 3.25 | 0.80 | 1.06 | 0.31 | 0.56 | 0.76 | 0.85 | 1.11 | 0.31 | 0.54 | 0.16 | 0.08 | 3.48 | 0.76 | 1.83 | 0.07 | 2.18 | 4.27 | 0.12 | 2.09 | 3.04 | 0.32 |
| 3.35 | 0.75 | 0.83 | 0.58 | 0.71 | 0.89 | 0.68 | 1.82 | 0.89 | 0.83 | 0.36 | 0.22 | 3.33 | 1.09 | 2.68 | 0.25 | 2.27 | 3.30 | 0.28 | 2.05 | 3.04 | 0.46 |
| 3.45 | 0.80 | 0.67 | 0.88 | 0.75 | 0.89 | 0.68 | 2.56 | 1.74 | 1.18 | 0.71 | 0.42 | 4.52 | 1.85 | 2.60 | 0.70 | 2.35 | 2.22 | 0.64 | 2.38 | 3.43 | 0.64 |
| 3.55 | 0.92 | 0.47 | 1.18 | 0.79 | 0.96 | 0.72 | 3.76 | 2.60 | 1.71 | 1.43 | 1.08 | 5.09 | 2.80 | 1.58 | 1.05 | 3.09 | 1.88 | 1.06 | 2.55 | 3.11 | 1.47 |
| 3.65 | 0.85 | 0.36 | 1.40 | 0.78 | 0.90 | 0.83 | 4.96 | 3.06 | 1.66 | 2.30 | 1.46 | 3.52 | 3.42 | 0.80 | 1.84 | 2.38 | 1.08 | 1.24 | 2.16 | 3.03 | 2.61 |
| 3.75 | 0.68 | 0.34 | 1.59 | 0.77 | 0.93 | 0.92 | 3.68 | 3.33 | 1.78 | 2.95 | 2.29 | 1.51 | 3.32 | 0.48 | 2.60 | 2.19 | 0.76 | 1.89 | 2.10 | 2.54 | 2.29 |
| 3.85 | 0.61 | 0.30 | 1.70 | 0.74 | 0.92 | 1.14 | 2.68 | 3.03 | 1.46 | 3.52 | 2.77 | 0.61 | 2.85 | 0.40 | 3.02 | 2.21 | 0.36 | 2.24 | 1.62 | 2.69 | 2.28 |
| 3.95 | 0.61 | 0.40 | 1.69 | 0.74 | 1.04 | 1.23 | 1.91 | 3.17 | 1.13 | 3.81 | 2.69 | 0.25 | 2.26 | 0.43 | 2.85 | 1.65 | 0.35 | 2.54 | 0.89 | 2.11 | 2.50 |
| 4.05 | 0.57 | 0.44 | 1.74 | 0.86 | 1.22 | 1.20 | 0.83 | 3.16 | 0.71 | 4.40 | 2.66 | 0.10 | 1.66 | 0.55 | 2.56 | 1.20 | 0.19 | 2.49 | 0.48 | 1.86 | 2.27 |
| 4.15 | 0.56 | 0.60 | 1.73 | 0.93 | 1.30 | 1.18 | 0.69 | 2.72 | 0.55 | 3.56 | 2.51 | 0.05 | 1.15 | 0.51 | 2.18 | 0.78 | 0.16 | 2.39 | 0.35 | 1.83 | 2.42 |
| 4.25 | 0.65 | 0.71 | 1.47 | 1.09 | 1.38 | 1.03 | 0.28 | 2.10 | 0.39 | 2.96 | 1.81 | 0.02 | 0.72 | 0.63 | 1.65 | 0.56 | 0.09 | 1.59 | 0.16 | 1.46 | 1.46 |
| 4.35 | 0.77 | 0.75 | 1.14 | 1.17 | 1.26 | 0.85 | 0.13 | 1.39 | 0.36 | 2.41 | 1.23 | 0.01 | 0.56 | 0.67 | 1.05 | 0.45 | 0.08 | 1.47 | 0.11 | 1.01 | 0.67 |
| 4.45 | 0.92 | 0.95 | 0.99 | 1.29 | 1.02 | 0.73 | 0 | 0.86 | 0.35 | 1.32 | 0.92 | 0 | 0.44 | 0.72 | 0.81 | 0.38 | 0.04 | 1.23 | 0.02 | 0.74 | 1.03 |
| 4.55 | 1.08 | 1.11 | 0.97 | 1.23 | 0.90 | 0.55 | 0.08 | 0.49 | 0.41 | 0.80 | 0.53 | 0.03 | 0.36 | 0.76 | 0.47 | 0.21 | 0.06 | 0.93 | 0.09 | 0.42 | 0.49 |
| 4.65 | 1.14 | 1.30 | 0.92 | 1.32 | 0.95 | 0.38 | 0 | 0.34 | 0.48 | 0.40 | 0.25 | 0.12 | 0.38 | 0.98 | 0.29 | 0.38 | 0.06 | 0.77 | 0.22 | 0.38 | 0.35 |
| 4.75 | 1.15 | 1.49 | 0.80 | 1.32 | 1.10 | 0.41 | 0 | 0.26 | 0.45 | 0.20 | 0.24 | 0.36 | 0.42 | 1.28 | 0.18 | 0.43 | 0.07 | 0.79 | 0.47 | 0.23 | 0.11 |
| 4.85 | 1.13 | 1.66 | 0.74 | 1.30 | 1.16 | 0.39 | 0 | 0.30 | 0.75 | 0.07 | 0.32 | 0.67 | 0.62 | 1.47 | 0.25 | 0.67 | 0.12 | 0.64 | 0.63 | 0.13 | 0 |
| 4.95 | 1.14 | 1.55 | 0.68 | 1.27 | 1.19 | 0.65 | 0 | 0.36 | 0.66 | 0.03 | 0.21 | 1.02 | 0.82 | 1.52 | 0.29 | 0.55 | 0.12 | 0.82 | 0.92 | 0.13 | 0.03 |
| 5.05 | 1.16 | 1.42 | 0.62 | 1.13 | 1.23 | 0.87 | 0 | 0.50 | 0.75 | 0.02 | 0.61 | 0.90 | 0.95 | 1.45 | 0.37 | 0.63 | 0.29 | 0.88 | 1.12 | 0.03 | 0.10 |
| 5.15 | 1.21 | 1.27 | 0.67 | 1.02 | 1.22 | 1.09 | 0 | 0.58 | 0.69 | 0.02 | 0.91 | 0.71 | 1.03 | 1.17 | 0.36 | 0.81 | 0.37 | 0.86 | 1.17 | 0.06 | 0.03 |
| 5.25 | 1.18 | 1.14 | 0.83 | 0.89 | 1.22 | 1.33 | 0 | 0.69 | 0.65 | 0.01 | 1.17 | 0.40 | 1.13 | 1.07 | 0.38 | 0.59 | 0.57 | 1.11 | 1.28 | 0.07 | 0 |
| 5.35 | 1.17 | 1.19 | 0.92 | 0.85 | 1.13 | 1.44 | 0 | 0.63 | 0.49 | 0.04 | 1.48 | 0.20 | 1.00 | 1.10 | 0.44 | 0.58 | 0.71 | 1.01 | 1.39 | 0.24 | 0 |
| 5.45 | 1.15 | 1.16 | 0.87 | 0.85 | 1.07 | 1.48 | 0 | 0.42 | 0.40 | 0.10 | 1.50 | 0.15 | 0.84 | 1.12 | 0.42 | 0.44 | 1.08 | 1.03 | 1.32 | 0.26 | 0 |
| 5.55 | 1.18 | 1.10 | 0.69 | 0.82 | 0.96 | 1.45 | 0 | 0.36 | 0.41 | 0.15 | 1.59 | 0.26 | 0.70 | 1.16 | 0.42 | 0.32 | 1.25 | 1.09 | 1.18 | 0.35 | 0 |
| 5.65 | 1.14 | 0.99 | 0.60 | 0.87 | 0.88 | 1.45 | 0 | 0.34 | 0.53 | 0.42 | 1.84 | 0.48 | 0.62 | 1.04 | 0.46 | 0.25 | 1.61 | 1.15 | 0.89 | 0.49 | 0.08 |
| 5.75 | 1.08 | 1.01 | 0.65 | 0.92 | 0.81 | 1.34 | 0 | 0.39 | 0.55 | 0.52 | 1.65 | 0.88 | 0.75 | 0.92 | 0.65 | 0.18 | 1.50 | 1.29 | 0.62 | 0.79 | 0.10 |
| 5.85 | 0.97 | 0.99 | 0.73 | 0.96 | 0.82 | 1.29 | 0 | 0.70 | 0.84 | 0.99 | 1.34 | 1.28 | 0.91 | 0.97 | 0.90 | 0.19 | 1.61 | 1.46 | 0.33 | 0.98 | 0.10 |
| 5.95 | 0.87 | 0.92 | 0.91 | 1.01 | 0.87 | 1.28 | 0 | 1.16 | 1.07 | 1.44 | 1.02 | 1.62 | 1.20 | 1.08 | 1.17 | 0.08 | 1.65 | 1.57 | 0.21 | 1.14 | 0.10 |

At 925 K:

| r (Å) | O–O | O–K | O–V | O–Ag | O–Au | O–Tl | K–K | K–V | K–Ag | K–Au | K–Tl | V–V | V–Ag | V–Au | V–Tl | Ag–Ag | Ag–Au | Ag–Tl | Au–Au | Au–Tl | Tl–Tl |
| --- | --- | --- | --- | --- | --- | --- | --- | --- | --- | --- | --- | --- | --- | --- | --- | --- | --- | --- | --- | --- | --- |
| 1.45 | 0 | 0 | 0.01 | 0 | 0 | 0 | 0 | 0 | 0 | 0 | 0 | 0 | 0 | 0 | 0 | 0 | 0 | 0 | 0 | 0 | 0 |
| 1.55 | 0 | 0 | 1.76 | 0 | 0 | 0 | 0 | 0 | 0 | 0 | 0 | 0 | 0 | 0 | 0 | 0 | 0 | 0 | 0 | 0 | 0 |
| 1.65 | 0 | 0 | 7.47 | 0 | 0 | 0 | 0 | 0 | 0 | 0 | 0 | 0 | 0 | 0 | 0 | 0 | 0 | 0 | 0 | 0 | 0 |
| 1.75 | 0 | 0 | 6.00 | 0 | 0.01 | 0 | 0 | 0 | 0 | 0 | 0 | 0 | 0 | 0 | 0 | 0 | 0 | 0 | 0 | 0 | 0 |
| 1.85 | 0 | 0 | 5.12 | 0 | 0.58 | 0 | 0 | 0 | 0 | 0 | 0 | 0 | 0 | 0 | 0 | 0 | 0 | 0 | 0 | 0 | 0 |
| 1.95 | 0 | 0 | 3.45 | 0.08 | 3.45 | 0 | 0 | 0 | 0 | 0 | 0 | 0 | 0 | 0 | 0 | 0 | 0 | 0 | 0 | 0 | 0 |
| 2.05 | 0 | 0 | 1.82 | 0.48 | 3.69 | 0 | 0 | 0 | 0 | 0 | 0 | 0 | 0 | 0 | 0 | 0 | 0 | 0 | 0 | 0 | 0 |
| 2.15 | 0.03 | 0 | 1.15 | 1.54 | 1.26 | 0.02 | 0 | 0 | 0 | 0 | 0 | 0 | 0 | 0 | 0 | 0 | 0 | 0 | 0 | 0 | 0 |
| 2.25 | 0.19 | 0.02 | 0.88 | 2.32 | 0.29 | 0.13 | 0 | 0 | 0 | 0 | 0 | 0 | 0 | 0 | 0 | 0 | 0 | 0 | 0 | 0 | 0 |
| 2.35 | 0.53 | 0.32 | 0.63 | 2.60 | 0.13 | 0.43 | 0 | 0 | 0 | 0 | 0 | 0 | 0 | 0 | 0 | 0 | 0 | 0 | 0 | 0 | 0 |
| 2.45 | 1.18 | 1.00 | 0.53 | 2.31 | 0.13 | 0.97 | 0 | 0 | 0 | 0 | 0 | 0 | 0 | 0 | 0 | 0.04 | 0.02 | 0 | 0 | 0 | 0 |
| 2.55 | 2.10 | 2.05 | 0.45 | 1.91 | 0.20 | 1.44 | 0 | 0 | 0 | 0 | 0 | 0 | 0 | 0 | 0 | 0.10 | 0.35 | 0 | 0 | 0 | 0 |
| 2.65 | 3.05 | 2.55 | 0.41 | 1.52 | 0.26 | 1.76 | 0 | 0 | 0 | 0 | 0 | 0 | 0 | 0 | 0 | 0.43 | 1.13 | 0 | 0 | 0.09 | 0 |
| 2.75 | 3.24 | 2.90 | 0.33 | 1.22 | 0.34 | 1.76 | 0 | 0 | 0 | 0 | 0 | 0 | 0.01 | 0 | 0 | 0.87 | 2.54 | 0.06 | 0.31 | 0.48 | 0 |
| 2.85 | 2.59 | 2.87 | 0.27 | 0.89 | 0.37 | 1.69 | 0 | 0 | 0.03 | 0 | 0 | 0.10 | 0.06 | 0.03 | 0 | 1.13 | 3.02 | 0 | 0.58 | 1.02 | 0 |
| 2.95 | 1.78 | 2.41 | 0.22 | 0.75 | 0.43 | 1.45 | 0 | 0 | 0.07 | 0 | 0 | 0.57 | 0.17 | 0.16 | 0 | 1.23 | 3.84 | 0.05 | 1.11 | 1.65 | 0 |
| 3.05 | 1.29 | 1.96 | 0.20 | 0.65 | 0.56 | 1.33 | 0.74 | 0.01 | 0.18 | 0.11 | 0.05 | 1.73 | 0.30 | 0.44 | 0.01 | 1.62 | 4.23 | 0.09 | 1.66 | 1.82 | 0 |
| 3.15 | 0.98 | 1.70 | 0.23 | 0.62 | 0.64 | 1.12 | 1.12 | 0.12 | 0.43 | 0.15 | 0 | 2.77 | 0.47 | 1.02 | 0.04 | 1.79 | 4.39 | 0.13 | 1.97 | 2.90 | 0.26 |
| 3.25 | 0.92 | 1.15 | 0.36 | 0.58 | 0.74 | 0.92 | 1.69 | 0.32 | 0.51 | 0.26 | 0.08 | 3.30 | 0.85 | 1.78 | 0.15 | 1.99 | 3.44 | 0.39 | 2.05 | 2.97 | 0.25 |
| 3.35 | 0.86 | 0.89 | 0.58 | 0.65 | 0.82 | 0.81 | 2.68 | 0.78 | 0.96 | 0.69 | 0.57 | 3.98 | 1.28 | 2.39 | 0.40 | 1.95 | 3.30 | 0.73 | 2.22 | 3.18 | 0.53 |
| 3.45 | 0.87 | 0.75 | 0.86 | 0.75 | 0.96 | 0.73 | 3.38 | 1.66 | 1.30 | 1.05 | 0.72 | 4.75 | 1.88 | 2.49 | 0.66 | 2.04 | 2.56 | 0.74 | 2.56 | 3.09 | 1.15 |
| 3.55 | 0.88 | 0.49 | 1.16 | 0.76 | 0.92 | 0.79 | 4.30 | 2.42 | 1.55 | 1.50 | 0.51 | 4.60 | 2.54 | 1.67 | 1.26 | 2.21 | 2.02 | 1.00 | 2.15 | 3.30 | 1.70 |
| 3.65 | 0.83 | 0.45 | 1.39 | 0.78 | 0.99 | 0.88 | 2.90 | 2.73 | 1.84 | 2.08 | 1.16 | 3.09 | 3.04 | 0.98 | 1.98 | 2.12 | 1.65 | 1.54 | 1.72 | 3.13 | 1.87 |
| 3.75 | 0.70 | 0.38 | 1.53 | 0.83 | 0.95 | 0.87 | 3.12 | 3.01 | 1.62 | 3.00 | 1.50 | 1.70 | 3.14 | 0.56 | 2.52 | 1.94 | 1.11 | 1.90 | 1.58 | 3.02 | 2.20 |
| 3.85 | 0.62 | 0.39 | 1.67 | 0.83 | 1.01 | 1.03 | 2.03 | 3.29 | 1.36 | 2.98 | 2.67 | 0.94 | 2.70 | 0.39 | 2.82 | 1.32 | 0.97 | 2.13 | 1.15 | 2.63 | 1.97 |
| 3.95 | 0.59 | 0.40 | 1.68 | 0.87 | 1.05 | 1.13 | 1.82 | 3.16 | 1.11 | 3.53 | 2.42 | 0.52 | 2.09 | 0.41 | 2.75 | 1.39 | 0.63 | 2.27 | 0.80 | 2.21 | 2.32 |
| 4.05 | 0.59 | 0.41 | 1.71 | 0.86 | 1.15 | 1.12 | 1.00 | 3.05 | 0.81 | 3.91 | 2.52 | 0.32 | 1.73 | 0.46 | 2.51 | 0.93 | 0.35 | 1.92 | 0.76 | 1.81 | 2.46 |
| 4.15 | 0.63 | 0.53 | 1.65 | 0.96 | 1.27 | 1.13 | 0.65 | 2.60 | 0.54 | 3.48 | 2.14 | 0.21 | 1.21 | 0.54 | 2.04 | 0.71 | 0.26 | 1.79 | 0.34 | 1.45 | 2.10 |
| 4.25 | 0.67 | 0.65 | 1.47 | 0.98 | 1.25 | 1.00 | 0.52 | 2.22 | 0.37 | 2.80 | 1.62 | 0.12 | 0.88 | 0.65 | 1.69 | 0.84 | 0.25 | 1.97 | 0.26 | 1.13 | 1.62 |
| 4.35 | 0.78 | 0.82 | 1.15 | 1.06 | 1.25 | 0.87 | 0.14 | 1.54 | 0.27 | 2.25 | 1.52 | 0.05 | 0.73 | 0.72 | 1.15 | 0.76 | 0.19 | 1.51 | 0.16 | 0.93 | 1.41 |
| 4.45 | 0.88 | 0.90 | 1.02 | 1.14 | 1.10 | 0.76 | 0.09 | 1.02 | 0.29 | 1.58 | 1.06 | 0.02 | 0.60 | 0.86 | 0.72 | 0.52 | 0.22 | 1.30 | 0.21 | 0.80 | 0.73 |
| 4.55 | 0.98 | 1.03 | 0.91 | 1.20 | 1.00 | 0.55 | 0.04 | 0.71 | 0.26 | 0.96 | 1.02 | 0.06 | 0.58 | 1.01 | 0.50 | 0.59 | 0.10 | 1.13 | 0.19 | 0.53 | 0.50 |
| 4.65 | 1.05 | 1.27 | 0.85 | 1.28 | 0.96 | 0.52 | 0 | 0.43 | 0.43 | 0.63 | 0.42 | 0.14 | 0.49 | 1.14 | 0.35 | 0.49 | 0.20 | 0.66 | 0.36 | 0.32 | 0.32 |
| 4.75 | 1.08 | 1.40 | 0.76 | 1.30 | 1.01 | 0.48 | 0 | 0.31 | 0.45 | 0.33 | 0.44 | 0.31 | 0.57 | 1.24 | 0.21 | 0.58 | 0.18 | 0.73 | 0.40 | 0.29 | 0.23 |
| 4.85 | 1.12 | 1.56 | 0.73 | 1.31 | 1.08 | 0.53 | 0 | 0.26 | 0.50 | 0.26 | 0.48 | 0.57 | 0.62 | 1.33 | 0.23 | 0.57 | 0.23 | 0.81 | 0.64 | 0.16 | 0.18 |
| 4.95 | 1.12 | 1.53 | 0.71 | 1.32 | 1.12 | 0.65 | 0 | 0.25 | 0.48 | 0.14 | 0.60 | 0.77 | 0.72 | 1.29 | 0.22 | 0.53 | 0.33 | 0.80 | 0.91 | 0.14 | 0.07 |
| 5.05 | 1.17 | 1.44 | 0.74 | 1.19 | 1.16 | 0.88 | 0 | 0.42 | 0.61 | 0.06 | 0.59 | 0.80 | 0.86 | 1.13 | 0.28 | 0.74 | 0.40 | 0.69 | 0.98 | 0.13 | 0 |
| 5.15 | 1.19 | 1.40 | 0.81 | 1.10 | 1.17 | 1.07 | 0 | 0.45 | 0.53 | 0.02 | 0.87 | 0.72 | 0.86 | 1.17 | 0.32 | 0.58 | 0.47 | 0.99 | 0.99 | 0.11 | 0.10 |
| 5.25 | 1.25 | 1.32 | 0.90 | 1.02 | 1.20 | 1.24 | 0 | 0.63 | 0.50 | 0.03 | 1.10 | 0.56 | 0.94 | 0.97 | 0.41 | 0.48 | 0.69 | 0.94 | 1.21 | 0.21 | 0.06 |
| 5.35 | 1.24 | 1.27 | 0.91 | 0.94 | 1.11 | 1.38 | 0 | 0.50 | 0.54 | 0.04 | 1.38 | 0.30 | 0.92 | 1.02 | 0.47 | 0.50 | 0.85 | 1.01 | 1.05 | 0.37 | 0.06 |
| 5.45 | 1.23 | 1.20 | 0.81 | 0.85 | 1.05 | 1.43 | 0 | 0.50 | 0.52 | 0.05 | 1.47 | 0.21 | 0.93 | 0.99 | 0.48 | 0.40 | 1.13 | 1.09 | 1.11 | 0.35 | 0.12 |
| 5.55 | 1.23 | 1.16 | 0.70 | 0.84 | 1.00 | 1.42 | 0 | 0.52 | 0.62 | 0.16 | 1.67 | 0.23 | 0.82 | 1.12 | 0.56 | 0.44 | 1.25 | 1.14 | 0.94 | 0.38 | 0.19 |
| 5.65 | 1.17 | 1.05 | 0.66 | 0.85 | 0.89 | 1.42 | 0 | 0.52 | 0.57 | 0.38 | 1.53 | 0.46 | 0.77 | 1.16 | 0.64 | 0.38 | 1.37 | 1.29 | 0.81 | 0.60 | 0.22 |
| 5.75 | 1.06 | 1.02 | 0.68 | 0.88 | 0.84 | 1.30 | 0 | 0.60 | 0.70 | 0.57 | 1.34 | 0.85 | 0.92 | 1.11 | 0.75 | 0.27 | 1.63 | 1.53 | 0.69 | 0.81 | 0.34 |
| 5.85 | 0.94 | 0.95 | 0.78 | 0.90 | 0.85 | 1.27 | 0 | 0.84 | 0.77 | 1.02 | 1.20 | 1.33 | 1.01 | 1.00 | 1.01 | 0.28 | 1.46 | 1.54 | 0.51 | 1.00 | 0.28 |
| 5.95 | 0.84 | 0.89 | 0.88 | 0.94 | 0.91 | 1.30 | 0 | 1.16 | 0.95 | 1.32 | 1.21 | 1.54 | 1.18 | 1.16 | 1.13 | 0.20 | 1.48 | 1.52 | 0.50 | 0.94 | 0.27 |

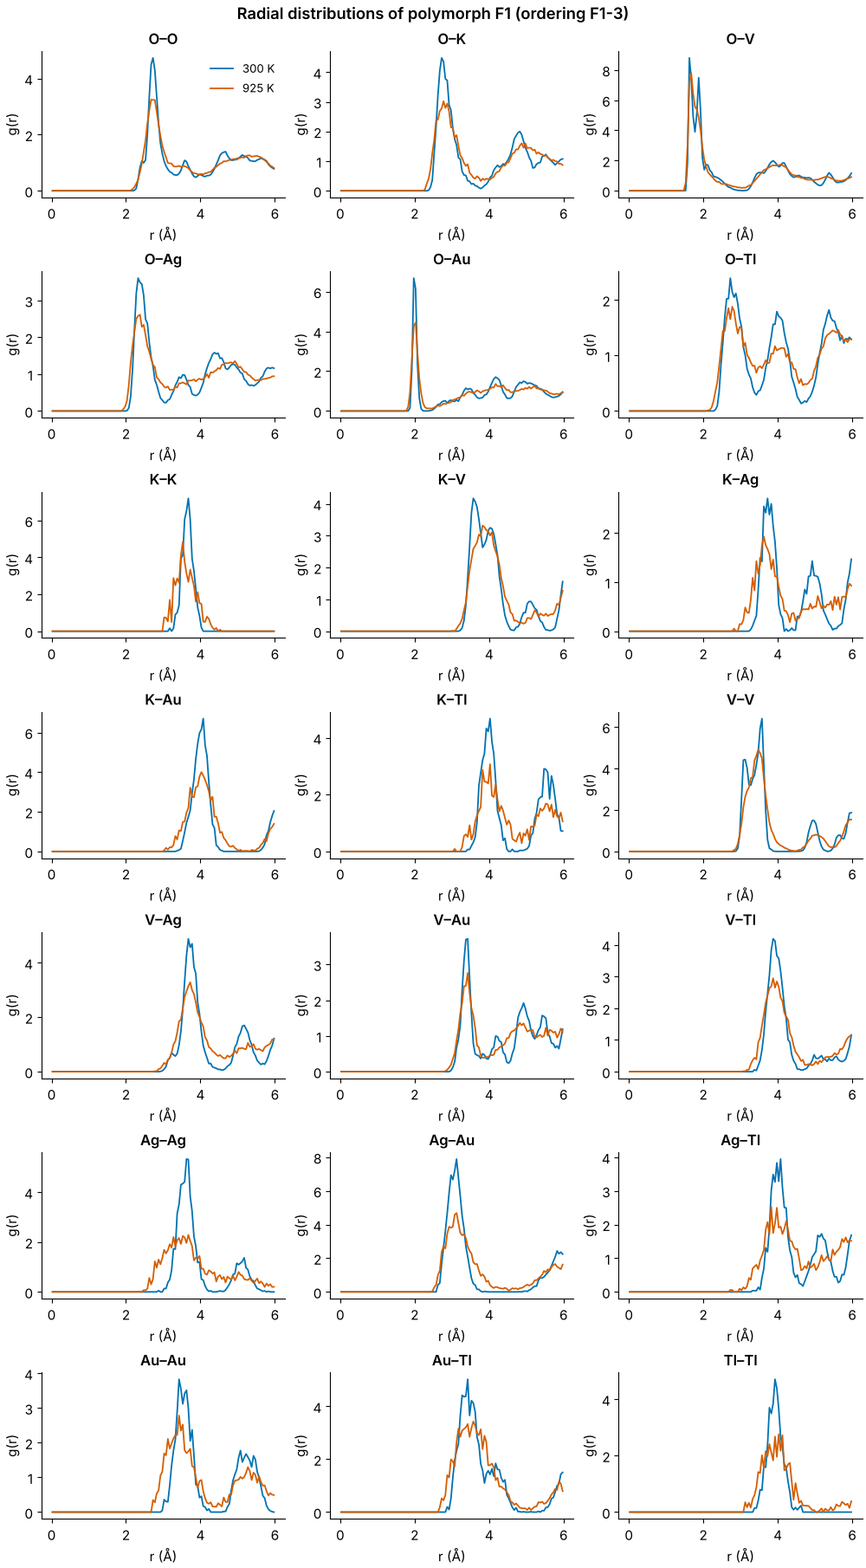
The radial distribution of each pair of elements in polymorph F1 (ordering F1-3), at 300 and 925 K.

The number of neighbours is the integral of 4πr²ρ g(r) out to the minimum after the first peak, on the finer steps. A peak under 0.8 doesn't count, and a pair is left out unless g(r), smoothed, then falls to under 1 and under 0.6 of the peak within the range gathered.

| T (K) | Pair | Peak (Å) | Height | Minimum (Å) | Of the second round the first | Of the first round the second |
| --- | --- | --- | --- | --- | --- | --- |
| 300 | O–O | 2.73 | 4.7 | 3.90 | 10.78 | 10.78 |
| 450 | O–O | 2.73 | 4.3 | 4.15 | 11.92 | 11.92 |
| 600 | O–O | 2.73 | 3.9 | 4.10 | 11.63 | 11.63 |
| 775 | O–O | 2.73 | 3.6 | 4.15 | 11.85 | 11.85 |
| 925 | O–O | 2.68 | 3.2 | 4.00 | 10.96 | 10.96 |
| 300 | O–K | 2.73 | 4.5 | 3.80 | 0.55 | 9.99 |
| 450 | O–K | 2.73 | 3.9 | 3.80 | 0.56 | 10.00 |
| 600 | O–K | 2.78 | 3.6 | 3.85 | 0.56 | 10.12 |
| 775 | O–K | 2.73 | 3.6 | 3.85 | 0.56 | 10.12 |
| 925 | O–K | 2.78 | 3.0 | 3.90 | 0.57 | 10.21 |
| 300 | O–V | 1.62 | 8.8 | 3.00 | 2.00 | 5.99 |
| 450 | O–V | 1.62 | 8.1 | 3.00 | 1.99 | 5.98 |
| 600 | O–V | 1.68 | 7.9 | 3.00 | 1.98 | 5.95 |
| 775 | O–V | 1.68 | 7.6 | 3.00 | 1.97 | 5.90 |
| 925 | O–V | 1.68 | 7.8 | 3.00 | 1.92 | 5.77 |
| 300 | O–Ag | 2.33 | 3.6 | 3.10 | 0.62 | 5.56 |
| 450 | O–Ag | 2.38 | 3.5 | 3.10 | 0.62 | 5.54 |
| 600 | O–Ag | 2.38 | 3.3 | 3.10 | 0.61 | 5.49 |
| 775 | O–Ag | 2.38 | 3.0 | 3.20 | 0.63 | 5.66 |
| 925 | O–Ag | 2.38 | 2.6 | 3.25 | 0.64 | 5.80 |
| 300 | O–Au | 1.98 | 6.7 | 2.35 | 0.22 | 2.00 |
| 450 | O–Au | 1.98 | 5.7 | 2.35 | 0.22 | 2.00 |
| 600 | O–Au | 1.98 | 5.3 | 2.40 | 0.22 | 2.01 |
| 775 | O–Au | 1.98 | 4.7 | 2.40 | 0.22 | 2.01 |
| 925 | O–Au | 2.02 | 4.4 | 2.45 | 0.23 | 2.05 |
| 300 | O–Tl | 2.73 | 2.4 | 3.45 | 0.34 | 6.06 |
| 450 | O–Tl | 2.73 | 2.1 | 3.45 | 0.34 | 6.13 |
| 600 | O–Tl | 2.83 | 2.1 | 3.45 | 0.34 | 6.11 |
| 775 | O–Tl | 2.78 | 2.1 | 3.45 | 0.34 | 6.11 |
| 925 | O–Tl | 2.78 | 1.9 | 3.45 | 0.34 | 6.12 |
| 300 | K–K | 3.68 | 7.2 | 4.20 | 1.00 | 1.00 |
| 450 | K–K | 3.62 | 6.5 | 4.35 | 1.00 | 1.00 |
| 600 | K–K | 3.68 | 5.1 | 4.60 | 1.00 | 1.00 |
| 775 | K–K | 3.62 | 5.2 | 4.75 | 1.00 | 1.00 |
| 925 | K–K | 3.53 | 4.8 | 4.70 | 1.00 | 1.00 |
| 300 | K–V | 3.58 | 4.2 | 4.65 | 8.00 | 1.33 |
| 450 | K–V | 3.62 | 3.6 | 4.75 | 8.03 | 1.34 |
| 600 | K–V | 3.83 | 3.4 | 4.75 | 8.03 | 1.34 |
| 775 | K–V | 3.73 | 3.5 | 4.80 | 8.02 | 1.34 |
| 925 | K–V | 3.83 | 3.3 | 4.90 | 8.07 | 1.34 |
| 300 | K–Ag | 3.73 | 2.7 | 4.30 | 1.00 | 0.50 |
| 450 | K–Ag | 3.78 | 2.8 | 4.30 | 1.00 | 0.50 |
| 600 | K–Ag | 3.62 | 2.6 | 4.45 | 1.03 | 0.52 |
| 775 | K–Ag | 3.62 | 1.9 | 4.45 | 1.04 | 0.52 |
| 925 | K–Ag | 3.62 | 1.9 | 4.55 | 1.08 | 0.54 |
| 300 | K–Au | 4.08 | 6.7 | 4.75 | 3.00 | 1.50 |
| 450 | K–Au | 3.93 | 5.6 | 5.00 | 3.00 | 1.50 |
| 600 | K–Au | 3.98 | 5.0 | 5.25 | 3.00 | 1.50 |
| 775 | K–Au | 4.03 | 4.5 | 5.25 | 3.00 | 1.50 |
| 925 | K–Au | 4.03 | 4.0 | 5.25 | 3.00 | 1.50 |
| 300 | K–Tl | 4.03 | 4.7 | 4.80 | 1.00 | 1.00 |
| 450 | K–Tl | 3.98 | 4.1 | 4.70 | 1.00 | 1.00 |
| 600 | K–Tl | 3.93 | 3.8 | 4.75 | 1.00 | 1.00 |
| 775 | K–Tl | 3.93 | 3.1 | 4.75 | 1.00 | 1.00 |
| 925 | K–Tl | 4.03 | 3.1 | 4.75 | 0.95 | 0.95 |
| 450 | V–V | 3.53 | 6.2 | 4.30 | 6.00 | 6.00 |
| 600 | V–V | 3.53 | 5.5 | 4.30 | 6.00 | 6.00 |
| 775 | V–V | 3.53 | 5.3 | 4.40 | 6.00 | 6.00 |
| 925 | V–V | 3.48 | 4.9 | 4.50 | 6.00 | 6.00 |
| 300 | V–Ag | 3.68 | 4.9 | 4.60 | 2.00 | 6.01 |
| 450 | V–Ag | 3.68 | 4.5 | 4.60 | 2.01 | 6.02 |
| 600 | V–Ag | 3.68 | 4.3 | 4.60 | 2.01 | 6.03 |
| 775 | V–Ag | 3.73 | 3.5 | 4.60 | 2.01 | 6.04 |
| 925 | V–Ag | 3.73 | 3.3 | 4.70 | 2.08 | 6.25 |
| 300 | V–Au | 3.43 | 3.7 | 3.95 | 0.86 | 2.58 |
| 450 | V–Au | 3.43 | 3.4 | 3.95 | 0.85 | 2.56 |
| 600 | V–Au | 3.38 | 3.2 | 3.95 | 0.85 | 2.54 |
| 775 | V–Au | 3.38 | 2.7 | 3.90 | 0.81 | 2.44 |
| 925 | V–Au | 3.43 | 2.8 | 3.90 | 0.81 | 2.43 |
| 300 | V–Tl | 3.88 | 4.2 | 4.65 | 1.00 | 6.00 |
| 450 | V–Tl | 3.93 | 3.7 | 4.75 | 1.00 | 6.02 |
| 600 | V–Tl | 3.93 | 3.5 | 4.75 | 1.01 | 6.03 |
| 775 | V–Tl | 3.88 | 3.0 | 4.80 | 1.01 | 6.04 |
| 925 | V–Tl | 3.88 | 2.9 | 4.85 | 1.01 | 6.03 |
| 300 | Ag–Ag | 3.62 | 5.3 | 4.40 | 2.00 | 2.00 |
| 450 | Ag–Ag | 3.58 | 4.4 | 4.50 | 2.00 | 2.00 |
| 600 | Ag–Ag | 3.48 | 3.5 | 4.45 | 1.99 | 1.99 |
| 775 | Ag–Ag | 3.58 | 3.2 | 4.55 | 1.99 | 1.99 |
| 300 | Ag–Au | 3.12 | 7.9 | 4.10 | 2.25 | 2.25 |
| 450 | Ag–Au | 3.12 | 6.9 | 4.45 | 2.25 | 2.25 |
| 600 | Ag–Au | 3.03 | 6.0 | 4.40 | 2.25 | 2.25 |
| 775 | Ag–Au | 2.98 | 5.4 | 4.50 | 2.25 | 2.25 |
| 925 | Ag–Au | 3.12 | 4.7 | 4.55 | 2.24 | 2.24 |
| 300 | Ag–Tl | 4.08 | 3.9 | 4.70 | 1.01 | 2.01 |
| 450 | Ag–Tl | 3.98 | 3.5 | 4.70 | 1.01 | 2.01 |
| 600 | Ag–Tl | 4.08 | 3.0 | 4.70 | 1.01 | 2.02 |
| 775 | Ag–Tl | 4.03 | 2.6 | 4.80 | 1.06 | 2.12 |
| 925 | Ag–Tl | 3.98 | 2.5 | 4.70 | 0.99 | 1.99 |
| 300 | Au–Au | 3.43 | 3.8 | 4.40 | 1.50 | 1.50 |
| 450 | Au–Au | 3.43 | 3.3 | 4.50 | 1.50 | 1.50 |
| 600 | Au–Au | 3.48 | 3.0 | 4.50 | 1.50 | 1.50 |
| 775 | Au–Au | 3.58 | 2.7 | 4.50 | 1.50 | 1.50 |
| 925 | Au–Au | 3.43 | 2.8 | 4.40 | 1.49 | 1.49 |
| 300 | Au–Tl | 3.43 | 5.0 | 5.10 | 1.50 | 3.00 |
| 450 | Au–Tl | 3.43 | 4.2 | 5.05 | 1.50 | 3.00 |
| 600 | Au–Tl | 3.58 | 4.0 | 5.10 | 1.50 | 3.00 |
| 775 | Au–Tl | 3.48 | 3.9 | 5.15 | 1.50 | 3.01 |
| 925 | Au–Tl | 3.58 | 3.4 | 5.05 | 1.50 | 3.01 |
| 300 | Tl–Tl | 3.93 | 4.7 | 4.80 | 1.00 | 1.00 |
| 450 | Tl–Tl | 3.83 | 3.9 | 4.85 | 1.00 | 1.00 |
| 600 | Tl–Tl | 3.88 | 3.2 | 4.95 | 1.00 | 1.00 |
| 775 | Tl–Tl | 3.93 | 2.6 | 5.35 | 1.00 | 1.00 |
| 925 | Tl–Tl | 4.03 | 2.8 | 5.05 | 1.00 | 1.00 |

#### Vibrational spectra

Each element's spectrum is the power of the Fourier transform of its velocities, in overlapping windows of 4 ps, with the frequencies corrected for the time step. For comparison the 1440 harmonic modes of the same box were found at 0 K by finite displacements, up to 29.2 THz, and none is imaginary beyond 0.3i THz. The difference between the two is from expansion and anharmonic motion.

The spectrum of O in 1/THz, smoothed by a Gaussian of σ = 0.30 THz, up to 33.2 THz and without the empty rows:

| THz | Harmonic | 300 K | 450 K | 600 K | 775 K | 925 K |
| --- | --- | --- | --- | --- | --- | --- |
| 0.25 | 0.001 | 0.001 | 0.001 | 0.001 | 0.001 | 0.003 |
| 0.75 | 0.005 | 0.006 | 0.007 | 0.007 | 0.008 | 0.011 |
| 1.25 | 0.011 | 0.012 | 0.013 | 0.014 | 0.015 | 0.019 |
| 1.75 | 0.015 | 0.017 | 0.018 | 0.019 | 0.020 | 0.026 |
| 2.25 | 0.019 | 0.021 | 0.022 | 0.023 | 0.026 | 0.031 |
| 2.75 | 0.022 | 0.028 | 0.028 | 0.032 | 0.034 | 0.038 |
| 3.25 | 0.033 | 0.038 | 0.037 | 0.041 | 0.042 | 0.046 |
| 3.75 | 0.042 | 0.045 | 0.043 | 0.046 | 0.047 | 0.051 |
| 4.25 | 0.043 | 0.046 | 0.047 | 0.050 | 0.050 | 0.053 |
| 4.75 | 0.049 | 0.049 | 0.051 | 0.054 | 0.054 | 0.056 |
| 5.25 | 0.053 | 0.054 | 0.056 | 0.059 | 0.058 | 0.060 |
| 5.75 | 0.057 | 0.061 | 0.061 | 0.063 | 0.062 | 0.062 |
| 6.25 | 0.065 | 0.071 | 0.070 | 0.070 | 0.068 | 0.064 |
| 6.75 | 0.080 | 0.077 | 0.074 | 0.074 | 0.067 | 0.062 |
| 7.25 | 0.082 | 0.072 | 0.066 | 0.065 | 0.059 | 0.056 |
| 7.75 | 0.067 | 0.057 | 0.054 | 0.052 | 0.050 | 0.048 |
| 8.25 | 0.048 | 0.047 | 0.047 | 0.047 | 0.047 | 0.047 |
| 8.75 | 0.039 | 0.046 | 0.048 | 0.048 | 0.048 | 0.050 |
| 9.25 | 0.042 | 0.047 | 0.051 | 0.051 | 0.051 | 0.052 |
| 9.75 | 0.048 | 0.049 | 0.053 | 0.052 | 0.053 | 0.056 |
| 10.25 | 0.050 | 0.051 | 0.053 | 0.054 | 0.057 | 0.060 |
| 10.75 | 0.054 | 0.058 | 0.058 | 0.059 | 0.061 | 0.061 |
| 11.25 | 0.065 | 0.064 | 0.063 | 0.063 | 0.064 | 0.061 |
| 11.75 | 0.070 | 0.066 | 0.064 | 0.064 | 0.064 | 0.063 |
| 12.25 | 0.063 | 0.064 | 0.064 | 0.062 | 0.062 | 0.060 |
| 12.75 | 0.059 | 0.059 | 0.061 | 0.060 | 0.058 | 0.053 |
| 13.25 | 0.064 | 0.059 | 0.055 | 0.054 | 0.053 | 0.047 |
| 13.75 | 0.057 | 0.054 | 0.051 | 0.049 | 0.047 | 0.042 |
| 14.25 | 0.054 | 0.050 | 0.046 | 0.044 | 0.041 | 0.036 |
| 14.75 | 0.053 | 0.041 | 0.036 | 0.035 | 0.033 | 0.030 |
| 15.25 | 0.026 | 0.029 | 0.027 | 0.026 | 0.024 | 0.024 |
| 15.75 | 0.021 | 0.018 | 0.017 | 0.017 | 0.017 | 0.018 |
| 16.25 | 0.007 | 0.009 | 0.010 | 0.011 | 0.013 | 0.014 |
| 16.75 | 0.002 | 0.006 | 0.007 | 0.009 | 0.011 | 0.012 |
| 17.25 | 0.001 | 0.006 | 0.007 | 0.008 | 0.010 | 0.011 |
| 17.75 | 0.007 | 0.008 | 0.009 | 0.009 | 0.012 | 0.012 |
| 18.25 | 0.007 | 0.008 | 0.010 | 0.011 | 0.013 | 0.013 |
| 18.75 | 0.005 | 0.009 | 0.012 | 0.013 | 0.014 | 0.014 |
| 19.25 | 0.011 | 0.014 | 0.015 | 0.016 | 0.017 | 0.016 |
| 19.75 | 0.018 | 0.018 | 0.017 | 0.018 | 0.019 | 0.019 |
| 20.25 | 0.017 | 0.018 | 0.019 | 0.020 | 0.021 | 0.021 |
| 20.75 | 0.017 | 0.022 | 0.022 | 0.024 | 0.024 | 0.022 |
| 21.25 | 0.027 | 0.026 | 0.025 | 0.025 | 0.024 | 0.023 |
| 21.75 | 0.029 | 0.025 | 0.026 | 0.024 | 0.024 | 0.023 |
| 22.25 | 0.029 | 0.025 | 0.026 | 0.025 | 0.024 | 0.023 |
| 22.75 | 0.030 | 0.026 | 0.027 | 0.025 | 0.025 | 0.023 |
| 23.25 | 0.028 | 0.027 | 0.027 | 0.024 | 0.024 | 0.022 |
| 23.75 | 0.031 | 0.024 | 0.025 | 0.021 | 0.021 | 0.020 |
| 24.25 | 0.023 | 0.020 | 0.020 | 0.018 | 0.018 | 0.018 |
| 24.75 | 0.019 | 0.016 | 0.017 | 0.016 | 0.018 | 0.019 |
| 25.25 | 0.015 | 0.018 | 0.019 | 0.019 | 0.021 | 0.022 |
| 25.75 | 0.025 | 0.025 | 0.026 | 0.023 | 0.025 | 0.025 |
| 26.25 | 0.025 | 0.029 | 0.030 | 0.028 | 0.030 | 0.029 |
| 26.75 | 0.039 | 0.037 | 0.038 | 0.035 | 0.035 | 0.034 |
| 27.25 | 0.039 | 0.037 | 0.037 | 0.036 | 0.036 | 0.035 |
| 27.75 | 0.034 | 0.034 | 0.033 | 0.032 | 0.030 | 0.029 |
| 28.25 | 0.029 | 0.025 | 0.024 | 0.023 | 0.021 | 0.021 |
| 28.75 | 0.018 | 0.018 | 0.016 | 0.013 | 0.011 | 0.011 |
| 29.25 | 0.010 | 0.007 | 0.007 | 0.005 | 0.005 | 0.005 |
| 29.75 | 0.001 | 0.002 | 0.002 | 0.002 | 0.002 | 0.003 |
| 30.25 | 0.000 | 0.001 | 0.001 | 0.001 | 0.002 | 0.002 |
| 30.75 | 0.000 | 0.001 | 0.001 | 0.001 | 0.001 | 0.001 |
| 31.25 | 0.000 | 0.000 | 0.001 | 0.001 | 0.001 | 0.001 |
| 31.75 | 0.000 | 0.000 | 0.001 | 0.001 | 0.001 | 0.001 |
| 32.25 | 0.000 | 0.000 | 0.000 | 0.001 | 0.001 | 0.001 |
| 32.75 | 0.000 | 0.000 | 0.000 | 0.001 | 0.001 | 0.001 |
| 33.25 | 0.000 | 0.000 | 0.000 | 0.000 | 0.001 | 0.001 |

The spectrum of K in 1/THz, smoothed by a Gaussian of σ = 0.30 THz, up to 33.2 THz and without the empty rows:

| THz | Harmonic | 300 K | 450 K | 600 K | 775 K | 925 K |
| --- | --- | --- | --- | --- | --- | --- |
| 0.25 | 0.003 | 0.002 | 0.002 | 0.002 | 0.002 | 0.004 |
| 0.75 | 0.008 | 0.010 | 0.012 | 0.012 | 0.014 | 0.017 |
| 1.25 | 0.020 | 0.022 | 0.026 | 0.029 | 0.031 | 0.035 |
| 1.75 | 0.030 | 0.036 | 0.041 | 0.050 | 0.056 | 0.073 |
| 2.25 | 0.055 | 0.081 | 0.104 | 0.116 | 0.148 | 0.173 |
| 2.75 | 0.215 | 0.267 | 0.288 | 0.311 | 0.334 | 0.307 |
| 3.25 | 0.490 | 0.470 | 0.427 | 0.394 | 0.398 | 0.336 |
| 3.75 | 0.384 | 0.351 | 0.317 | 0.284 | 0.291 | 0.298 |
| 4.25 | 0.191 | 0.210 | 0.207 | 0.211 | 0.207 | 0.237 |
| 4.75 | 0.176 | 0.179 | 0.181 | 0.189 | 0.167 | 0.177 |
| 5.25 | 0.174 | 0.130 | 0.134 | 0.133 | 0.111 | 0.110 |
| 5.75 | 0.092 | 0.073 | 0.076 | 0.078 | 0.066 | 0.063 |
| 6.25 | 0.042 | 0.043 | 0.047 | 0.047 | 0.045 | 0.045 |
| 6.75 | 0.030 | 0.032 | 0.036 | 0.037 | 0.035 | 0.033 |
| 7.25 | 0.024 | 0.029 | 0.031 | 0.034 | 0.028 | 0.024 |
| 7.75 | 0.030 | 0.025 | 0.025 | 0.024 | 0.018 | 0.016 |
| 8.25 | 0.019 | 0.013 | 0.013 | 0.013 | 0.012 | 0.011 |
| 8.75 | 0.004 | 0.006 | 0.007 | 0.007 | 0.008 | 0.008 |
| 9.25 | 0.002 | 0.004 | 0.005 | 0.005 | 0.006 | 0.006 |
| 9.75 | 0.002 | 0.003 | 0.004 | 0.004 | 0.004 | 0.005 |
| 10.25 | 0.001 | 0.002 | 0.003 | 0.003 | 0.003 | 0.004 |
| 10.75 | 0.001 | 0.002 | 0.002 | 0.002 | 0.002 | 0.003 |
| 11.25 | 0.000 | 0.001 | 0.001 | 0.002 | 0.002 | 0.002 |
| 11.75 | 0.000 | 0.001 | 0.001 | 0.002 | 0.002 | 0.002 |
| 12.25 | 0.000 | 0.001 | 0.001 | 0.001 | 0.001 | 0.002 |
| 12.75 | 0.000 | 0.001 | 0.001 | 0.001 | 0.001 | 0.001 |
| 13.25 | 0.001 | 0.001 | 0.001 | 0.001 | 0.001 | 0.001 |
| 13.75 | 0.001 | 0.001 | 0.001 | 0.001 | 0.001 | 0.001 |
| 14.25 | 0.000 | 0.001 | 0.001 | 0.001 | 0.001 | 0.001 |
| 14.75 | 0.000 | 0.000 | 0.000 | 0.001 | 0.001 | 0.001 |
| 15.25 | 0.000 | 0.000 | 0.000 | 0.000 | 0.001 | 0.001 |

The spectrum of V in 1/THz, smoothed by a Gaussian of σ = 0.30 THz, up to 33.2 THz and without the empty rows:

| THz | Harmonic | 300 K | 450 K | 600 K | 775 K | 925 K |
| --- | --- | --- | --- | --- | --- | --- |
| 0.25 | 0.003 | 0.002 | 0.002 | 0.003 | 0.003 | 0.006 |
| 0.75 | 0.011 | 0.013 | 0.014 | 0.015 | 0.017 | 0.024 |
| 1.25 | 0.021 | 0.023 | 0.028 | 0.029 | 0.032 | 0.040 |
| 1.75 | 0.030 | 0.034 | 0.037 | 0.040 | 0.041 | 0.050 |
| 2.25 | 0.037 | 0.041 | 0.043 | 0.045 | 0.049 | 0.056 |
| 2.75 | 0.044 | 0.056 | 0.055 | 0.061 | 0.064 | 0.066 |
| 3.25 | 0.063 | 0.075 | 0.068 | 0.076 | 0.074 | 0.074 |
| 3.75 | 0.080 | 0.082 | 0.075 | 0.078 | 0.076 | 0.076 |
| 4.25 | 0.083 | 0.079 | 0.077 | 0.078 | 0.077 | 0.076 |
| 4.75 | 0.085 | 0.079 | 0.079 | 0.081 | 0.081 | 0.077 |
| 5.25 | 0.087 | 0.083 | 0.085 | 0.085 | 0.082 | 0.080 |
| 5.75 | 0.083 | 0.083 | 0.083 | 0.083 | 0.080 | 0.077 |
| 6.25 | 0.074 | 0.082 | 0.079 | 0.078 | 0.076 | 0.070 |
| 6.75 | 0.079 | 0.075 | 0.070 | 0.070 | 0.063 | 0.058 |
| 7.25 | 0.068 | 0.060 | 0.054 | 0.055 | 0.050 | 0.045 |
| 7.75 | 0.051 | 0.044 | 0.042 | 0.041 | 0.041 | 0.038 |
| 8.25 | 0.038 | 0.039 | 0.038 | 0.040 | 0.040 | 0.040 |
| 8.75 | 0.037 | 0.043 | 0.045 | 0.046 | 0.047 | 0.047 |
| 9.25 | 0.050 | 0.054 | 0.058 | 0.056 | 0.056 | 0.054 |
| 9.75 | 0.065 | 0.060 | 0.060 | 0.057 | 0.053 | 0.054 |
| 10.25 | 0.046 | 0.046 | 0.047 | 0.046 | 0.047 | 0.049 |
| 10.75 | 0.034 | 0.038 | 0.041 | 0.041 | 0.045 | 0.044 |
| 11.25 | 0.039 | 0.043 | 0.045 | 0.046 | 0.050 | 0.046 |
| 11.75 | 0.058 | 0.052 | 0.054 | 0.054 | 0.056 | 0.052 |
| 12.25 | 0.065 | 0.060 | 0.061 | 0.061 | 0.060 | 0.053 |
| 12.75 | 0.060 | 0.060 | 0.062 | 0.061 | 0.059 | 0.053 |
| 13.25 | 0.065 | 0.059 | 0.057 | 0.055 | 0.055 | 0.051 |
| 13.75 | 0.056 | 0.056 | 0.053 | 0.050 | 0.048 | 0.043 |
| 14.25 | 0.056 | 0.052 | 0.046 | 0.043 | 0.039 | 0.035 |
| 14.75 | 0.055 | 0.038 | 0.033 | 0.032 | 0.028 | 0.028 |
| 15.25 | 0.019 | 0.020 | 0.020 | 0.020 | 0.020 | 0.022 |
| 15.75 | 0.010 | 0.011 | 0.012 | 0.012 | 0.013 | 0.016 |
| 16.25 | 0.004 | 0.006 | 0.007 | 0.008 | 0.009 | 0.012 |
| 16.75 | 0.001 | 0.004 | 0.005 | 0.006 | 0.007 | 0.009 |
| 17.25 | 0.001 | 0.004 | 0.005 | 0.006 | 0.007 | 0.008 |
| 17.75 | 0.004 | 0.005 | 0.006 | 0.006 | 0.008 | 0.008 |
| 18.25 | 0.004 | 0.005 | 0.006 | 0.006 | 0.008 | 0.009 |
| 18.75 | 0.003 | 0.005 | 0.007 | 0.007 | 0.008 | 0.009 |
| 19.25 | 0.006 | 0.007 | 0.008 | 0.009 | 0.010 | 0.011 |
| 19.75 | 0.008 | 0.009 | 0.009 | 0.010 | 0.010 | 0.012 |
| 20.25 | 0.007 | 0.009 | 0.010 | 0.011 | 0.011 | 0.013 |
| 20.75 | 0.008 | 0.010 | 0.011 | 0.012 | 0.012 | 0.013 |
| 21.25 | 0.012 | 0.011 | 0.012 | 0.012 | 0.012 | 0.013 |
| 21.75 | 0.011 | 0.010 | 0.012 | 0.011 | 0.012 | 0.013 |
| 22.25 | 0.011 | 0.011 | 0.012 | 0.012 | 0.012 | 0.013 |
| 22.75 | 0.012 | 0.012 | 0.013 | 0.012 | 0.013 | 0.013 |
| 23.25 | 0.012 | 0.013 | 0.014 | 0.013 | 0.013 | 0.014 |
| 23.75 | 0.015 | 0.013 | 0.014 | 0.012 | 0.013 | 0.013 |
| 24.25 | 0.014 | 0.013 | 0.013 | 0.012 | 0.012 | 0.013 |
| 24.75 | 0.014 | 0.011 | 0.012 | 0.012 | 0.013 | 0.015 |
| 25.25 | 0.010 | 0.014 | 0.016 | 0.015 | 0.018 | 0.019 |
| 25.75 | 0.022 | 0.023 | 0.023 | 0.021 | 0.021 | 0.022 |
| 26.25 | 0.024 | 0.026 | 0.026 | 0.023 | 0.025 | 0.024 |
| 26.75 | 0.031 | 0.029 | 0.029 | 0.027 | 0.027 | 0.027 |
| 27.25 | 0.029 | 0.029 | 0.030 | 0.029 | 0.029 | 0.028 |
| 27.75 | 0.029 | 0.029 | 0.028 | 0.027 | 0.026 | 0.025 |
| 28.25 | 0.026 | 0.022 | 0.021 | 0.020 | 0.018 | 0.019 |
| 28.75 | 0.017 | 0.017 | 0.014 | 0.012 | 0.010 | 0.010 |
| 29.25 | 0.009 | 0.007 | 0.006 | 0.005 | 0.004 | 0.004 |
| 29.75 | 0.001 | 0.001 | 0.002 | 0.002 | 0.002 | 0.002 |
| 30.25 | 0.000 | 0.001 | 0.001 | 0.001 | 0.001 | 0.001 |
| 30.75 | 0.000 | 0.000 | 0.000 | 0.001 | 0.001 | 0.001 |
| 31.25 | 0.000 | 0.000 | 0.000 | 0.000 | 0.001 | 0.001 |
| 31.75 | 0.000 | 0.000 | 0.000 | 0.000 | 0.000 | 0.001 |

The spectrum of Ag in 1/THz, smoothed by a Gaussian of σ = 0.30 THz, up to 33.2 THz and without the empty rows:

| THz | Harmonic | 300 K | 450 K | 600 K | 775 K | 925 K |
| --- | --- | --- | --- | --- | --- | --- |
| 0.25 | 0.012 | 0.019 | 0.023 | 0.030 | 0.039 | 0.077 |
| 0.75 | 0.095 | 0.136 | 0.160 | 0.170 | 0.191 | 0.242 |
| 1.25 | 0.290 | 0.314 | 0.368 | 0.381 | 0.391 | 0.400 |
| 1.75 | 0.447 | 0.451 | 0.464 | 0.460 | 0.439 | 0.415 |
| 2.25 | 0.455 | 0.399 | 0.375 | 0.346 | 0.334 | 0.297 |
| 2.75 | 0.282 | 0.262 | 0.228 | 0.213 | 0.208 | 0.176 |
| 3.25 | 0.157 | 0.148 | 0.122 | 0.128 | 0.119 | 0.109 |
| 3.75 | 0.082 | 0.078 | 0.071 | 0.074 | 0.071 | 0.071 |
| 4.25 | 0.048 | 0.048 | 0.046 | 0.048 | 0.048 | 0.046 |
| 4.75 | 0.030 | 0.032 | 0.031 | 0.032 | 0.035 | 0.033 |
| 5.25 | 0.021 | 0.023 | 0.023 | 0.024 | 0.025 | 0.025 |
| 5.75 | 0.016 | 0.019 | 0.018 | 0.019 | 0.019 | 0.019 |
| 6.25 | 0.012 | 0.015 | 0.014 | 0.015 | 0.016 | 0.015 |
| 6.75 | 0.011 | 0.012 | 0.011 | 0.011 | 0.012 | 0.012 |
| 7.25 | 0.008 | 0.009 | 0.008 | 0.009 | 0.009 | 0.009 |
| 7.75 | 0.005 | 0.007 | 0.007 | 0.007 | 0.008 | 0.007 |
| 8.25 | 0.004 | 0.006 | 0.006 | 0.006 | 0.006 | 0.006 |
| 8.75 | 0.004 | 0.004 | 0.004 | 0.004 | 0.004 | 0.005 |
| 9.25 | 0.003 | 0.003 | 0.003 | 0.004 | 0.004 | 0.004 |
| 9.75 | 0.003 | 0.003 | 0.003 | 0.003 | 0.003 | 0.003 |
| 10.25 | 0.002 | 0.002 | 0.002 | 0.002 | 0.002 | 0.003 |
| 10.75 | 0.001 | 0.002 | 0.002 | 0.002 | 0.002 | 0.002 |
| 11.25 | 0.001 | 0.001 | 0.001 | 0.002 | 0.002 | 0.002 |
| 11.75 | 0.001 | 0.001 | 0.001 | 0.001 | 0.002 | 0.002 |
| 12.25 | 0.001 | 0.001 | 0.001 | 0.001 | 0.001 | 0.002 |
| 12.75 | 0.001 | 0.001 | 0.001 | 0.001 | 0.001 | 0.001 |
| 13.25 | 0.001 | 0.001 | 0.001 | 0.001 | 0.001 | 0.001 |
| 13.75 | 0.000 | 0.001 | 0.001 | 0.001 | 0.001 | 0.001 |
| 14.25 | 0.000 | 0.000 | 0.000 | 0.001 | 0.001 | 0.001 |
| 14.75 | 0.000 | 0.000 | 0.000 | 0.000 | 0.000 | 0.001 |

The spectrum of Au in 1/THz, smoothed by a Gaussian of σ = 0.30 THz, up to 33.2 THz and without the empty rows:

| THz | Harmonic | 300 K | 450 K | 600 K | 775 K | 925 K |
| --- | --- | --- | --- | --- | --- | --- |
| 0.25 | 0.016 | 0.021 | 0.020 | 0.022 | 0.024 | 0.037 |
| 0.75 | 0.124 | 0.164 | 0.170 | 0.164 | 0.169 | 0.204 |
| 1.25 | 0.370 | 0.365 | 0.403 | 0.394 | 0.402 | 0.447 |
| 1.75 | 0.480 | 0.468 | 0.481 | 0.498 | 0.476 | 0.487 |
| 2.25 | 0.388 | 0.371 | 0.363 | 0.356 | 0.346 | 0.304 |
| 2.75 | 0.225 | 0.228 | 0.206 | 0.193 | 0.194 | 0.157 |
| 3.25 | 0.129 | 0.116 | 0.098 | 0.098 | 0.099 | 0.088 |
| 3.75 | 0.053 | 0.052 | 0.048 | 0.051 | 0.054 | 0.054 |
| 4.25 | 0.025 | 0.029 | 0.029 | 0.032 | 0.035 | 0.035 |
| 4.75 | 0.018 | 0.020 | 0.022 | 0.023 | 0.027 | 0.026 |
| 5.25 | 0.016 | 0.017 | 0.018 | 0.020 | 0.021 | 0.020 |
| 5.75 | 0.013 | 0.014 | 0.014 | 0.014 | 0.015 | 0.015 |
| 6.25 | 0.009 | 0.011 | 0.010 | 0.011 | 0.011 | 0.011 |
| 6.75 | 0.009 | 0.009 | 0.008 | 0.008 | 0.008 | 0.008 |
| 7.25 | 0.007 | 0.006 | 0.006 | 0.007 | 0.006 | 0.007 |
| 7.75 | 0.005 | 0.005 | 0.005 | 0.005 | 0.006 | 0.006 |
| 8.25 | 0.004 | 0.005 | 0.005 | 0.005 | 0.006 | 0.006 |
| 8.75 | 0.004 | 0.005 | 0.006 | 0.006 | 0.006 | 0.007 |
| 9.25 | 0.005 | 0.005 | 0.006 | 0.006 | 0.007 | 0.007 |
| 9.75 | 0.005 | 0.006 | 0.006 | 0.006 | 0.006 | 0.006 |
| 10.25 | 0.005 | 0.005 | 0.004 | 0.005 | 0.005 | 0.005 |
| 10.75 | 0.003 | 0.004 | 0.004 | 0.004 | 0.005 | 0.004 |
| 11.25 | 0.004 | 0.004 | 0.004 | 0.004 | 0.005 | 0.004 |
| 11.75 | 0.005 | 0.005 | 0.004 | 0.005 | 0.005 | 0.004 |
| 12.25 | 0.005 | 0.005 | 0.005 | 0.005 | 0.005 | 0.005 |
| 12.75 | 0.006 | 0.006 | 0.006 | 0.007 | 0.007 | 0.006 |
| 13.25 | 0.008 | 0.008 | 0.008 | 0.008 | 0.008 | 0.007 |
| 13.75 | 0.010 | 0.010 | 0.010 | 0.010 | 0.009 | 0.007 |
| 14.25 | 0.015 | 0.012 | 0.009 | 0.009 | 0.008 | 0.006 |
| 14.75 | 0.015 | 0.009 | 0.006 | 0.006 | 0.006 | 0.004 |
| 15.25 | 0.004 | 0.004 | 0.003 | 0.003 | 0.004 | 0.003 |
| 15.75 | 0.001 | 0.002 | 0.002 | 0.002 | 0.002 | 0.002 |
| 16.25 | 0.000 | 0.001 | 0.001 | 0.001 | 0.002 | 0.001 |
| 16.75 | 0.000 | 0.000 | 0.001 | 0.001 | 0.001 | 0.001 |
| 17.25 | 0.000 | 0.000 | 0.000 | 0.001 | 0.001 | 0.001 |
| 17.75 | 0.000 | 0.000 | 0.000 | 0.001 | 0.001 | 0.001 |
| 18.25 | 0.000 | 0.000 | 0.000 | 0.001 | 0.001 | 0.001 |
| 18.75 | 0.000 | 0.000 | 0.001 | 0.001 | 0.001 | 0.001 |
| 19.25 | 0.001 | 0.001 | 0.001 | 0.001 | 0.001 | 0.000 |
| 19.75 | 0.001 | 0.001 | 0.001 | 0.001 | 0.001 | 0.000 |
| 20.25 | 0.001 | 0.001 | 0.000 | 0.000 | 0.000 | 0.000 |
| 22.25 | 0.001 | 0.000 | 0.000 | 0.000 | 0.000 | 0.000 |
| 22.75 | 0.001 | 0.001 | 0.001 | 0.001 | 0.000 | 0.000 |
| 23.25 | 0.001 | 0.001 | 0.001 | 0.000 | 0.000 | 0.000 |
| 23.75 | 0.001 | 0.000 | 0.000 | 0.000 | 0.000 | 0.000 |

The spectrum of Tl in 1/THz, smoothed by a Gaussian of σ = 0.30 THz, up to 33.2 THz and without the empty rows:

| THz | Harmonic | 300 K | 450 K | 600 K | 775 K | 925 K |
| --- | --- | --- | --- | --- | --- | --- |
| 0.25 | 0.099 | 0.106 | 0.091 | 0.095 | 0.097 | 0.128 |
| 0.75 | 0.630 | 0.615 | 0.589 | 0.564 | 0.581 | 0.574 |
| 1.25 | 0.809 | 0.797 | 0.819 | 0.801 | 0.810 | 0.735 |
| 1.75 | 0.344 | 0.344 | 0.345 | 0.365 | 0.338 | 0.348 |
| 2.25 | 0.054 | 0.066 | 0.074 | 0.080 | 0.076 | 0.095 |
| 2.75 | 0.014 | 0.020 | 0.026 | 0.029 | 0.032 | 0.039 |
| 3.25 | 0.012 | 0.014 | 0.017 | 0.019 | 0.019 | 0.022 |
| 3.75 | 0.009 | 0.009 | 0.010 | 0.011 | 0.010 | 0.012 |
| 4.25 | 0.004 | 0.005 | 0.006 | 0.007 | 0.007 | 0.009 |
| 4.75 | 0.003 | 0.004 | 0.004 | 0.005 | 0.005 | 0.006 |
| 5.25 | 0.003 | 0.003 | 0.004 | 0.004 | 0.004 | 0.005 |
| 5.75 | 0.003 | 0.003 | 0.003 | 0.004 | 0.004 | 0.004 |
| 6.25 | 0.002 | 0.002 | 0.003 | 0.003 | 0.003 | 0.003 |
| 6.75 | 0.002 | 0.002 | 0.002 | 0.002 | 0.002 | 0.003 |
| 7.25 | 0.001 | 0.001 | 0.001 | 0.002 | 0.002 | 0.002 |
| 7.75 | 0.001 | 0.001 | 0.001 | 0.001 | 0.001 | 0.001 |
| 8.25 | 0.000 | 0.001 | 0.001 | 0.001 | 0.001 | 0.001 |
| 8.75 | 0.000 | 0.000 | 0.000 | 0.001 | 0.001 | 0.001 |
| 9.25 | 0.000 | 0.000 | 0.000 | 0.000 | 0.000 | 0.001 |

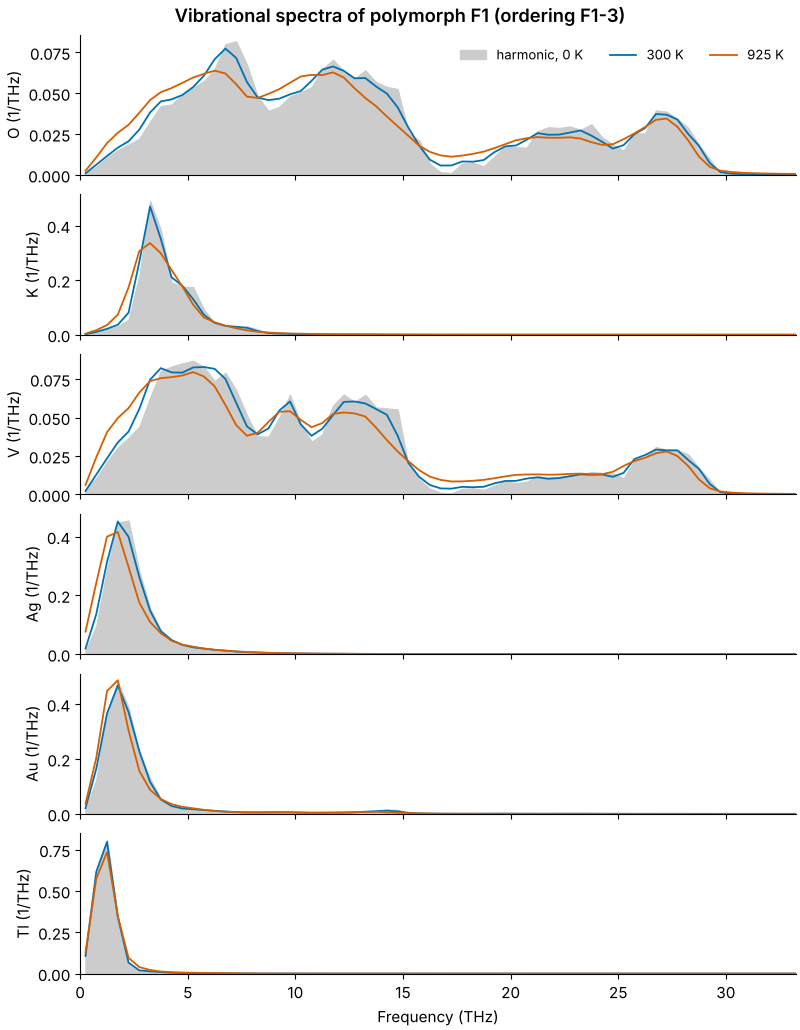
Each element's vibrational spectrum in polymorph F1 (ordering F1-3), from its velocities at 300 and 925 K, over the harmonic spectrum of the same box at 0 K (grey). Each curve has an area of 1.

Each element's mean frequency is the first moment of its spectrum before smoothing, from 0.2 THz to a quarter above the highest harmonic mode. Broad tails count in it, so it can rise while the peaks fall. The table has it in THz, with the error from the scatter between parts of the run, and its change from the harmonic one.

| Element | Harmonic | 300 K | 450 K | 600 K | 775 K | 925 K |
| --- | --- | --- | --- | --- | --- | --- |
| O | 13.13 | 12.95 ± 0.07 (−1.4%) | 12.98 ± 0.06 (−1.1%) | 12.73 ± 0.09 (−3.0%) | 12.75 ± 0.05 (−2.9%) | 12.56 ± 0.04 (−4.3%) |
| K | 4.06 | 4.00 ± 0.05 (−1.6%) | 4.00 ± 0.04 (−1.5%) | 4.00 ± 0.03 (−1.4%) | 3.90 ± 0.03 (−4.1%) | 3.88 ± 0.01 (−4.5%) |
| V | 10.96 | 10.85 ± 0.09 (−1.0%) | 10.94 ± 0.08 (−0.2%) | 10.70 ± 0.08 (−2.4%) | 10.75 ± 0.08 (−1.9%) | 10.70 ± 0.06 (−2.4%) |
| Ag | 2.44 | 2.42 ± 0.03 (−0.5%) | 2.34 ± 0.01 (−4.0%) | 2.34 ± 0.01 (−3.8%) | 2.34 ± 0.02 (−4.1%) | 2.25 ± 0.01 (−7.8%) |
| Au | 2.73 | 2.69 ± 0.04 (−1.2%) | 2.62 ± 0.02 (−4.0%) | 2.65 ± 0.03 (−2.8%) | 2.68 ± 0.02 (−1.7%) | 2.52 ± 0.04 (−7.5%) |
| Tl | 1.23 | 1.26 ± 0.02 (+2.4%) | 1.30 ± 0.01 (+5.1%) | 1.33 ± 0.01 (+7.9%) | 1.31 ± 0.01 (+6.5%) | 1.34 ± 0.02 (+8.4%) |

### Ordering F1-2

#### The box

Relaxed again in the learned potential, the cell has 60 atoms, with a = 8.597, b = 9.877 and c = 10.728 Å, α = 110.7°, β = 104.6° and γ = 92.5°. Its volume is 13.595 Å³ per atom, 1.0% more than in r²SCAN+rVV10. This is the smallest cell with its shortest edges, and all directions below refer to it.

| Atom | Element | x | y | z |
| --- | --- | --- | --- | --- |
| 1 | O | 0.6876 | 0.6709 | 0.8352 |
| 2 | O | 0.2408 | 0.5433 | 0.6900 |
| 3 | O | 0.5982 | 0.1786 | 0.5073 |
| 4 | O | 0.9413 | 0.7457 | 0.7593 |
| 5 | O | 0.3058 | 0.3137 | 0.4765 |
| 6 | O | 0.0493 | 0.2817 | 0.5819 |
| 7 | O | 0.4922 | 0.3895 | 0.7054 |
| 8 | O | 0.7512 | 0.4463 | 0.6149 |
| 9 | O | 0.5009 | 0.6070 | 0.6116 |
| 10 | O | 0.2641 | 0.0972 | 0.5675 |
| 11 | O | 0.6902 | 0.8904 | 0.7350 |
| 12 | O | 0.4162 | 0.8046 | 0.8282 |
| 13 | O | 0.7185 | 0.6648 | 0.1742 |
| 14 | O | 0.2514 | 0.5353 | 0.0476 |
| 15 | O | 0.6029 | 0.1911 | 0.8262 |
| 16 | O | 0.9513 | 0.7350 | 0.0611 |
| 17 | O | 0.2996 | 0.3242 | 0.8118 |
| 18 | O | 0.0562 | 0.2821 | 0.9247 |
| 19 | O | 0.5047 | 0.3897 | 0.0394 |
| 20 | O | 0.7529 | 0.4592 | 0.9393 |
| 21 | O | 0.4979 | 0.6044 | 0.9437 |
| 22 | O | 0.2735 | 0.0973 | 0.8940 |
| 23 | O | 0.7012 | 0.8834 | 0.0771 |
| 24 | O | 0.4204 | 0.7975 | 0.1618 |
| 25 | O | 0.6980 | 0.6629 | 0.5052 |
| 26 | O | 0.2662 | 0.5207 | 0.3625 |
| 27 | O | 0.6060 | 0.1823 | 0.1458 |
| 28 | O | 0.9651 | 0.7207 | 0.4316 |
| 29 | O | 0.3156 | 0.3141 | 0.1444 |
| 30 | O | 0.0567 | 0.2802 | 0.2474 |
| 31 | O | 0.5121 | 0.3706 | 0.3703 |
| 32 | O | 0.7589 | 0.4508 | 0.2767 |
| 33 | O | 0.5154 | 0.6017 | 0.2786 |
| 34 | O | 0.2745 | 0.0957 | 0.2300 |
| 35 | O | 0.7129 | 0.8745 | 0.4069 |
| 36 | O | 0.4073 | 0.7968 | 0.4810 |
| 37 | K | 0.0102 | 0.5158 | 0.8302 |
| 38 | K | 0.0051 | 0.5196 | 0.1718 |
| 39 | V | 0.5665 | 0.3505 | 0.5438 |
| 40 | V | 0.2473 | 0.2811 | 0.6210 |
| 41 | V | 0.4398 | 0.6323 | 0.7750 |
| 42 | V | 0.7334 | 0.7239 | 0.6954 |
| 43 | V | 0.5689 | 0.3626 | 0.8763 |
| 44 | V | 0.2518 | 0.2818 | 0.9560 |
| 45 | V | 0.4393 | 0.6227 | 0.1062 |
| 46 | V | 0.7428 | 0.7179 | 0.0276 |
| 47 | V | 0.5707 | 0.3516 | 0.2067 |
| 48 | V | 0.2533 | 0.2815 | 0.2892 |
| 49 | V | 0.4462 | 0.6275 | 0.4393 |
| 50 | V | 0.7446 | 0.7067 | 0.3581 |
| 51 | Ag | 0.4172 | 0.9705 | 0.0563 |
| 52 | Ag | 0.4188 | 0.9738 | 0.7166 |
| 53 | Ag | 0.4113 | 0.9690 | 0.3802 |
| 54 | Ag | 0.8947 | 0.3659 | 0.4324 |
| 55 | Au | 0.1038 | 0.6327 | 0.5622 |
| 56 | Au | 0.1049 | 0.9228 | 0.8275 |
| 57 | Au | 0.1087 | 0.9172 | 0.1423 |
| 58 | Au | 0.1081 | 0.9141 | 0.5009 |
| 59 | Tl | 0.8382 | 0.0902 | 0.0098 |
| 60 | Tl | 0.8423 | 0.0960 | 0.6526 |

It was repeated 2×2×2 times, which gives 480 atoms and a box 16.5 Å wide at its narrowest. The time step was 2 fs, set by the lightest atom.

#### Heating until it flows

Three independent runs began at 100 K and were heated at 20 K/ps at zero pressure, with the cell free to change size and shape. The first run's table has every element. Each row is a mean over 2 ps. An element's order is the projection of its 20 strongest Bragg amplitudes on those of the crystal at rest, Re Σ F(hkl) F₀(hkl)* / Σ |F₀(hkl)|². Vibration lowers it gently, and melting takes it to 0. Its move is the mean squared shift, in Å², of its atoms' mean positions since two rows before. The order counts as lost from where its mean over the atoms stays under 0.25, which sliding layers or turning groups can bring about too. The box flows from where every element's move stays over 1.5 Å².

| T (K) | Enthalpy (meV/atom) | V (Å³/atom) | O order | K order | V order | Ag order | Au order | Tl order | Mean order | O move | K move | V move | Ag move | Au move | Tl move |
| --- | --- | --- | --- | --- | --- | --- | --- | --- | --- | --- | --- | --- | --- | --- | --- |
| 120 | 0.0 | 13.665 | 0.98 | 0.99 | 0.99 | 0.99 | 0.99 | 0.99 | 0.99 | 0.00 | 0.00 | 0.00 | 0.00 | 0.00 | 0.00 |
| 160 | 10.5 | 13.694 | 0.97 | 0.99 | 0.99 | 0.98 | 0.99 | 0.98 | 0.98 | 0.00 | 0.00 | 0.00 | 0.00 | 0.00 | 0.00 |
| 200 | 20.5 | 13.722 | 0.97 | 0.99 | 0.99 | 0.97 | 0.98 | 0.98 | 0.98 | 0.00 | 0.00 | 0.00 | 0.00 | 0.00 | 0.00 |
| 240 | 30.4 | 13.742 | 0.96 | 0.98 | 0.99 | 0.97 | 0.98 | 0.97 | 0.97 | 0.00 | 0.00 | 0.00 | 0.00 | 0.00 | 0.00 |
| 280 | 42.1 | 13.756 | 0.95 | 0.98 | 0.98 | 0.96 | 0.98 | 0.97 | 0.96 | 0.00 | 0.00 | 0.00 | 0.00 | 0.00 | 0.00 |
| 320 | 52.3 | 13.808 | 0.94 | 0.98 | 0.98 | 0.96 | 0.98 | 0.96 | 0.96 | 0.00 | 0.00 | 0.00 | 0.00 | 0.00 | 0.01 |
| 360 | 64.5 | 13.802 | 0.93 | 0.97 | 0.98 | 0.95 | 0.97 | 0.95 | 0.95 | 0.00 | 0.00 | 0.00 | 0.00 | 0.00 | 0.00 |
| 400 | 70.8 | 13.841 | 0.94 | 0.98 | 0.98 | 0.95 | 0.97 | 0.95 | 0.95 | 0.00 | 0.00 | 0.00 | 0.00 | 0.00 | 0.01 |
| 440 | 85.8 | 13.862 | 0.92 | 0.97 | 0.97 | 0.94 | 0.97 | 0.96 | 0.94 | 0.00 | 0.00 | 0.00 | 0.01 | 0.00 | 0.01 |
| 480 | 95.8 | 13.866 | 0.92 | 0.96 | 0.97 | 0.95 | 0.97 | 0.96 | 0.94 | 0.00 | 0.00 | 0.00 | 0.01 | 0.00 | 0.01 |
| 520 | 106.0 | 13.973 | 0.91 | 0.96 | 0.97 | 0.92 | 0.96 | 0.94 | 0.93 | 0.00 | 0.00 | 0.00 | 0.01 | 0.00 | 0.01 |
| 560 | 115.3 | 13.878 | 0.91 | 0.97 | 0.97 | 0.93 | 0.96 | 0.92 | 0.93 | 0.00 | 0.00 | 0.00 | 0.01 | 0.00 | 0.01 |
| 600 | 127.3 | 13.977 | 0.89 | 0.96 | 0.96 | 0.92 | 0.95 | 0.92 | 0.91 | 0.00 | 0.00 | 0.00 | 0.01 | 0.00 | 0.01 |
| 640 | 138.3 | 13.963 | 0.88 | 0.95 | 0.96 | 0.89 | 0.95 | 0.93 | 0.90 | 0.00 | 0.00 | 0.00 | 0.02 | 0.01 | 0.01 |
| 680 | 149.8 | 14.050 | 0.86 | 0.95 | 0.95 | 0.88 | 0.94 | 0.92 | 0.89 | 0.00 | 0.00 | 0.00 | 0.02 | 0.00 | 0.01 |
| 720 | 168.1 | 14.133 | 0.82 | 0.95 | 0.93 | 0.88 | 0.92 | 0.90 | 0.86 | 0.03 | 0.01 | 0.01 | 0.03 | 0.02 | 0.02 |
| 760 | 175.7 | 14.169 | 0.83 | 0.94 | 0.94 | 0.83 | 0.93 | 0.89 | 0.86 | 0.04 | 0.02 | 0.02 | 0.12 | 0.03 | 0.02 |
| 800 | 178.1 | 14.191 | 0.83 | 0.94 | 0.93 | 0.85 | 0.93 | 0.88 | 0.86 | 0.02 | 0.01 | 0.01 | 0.06 | 0.01 | 0.02 |
| 840 | 195.8 | 14.298 | 0.82 | 0.94 | 0.94 | 0.79 | 0.92 | 0.88 | 0.85 | 0.03 | 0.01 | 0.02 | 0.08 | 0.02 | 0.02 |
| 880 | 211.2 | 14.319 | 0.81 | 0.92 | 0.93 | 0.82 | 0.91 | 0.89 | 0.85 | 0.01 | 0.01 | 0.01 | 0.04 | 0.01 | 0.03 |
| 920 | 217.2 | 14.241 | 0.80 | 0.93 | 0.92 | 0.80 | 0.91 | 0.90 | 0.84 | 0.02 | 0.01 | 0.01 | 0.15 | 0.01 | 0.04 |
| 960 | 234.4 | 14.353 | 0.77 | 0.92 | 0.91 | 0.80 | 0.90 | 0.88 | 0.82 | 0.02 | 0.01 | 0.02 | 0.11 | 0.02 | 0.03 |
| 1000 | 246.3 | 14.573 | 0.75 | 0.90 | 0.89 | 0.78 | 0.90 | 0.87 | 0.80 | 0.03 | 0.01 | 0.02 | 0.10 | 0.04 | 0.04 |
| 1040 | 257.1 | 14.599 | 0.74 | 0.92 | 0.89 | 0.77 | 0.89 | 0.83 | 0.79 | 0.02 | 0.01 | 0.01 | 0.07 | 0.02 | 0.03 |
| 1080 | 262.1 | 14.523 | 0.69 | 0.89 | 0.86 | 0.72 | 0.88 | 0.84 | 0.75 | 0.03 | 0.01 | 0.02 | 0.27 | 0.03 | 0.06 |
| 1120 | 278.6 | 14.691 | 0.65 | 0.88 | 0.83 | 0.58 | 0.80 | 0.82 | 0.71 | 0.05 | 0.03 | 0.03 | 1.06 | 0.27 | 0.19 |
| 1160 | 299.3 | 14.824 | 0.64 | 0.87 | 0.83 | 0.56 | 0.81 | 0.86 | 0.70 | 0.05 | 0.04 | 0.03 | 1.29 | 0.35 | 0.12 |
| 1200 | 309.8 | 15.001 | 0.56 | 0.84 | 0.78 | 0.44 | 0.76 | 0.82 | 0.63 | 0.10 | 0.08 | 0.07 | 2.41 | 0.24 | 0.23 |
| 1240 | 324.5 | 15.160 | 0.54 | 0.84 | 0.79 | 0.49 | 0.74 | 0.80 | 0.62 | 0.10 | 0.06 | 0.06 | 0.83 | 0.15 | 0.47 |
| 1280 | 347.7 | 15.125 | 0.50 | 0.81 | 0.74 | 0.53 | 0.73 | 0.81 | 0.59 | 0.16 | 0.09 | 0.12 | 2.32 | 0.25 | 0.86 |
| 1320 | 352.5 | 15.223 | 0.50 | 0.81 | 0.75 | 0.49 | 0.74 | 0.78 | 0.59 | 0.10 | 0.16 | 0.06 | 3.23 | 0.25 | 0.59 |
| 1360 | 363.4 | 15.276 | 0.49 | 0.81 | 0.74 | 0.46 | 0.70 | 0.78 | 0.57 | 0.24 | 0.97 | 0.17 | 2.73 | 0.34 | 1.47 |
| 1400 | 379.0 | 15.374 | 0.49 | 0.80 | 0.74 | 0.51 | 0.71 | 0.76 | 0.57 | 0.19 | 0.84 | 0.11 | 0.69 | 0.26 | 0.50 |
| 1440 | 400.9 | 15.655 | 0.35 | 0.72 | 0.60 | 0.41 | 0.56 | 0.75 | 0.44 | 0.67 | 0.33 | 0.41 | 3.32 | 1.01 | 1.11 |
| 1480 | 425.7 | 16.484 | 0.23 | 0.51 | 0.41 | 0.20 | 0.38 | 0.54 | 0.29 | 1.35 | 2.35 | 0.97 | 5.37 | 2.07 | 3.45 |
| 1520 | 453.7 | 17.298 | 0.07 | 0.26 | 0.20 | 0.10 | 0.23 | 0.27 | 0.12 | 2.88 | 6.74 | 2.13 | 7.65 | 4.68 | 7.51 |
| 1560 | 463.0 | 18.585 | 0.01 | 0.19 | 0.04 | 0.05 | 0.19 | 0.21 | 0.04 | 4.02 | 6.55 | 2.74 | 16.31 | 4.27 | 11.51 |
| 1600 | 498.5 | 19.331 | -0.02 | 0.02 | 0.00 | 0.00 | 0.09 | 0.13 | 0.00 | 5.53 | 6.92 | 3.57 | 17.37 | 5.66 | 15.10 |
| 1640 | 505.4 | 20.170 | 0.00 | 0.09 | -0.01 | -0.01 | 0.07 | 0.15 | 0.01 | 5.15 | 13.80 | 3.10 | 19.24 | 7.09 | 12.82 |
| 1680 | 518.4 | 20.448 | 0.00 | 0.03 | 0.02 | -0.02 | 0.04 | 0.06 | 0.01 | 5.53 | 10.63 | 3.58 | 20.68 | 8.20 | 14.01 |
| 1720 | 524.8 | 19.878 | 0.00 | 0.06 | 0.00 | 0.02 | 0.03 | 0.02 | 0.01 | 5.48 | 11.46 | 3.48 | 15.20 | 7.00 | 10.39 |

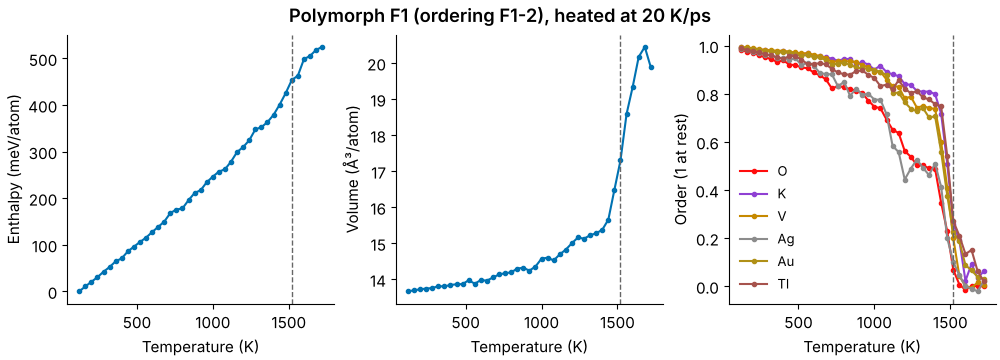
The enthalpy (from the first point), volume and each element's order as polymorph F1 (ordering F1-2) is heated at 20 K/ps in the learned potential. The dashed line, at 1520 K, is where the order's mean over the atoms falls under 0.25 for good.

Heated at 20 K/ps, the crystal lost its order at about 1520 K and flowed from there. A perfect crystal with no surface superheats at this rate, so it would melt below where it flowed.

Another run, with the order's mean over the atoms, and the least move among the elements:

| T (K) | Enthalpy (meV/atom) | V (Å³/atom) | Mean order | Move |
| --- | --- | --- | --- | --- |
| 120 | 0.0 | 13.688 | 0.98 | 0.00 |
| 160 | 9.5 | 13.669 | 0.98 | 0.00 |
| 200 | 19.6 | 13.688 | 0.98 | 0.00 |
| 240 | 32.0 | 13.727 | 0.97 | 0.00 |
| 280 | 42.1 | 13.718 | 0.96 | 0.00 |
| 320 | 53.7 | 13.819 | 0.95 | 0.00 |
| 360 | 63.4 | 13.827 | 0.95 | 0.00 |
| 400 | 73.0 | 13.847 | 0.95 | 0.00 |
| 440 | 86.6 | 13.867 | 0.94 | 0.00 |
| 480 | 97.8 | 13.906 | 0.93 | 0.00 |
| 520 | 106.7 | 13.952 | 0.92 | 0.00 |
| 560 | 116.5 | 13.979 | 0.92 | 0.00 |
| 600 | 123.3 | 13.981 | 0.92 | 0.00 |
| 640 | 134.8 | 14.132 | 0.90 | 0.00 |
| 680 | 147.6 | 14.134 | 0.89 | 0.00 |
| 720 | 163.4 | 14.133 | 0.88 | 0.00 |
| 760 | 180.3 | 14.148 | 0.88 | 0.00 |
| 800 | 188.8 | 14.230 | 0.85 | 0.01 |
| 840 | 193.9 | 14.186 | 0.86 | 0.01 |
| 880 | 201.6 | 14.276 | 0.85 | 0.01 |
| 920 | 216.9 | 14.328 | 0.84 | 0.01 |
| 960 | 225.0 | 14.319 | 0.82 | 0.01 |
| 1000 | 233.1 | 14.352 | 0.82 | 0.01 |
| 1040 | 252.9 | 14.457 | 0.78 | 0.02 |
| 1080 | 266.2 | 14.601 | 0.77 | 0.01 |
| 1120 | 278.8 | 14.582 | 0.75 | 0.02 |
| 1160 | 291.0 | 14.730 | 0.74 | 0.03 |
| 1200 | 299.2 | 14.734 | 0.73 | 0.02 |
| 1240 | 315.1 | 14.686 | 0.71 | 0.03 |
| 1280 | 335.3 | 14.944 | 0.63 | 0.04 |
| 1320 | 359.3 | 15.121 | 0.61 | 0.09 |
| 1360 | 377.3 | 15.526 | 0.47 | 0.20 |
| 1400 | 406.1 | 16.227 | 0.30 | 0.87 |
| 1440 | 434.6 | 17.345 | 0.10 | 2.07 |
| 1480 | 462.0 | 18.181 | 0.03 | 3.84 |
| 1520 | 486.8 | 18.607 | 0.02 | 4.19 |
| 1560 | 470.7 | 19.069 | 0.01 | 2.96 |
| 1600 | 489.8 | 19.222 | 0.01 | 2.02 |
| 1640 | 501.9 | 19.132 | 0.01 | 2.77 |

Another run, with the order's mean over the atoms, and the least move among the elements:

| T (K) | Enthalpy (meV/atom) | V (Å³/atom) | Mean order | Move |
| --- | --- | --- | --- | --- |
| 120 | 0.0 | 13.669 | 0.99 | 0.00 |
| 160 | 10.6 | 13.704 | 0.98 | 0.00 |
| 200 | 21.0 | 13.738 | 0.97 | 0.00 |
| 240 | 30.3 | 13.790 | 0.96 | 0.00 |
| 280 | 39.9 | 13.750 | 0.96 | 0.00 |
| 320 | 50.3 | 13.801 | 0.96 | 0.00 |
| 360 | 64.1 | 13.794 | 0.95 | 0.00 |
| 400 | 74.6 | 13.806 | 0.94 | 0.00 |
| 440 | 82.0 | 13.866 | 0.94 | 0.00 |
| 480 | 92.7 | 13.883 | 0.93 | 0.00 |
| 520 | 104.2 | 13.893 | 0.93 | 0.00 |
| 560 | 115.8 | 13.927 | 0.92 | 0.00 |
| 600 | 126.4 | 14.065 | 0.90 | 0.00 |
| 640 | 138.9 | 14.050 | 0.90 | 0.00 |
| 680 | 154.6 | 14.092 | 0.88 | 0.00 |
| 720 | 159.8 | 14.109 | 0.89 | 0.00 |
| 760 | 174.6 | 14.108 | 0.88 | 0.00 |
| 800 | 179.0 | 14.177 | 0.87 | 0.01 |
| 840 | 197.4 | 14.254 | 0.85 | 0.00 |
| 880 | 208.6 | 14.316 | 0.83 | 0.01 |
| 920 | 220.6 | 14.325 | 0.82 | 0.01 |
| 960 | 242.2 | 14.294 | 0.81 | 0.01 |
| 1000 | 250.6 | 14.489 | 0.77 | 0.01 |
| 1040 | 256.7 | 14.542 | 0.77 | 0.02 |
| 1080 | 267.3 | 14.627 | 0.77 | 0.02 |
| 1120 | 287.9 | 14.613 | 0.73 | 0.04 |
| 1160 | 301.3 | 14.703 | 0.72 | 0.04 |
| 1200 | 307.8 | 14.656 | 0.70 | 0.04 |
| 1240 | 316.7 | 14.788 | 0.68 | 0.05 |
| 1280 | 335.0 | 14.901 | 0.63 | 0.08 |
| 1320 | 345.3 | 14.992 | 0.62 | 0.11 |
| 1360 | 354.5 | 15.021 | 0.63 | 0.06 |
| 1400 | 381.7 | 15.423 | 0.55 | 0.19 |
| 1440 | 388.2 | 15.456 | 0.51 | 0.20 |
| 1480 | 408.2 | 15.675 | 0.39 | 0.25 |
| 1520 | 434.2 | 16.387 | 0.24 | 0.63 |
| 1560 | 467.8 | 17.692 | 0.12 | 1.95 |
| 1600 | 488.5 | 18.864 | 0.06 | 3.06 |
| 1640 | 498.9 | 19.339 | 0.02 | 5.53 |
| 1680 | 530.2 | 19.439 | 0.01 | 4.57 |
| 1720 | 535.0 | 19.328 | 0.01 | 4.72 |
| 1760 | 550.6 | 19.022 | -0.01 | 3.95 |

Read in the same way, the runs give:

| Run | Order lost (K) | Flows (K) |
| --- | --- | --- |
| 1 | 1520 | 1520 |
| 2 | 1440 | 1440 |
| 3 | 1520 | 1560 |

Over 3 independent heating runs the order was lost at 1493 ± 27 K. That error is the runs' scatter, and leaves out the potential's own. It is the standard error of the mean, or half the step between rows if that is larger.

#### The crystal beside its own melt

A second copy of the box was melted, and cooled to 1080 K. That melt and the crystal were each followed there for 8 ps at zero pressure. The enthalpy is from the crystal at rest. Errors are from five blocks, and are doubled, since blocks so short are correlated.

|  | Enthalpy (meV/atom) | V (Å³/atom) |
| --- | --- | --- |
| Crystal | 302.0 ± 1.3 | 14.547 ± 0.049 |
| Melt | 373.2 ± 3.7 | 18.236 ± 0.150 |

So the heat of melting at that temperature is 373.2 − 302.0 = 71 ± 4 meV per atom, and the volume changes by 18.236/14.547 − 1 = 25%. A melt that is thick at that temperature may not have had time to settle, which those errors leave out.

A surface takes away the barrier to melting, so such a melt was stacked on a slab of the crystal 38.1 Å thick, cut across the b axis where that leaves the least dipole. That gave 1440 atoms, 63.6 Å long, with two interfaces of 366 Å². Copies settled for 4 ps at each temperature and then ran for 40 ps at zero pressure. Melting takes up heat and freezing gives it out, so the enthalpy shows which side grows. The table has it in meV per atom, from the mean of each run's first three values.

| Time (ps) | 870 K | 980 K | 1090 K | 1200 K | 1310 K | 1420 K |
| --- | --- | --- | --- | --- | --- | --- |
| 1 | 4.2 | 7.3 | -2.1 | 3.8 | -0.8 | -5.8 |
| 3 | -2.1 | -3.5 | 4.7 | -2.2 | -0.1 | -0.5 |
| 5 | -2.1 | -3.8 | -2.6 | -1.6 | 0.9 | 6.3 |
| 7 | -2.8 | -4.6 | 0.2 | -5.6 | 0.4 | 12.5 |
| 9 | -1.4 | 1.4 | 5.2 | -0.3 | -0.6 | 13.3 |
| 11 | 0.1 | 2.2 | 0.7 | -1.1 | 13.0 | 13.3 |
| 13 | -0.7 | -1.3 | 1.1 | 3.4 | 11.3 | 24.8 |
| 15 | -2.8 | 3.3 | 3.5 | 3.4 | 14.6 | 24.5 |
| 17 | -7.2 | 6.3 | 13.3 | 6.9 | 13.6 | 18.1 |
| 19 | -3.6 | -1.6 | 8.3 | 8.4 | 11.8 | 20.5 |
| 21 | -1.9 | 2.3 | 9.3 | 9.1 | 22.1 | 15.6 |
| 23 | -0.3 | 1.2 | 15.5 | 7.3 | 22.2 | 17.1 |
| 25 | 0.3 | -1.1 | 8.2 | 3.2 | 20.3 | 15.4 |
| 27 | -2.2 | -0.6 | 2.2 | 10.7 | 20.4 | 21.4 |
| 29 | 0.1 | 0.9 | 9.5 | 18.8 | 21.8 | 18.9 |
| 31 | -3.4 | -2.1 | 5.1 | 15.2 | 17.1 | 19.8 |
| 33 | -2.4 | -0.8 | 4.9 | 12.0 | 26.2 | 23.2 |
| 35 | -4.6 | 2.5 | 7.0 | 13.4 | 22.7 | 22.1 |
| 37 | -4.8 | -1.4 | 6.9 | 18.4 | 24.8 | 28.3 |
| 39 | -2.3 | 3.4 | 6.5 | 17.8 | 18.9 | 24.3 |

The mean of the last three values, over the heat of melting of 71 meV per atom, is the run's rise, which is about the share of the box that melted between those times. It misses what melted sooner, so it can be small in a hot run whose slab has gone. Its error is from the scatter between successive values, taken 1.6 times since they are correlated. The table also gives the share of each element's atoms in the slab that ended within 1.5 Å of where they began, and the share of the melt's atoms within 0.7 Å of the crystal's lattice, carried on beyond its faces, at the start and at the end. A run melts if its rise is over 6% and over twice its error. If instead no element kept 30% of its places, its slab counts as gone, by melting while it settled, provided that a colder run melted. Otherwise it has only left its places, as sliding would do too. It grows if half the melt ends on the lattice, or if the enthalpy fell by 6% and the share on the lattice rose by 10 points, since a cold melt also gives out heat by relaxing.

| T (K) | Rise (%) | O kept (%) | K kept (%) | V kept (%) | Ag kept (%) | Au kept (%) | Tl kept (%) | Melt on the lattice (%) | Verdict |
| --- | --- | --- | --- | --- | --- | --- | --- | --- | --- |
| 870 | -5 ± 3 | 91 | 75 | 93 | 73 | 77 | 75 | 4 to 4 | steady |
| 980 | 2 ± 5 | 85 | 78 | 85 | 62 | 73 | 56 | 7 to 5 | steady |
| 1090 | 10 ± 7 | 64 | 50 | 66 | 31 | 52 | 44 | 3 to 3 | steady |
| 1200 | 23 ± 5 | 15 | 16 | 17 | 6 | 19 | 9 | 4 to 4 | melts |
| 1310 | 31 ± 6 | 2 | 3 | 2 | 0 | 3 | 0 | 3 to 4 | melts |
| 1420 | 35 ± 6 | 3 | 0 | 3 | 2 | 0 | 0 | 5 to 3 | melts |

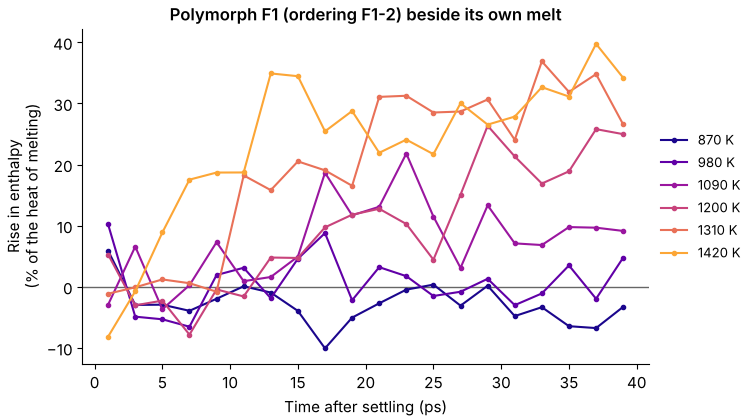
The enthalpy of a box of polymorph F1 (ordering F1-2) and its melt against time, at 6 temperatures, from each run's start and as a share of the heat of melting. A rising line is melting, and a falling one is growth or a relaxing melt. A level line is a slab that neither melts nor grows, or one that has already gone.

Beside its own melt it melted from 1200 K, and at 1090 K did not clearly melt in 40 ps. It was never seen to grow, so the melting point may be well below 1200 K, and below runs in which the slab stood. A complex crystal grows far more slowly than it melts, and a slab this thin can melt a little below the bulk. This is melting to a liquid of the same composition, and a real sample may first split into other compounds, which takes longer than any of these runs.

#### Runs at fixed temperatures

Independent runs began from the crystal at rest. Each settled for 10 ps and was measured for 20 ps at zero pressure, and then ran for 20 ps in its mean cell with a weak thermostat, so that the vibrations are undisturbed. The temperatures were chosen from the runs above. The enthalpy is measured from the crystal at rest, and errors are from five blocks.

| T set (K) | T found (K) | Enthalpy (meV/atom) | V (Å³/atom) | a (Å) | b (Å) | c (Å) | α (°) | β (°) | γ (°) |
| --- | --- | --- | --- | --- | --- | --- | --- | --- | --- |
| 300 | 296 | 77.7 ± 0.4 | 13.788 ± 0.007 | 8.653 ± 0.012 | 9.920 ± 0.010 | 10.711 ± 0.003 | 109.88 ± 0.05 | 104.59 ± 0.07 | 92.87 ± 0.10 |
| 475 | 477 | 126.2 ± 0.9 | 13.933 ± 0.015 | 8.695 ± 0.008 | 10.004 ± 0.019 | 10.707 ± 0.004 | 110.25 ± 0.15 | 104.45 ± 0.09 | 93.09 ± 0.15 |
| 650 | 651 | 174.2 ± 0.9 | 14.076 ± 0.022 | 8.769 ± 0.015 | 10.030 ± 0.023 | 10.687 ± 0.010 | 109.96 ± 0.26 | 104.56 ± 0.06 | 93.18 ± 0.17 |
| 825 | 833 | 227.0 ± 1.4 | 14.287 ± 0.035 | 8.858 ± 0.014 | 10.077 ± 0.011 | 10.635 ± 0.016 | 108.59 ± 0.37 | 105.13 ± 0.21 | 93.58 ± 0.20 |
| 1000 | 1007 | 281.7 ± 2.8 | 14.480 ± 0.025 | 8.848 ± 0.012 | 10.246 ± 0.030 | 10.489 ± 0.022 | 109.15 ± 0.31 | 101.41 ± 0.53 | 94.81 ± 0.19 |

A run that is still changing shows a drift. These are successive tenths of each measured stretch, as the enthalpy in meV per atom and V in Å³ per atom.

| Tenth | 300 K | 475 K | 650 K | 825 K | 1000 K |
| --- | --- | --- | --- | --- | --- |
| 1 | 76.6, 13.802 | 123.5, 13.928 | 177.5, 14.082 | 230.2, 14.313 | 270.7, 14.353 |
| 2 | 76.7, 13.796 | 127.2, 13.978 | 176.3, 14.142 | 231.2, 14.286 | 273.2, 14.432 |
| 3 | 79.5, 13.802 | 132.7, 13.946 | 173.9, 14.117 | 223.6, 14.321 | 284.4, 14.459 |
| 4 | 78.1, 13.794 | 125.2, 13.985 | 173.8, 14.023 | 222.0, 14.274 | 284.7, 14.471 |
| 5 | 77.8, 13.764 | 124.4, 13.949 | 172.0, 14.037 | 229.6, 14.387 | 281.5, 14.485 |
| 6 | 76.2, 13.761 | 122.5, 13.895 | 177.2, 14.029 | 229.3, 14.388 | 277.5, 14.479 |
| 7 | 77.4, 13.808 | 127.5, 13.903 | 173.7, 14.030 | 231.4, 14.330 | 287.1, 14.558 |
| 8 | 79.2, 13.784 | 126.8, 13.856 | 175.2, 14.028 | 220.8, 14.237 | 288.5, 14.513 |
| 9 | 78.2, 13.797 | 129.2, 13.941 | 170.9, 14.110 | 225.3, 14.193 | 281.5, 14.416 |
| 10 | 77.6, 13.771 | 123.3, 13.946 | 171.9, 14.167 | 226.9, 14.144 | 288.3, 14.632 |

Straight lines were put through the runs at 300, 475, 650 and 825 K. They take the two coldest runs, and further ones for as long as the framework stands, no element diffuses and the relaxed frame stays within 3 meV per atom of the coldest's (below). A line's slope is Σ (T − T̄) y / Σ (T − T̄)², where T is the temperature found and Σ (T − T̄)² = 159323 K². With y = ln V, the volume's expansion is 10.449/159323 = 66 ± 4 × 10⁻⁶/K. The same for a, b and c gives 44 ± 5, 28 ± 5 and -13 ± 4 × 10⁻⁶/K. With y the enthalpy in meV, the heat capacity is 44264/159323 = 0.2778 meV/K per atom, or 3.22 ± 0.04 k. The errors are from the blocks' errors, or from the points' scatter about the line where that is larger. These are means over that range with classical nuclei, and a classical harmonic crystal has exactly 3 k.

#### Whether it survives

The last frame of each run was relaxed at 0 K, cell and all. A crystal that only vibrated returns to its starting energy, one that gathered defects ends above it, and an end below it is a lower structure or distortion that this box can hold. The framework counts as standing if the order's mean over the atoms is over 0.2 and some element's is over 0.3.

| T (K) | O order | K order | V order | Ag order | Au order | Tl order | Mean order | Relaxed energy (meV/atom) | Relaxed V (Å³/atom) | Atoms off their sites |
| --- | --- | --- | --- | --- | --- | --- | --- | --- | --- | --- |
| 300 | 0.95 | 0.98 | 0.98 | 0.96 | 0.98 | 0.96 | 0.96 | 0.0 | 13.594 | 0 |
| 475 | 0.90 | 0.96 | 0.96 | 0.92 | 0.96 | 0.93 | 0.92 | 0.0 | 13.595 | 0 |
| 650 | 0.87 | 0.95 | 0.96 | 0.89 | 0.95 | 0.92 | 0.90 | 0.0 | 13.594 | 0 |
| 825 | 0.81 | 0.93 | 0.93 | 0.84 | 0.93 | 0.90 | 0.85 | 0.6 | 13.594 | 1 Ag |
| 1000 | 0.70 | 0.90 | 0.86 | 0.66 | 0.81 | 0.86 | 0.75 | 3.1 | 13.568 | 6 O, 5 Ag, 2 Au, 2 Tl |

The framework stood for 50 ps at 300, 475, 650, 825 and 1000 K. Relaxed at 0 K, the last frame from 300, 475 and 650 K returned to the starting structure. That from 1000 K ended 3.1 meV per atom above the starting structure, with 15 atoms more than 0.7 Å from any starting site of their element, and 825 K gave a higher state too. Most Ag atoms were at some time over 1 Å from their first site at 1000 K, though no D was resolved. Wide swings, groups that turn or tilt, and a few hops can each do that. No element's own diffusion was resolved while the framework stood.

#### Thermal motion

The atoms' paths were followed over the last 40 ps of each run.

The mean squared displacement of O, in Å²:

| Time (ps) | 300 K | 475 K | 650 K | 825 K | 1000 K |
| --- | --- | --- | --- | --- | --- |
| 0.05 | 0.044 | 0.070 | 0.099 | 0.127 | 0.160 |
| 0.10 | 0.063 | 0.105 | 0.151 | 0.201 | 0.261 |
| 0.15 | 0.066 | 0.113 | 0.164 | 0.229 | 0.313 |
| 0.25 | 0.072 | 0.128 | 0.182 | 0.263 | 0.372 |
| 0.45 | 0.076 | 0.139 | 0.192 | 0.284 | 0.427 |
| 0.75 | 0.068 | 0.125 | 0.176 | 0.268 | 0.419 |
| 1.35 | 0.066 | 0.117 | 0.169 | 0.249 | 0.391 |
| 2.30 | 0.065 | 0.118 | 0.167 | 0.256 | 0.426 |
| 4.00 | 0.066 | 0.122 | 0.174 | 0.255 | 0.432 |
| 6.00 | 0.066 | 0.126 | 0.174 | 0.253 | 0.464 |
| 8.00 | 0.065 | 0.122 | 0.170 | 0.256 | 0.474 |
| 10.00 | 0.068 | 0.114 | 0.174 | 0.248 | 0.470 |
| 12.00 | 0.068 | 0.125 | 0.173 | 0.249 | 0.493 |
| 14.00 | 0.063 | 0.120 | 0.170 | 0.253 | 0.493 |
| 16.00 | 0.067 | 0.118 | 0.175 | 0.252 | 0.520 |

The mean squared displacement of K, in Å²:

| Time (ps) | 300 K | 475 K | 650 K | 825 K | 1000 K |
| --- | --- | --- | --- | --- | --- |
| 0.05 | 0.041 | 0.066 | 0.094 | 0.119 | 0.142 |
| 0.10 | 0.109 | 0.176 | 0.253 | 0.327 | 0.395 |
| 0.15 | 0.134 | 0.218 | 0.320 | 0.433 | 0.526 |
| 0.25 | 0.082 | 0.145 | 0.221 | 0.340 | 0.425 |
| 0.45 | 0.112 | 0.189 | 0.261 | 0.359 | 0.446 |
| 0.75 | 0.093 | 0.161 | 0.227 | 0.323 | 0.426 |
| 1.35 | 0.090 | 0.155 | 0.234 | 0.327 | 0.425 |
| 2.30 | 0.091 | 0.154 | 0.224 | 0.323 | 0.439 |
| 4.00 | 0.085 | 0.165 | 0.234 | 0.333 | 0.438 |
| 6.00 | 0.086 | 0.162 | 0.231 | 0.311 | 0.477 |
| 8.00 | 0.086 | 0.155 | 0.235 | 0.332 | 0.444 |
| 10.00 | 0.089 | 0.159 | 0.233 | 0.353 | 0.436 |
| 12.00 | 0.086 | 0.173 | 0.241 | 0.347 | 0.485 |
| 14.00 | 0.083 | 0.148 | 0.247 | 0.324 | 0.446 |
| 16.00 | 0.088 | 0.154 | 0.224 | 0.352 | 0.459 |

The mean squared displacement of V, in Å²:

| Time (ps) | 300 K | 475 K | 650 K | 825 K | 1000 K |
| --- | --- | --- | --- | --- | --- |
| 0.05 | 0.018 | 0.028 | 0.040 | 0.050 | 0.062 |
| 0.10 | 0.032 | 0.052 | 0.074 | 0.096 | 0.123 |
| 0.15 | 0.036 | 0.062 | 0.088 | 0.120 | 0.162 |
| 0.25 | 0.040 | 0.072 | 0.100 | 0.145 | 0.206 |
| 0.45 | 0.043 | 0.081 | 0.108 | 0.163 | 0.252 |
| 0.75 | 0.038 | 0.072 | 0.098 | 0.153 | 0.250 |
| 1.35 | 0.035 | 0.063 | 0.091 | 0.138 | 0.224 |
| 2.30 | 0.035 | 0.067 | 0.090 | 0.144 | 0.248 |
| 4.00 | 0.035 | 0.068 | 0.095 | 0.143 | 0.255 |
| 6.00 | 0.036 | 0.072 | 0.095 | 0.143 | 0.273 |
| 8.00 | 0.035 | 0.067 | 0.092 | 0.143 | 0.285 |
| 10.00 | 0.036 | 0.064 | 0.096 | 0.133 | 0.279 |
| 12.00 | 0.036 | 0.070 | 0.095 | 0.147 | 0.295 |
| 14.00 | 0.033 | 0.067 | 0.093 | 0.144 | 0.288 |
| 16.00 | 0.035 | 0.063 | 0.093 | 0.144 | 0.296 |

The mean squared displacement of Ag, in Å²:

| Time (ps) | 300 K | 475 K | 650 K | 825 K | 1000 K |
| --- | --- | --- | --- | --- | --- |
| 0.05 | 0.017 | 0.027 | 0.036 | 0.046 | 0.056 |
| 0.10 | 0.058 | 0.092 | 0.124 | 0.160 | 0.195 |
| 0.15 | 0.106 | 0.171 | 0.230 | 0.302 | 0.371 |
| 0.25 | 0.171 | 0.288 | 0.398 | 0.545 | 0.696 |
| 0.45 | 0.147 | 0.284 | 0.427 | 0.676 | 0.981 |
| 0.75 | 0.119 | 0.225 | 0.338 | 0.587 | 1.083 |
| 1.35 | 0.113 | 0.217 | 0.348 | 0.590 | 1.196 |
| 2.30 | 0.116 | 0.220 | 0.342 | 0.606 | 1.363 |
| 4.00 | 0.116 | 0.231 | 0.349 | 0.615 | 1.404 |
| 6.00 | 0.115 | 0.235 | 0.350 | 0.605 | 1.610 |
| 8.00 | 0.117 | 0.233 | 0.334 | 0.632 | 1.786 |
| 10.00 | 0.120 | 0.231 | 0.368 | 0.652 | 1.975 |
| 12.00 | 0.116 | 0.241 | 0.347 | 0.614 | 2.175 |
| 14.00 | 0.120 | 0.225 | 0.351 | 0.592 | 2.325 |
| 16.00 | 0.125 | 0.236 | 0.376 | 0.657 | 2.628 |

The mean squared displacement of Au, in Å²:

| Time (ps) | 300 K | 475 K | 650 K | 825 K | 1000 K |
| --- | --- | --- | --- | --- | --- |
| 0.05 | 0.009 | 0.015 | 0.020 | 0.025 | 0.030 |
| 0.10 | 0.031 | 0.050 | 0.068 | 0.088 | 0.105 |
| 0.15 | 0.057 | 0.094 | 0.127 | 0.165 | 0.200 |
| 0.25 | 0.095 | 0.161 | 0.218 | 0.291 | 0.368 |
| 0.45 | 0.089 | 0.159 | 0.213 | 0.312 | 0.450 |
| 0.75 | 0.062 | 0.116 | 0.161 | 0.236 | 0.379 |
| 1.35 | 0.070 | 0.120 | 0.165 | 0.227 | 0.365 |
| 2.30 | 0.063 | 0.113 | 0.155 | 0.233 | 0.417 |
| 4.00 | 0.066 | 0.124 | 0.162 | 0.234 | 0.467 |
| 6.00 | 0.066 | 0.123 | 0.171 | 0.232 | 0.549 |
| 8.00 | 0.066 | 0.122 | 0.166 | 0.235 | 0.633 |
| 10.00 | 0.069 | 0.122 | 0.167 | 0.229 | 0.734 |
| 12.00 | 0.068 | 0.123 | 0.167 | 0.221 | 0.774 |
| 14.00 | 0.069 | 0.122 | 0.168 | 0.230 | 0.934 |
| 16.00 | 0.068 | 0.119 | 0.159 | 0.241 | 1.094 |

The mean squared displacement of Tl, in Å²:

| Time (ps) | 300 K | 475 K | 650 K | 825 K | 1000 K |
| --- | --- | --- | --- | --- | --- |
| 0.05 | 0.009 | 0.016 | 0.020 | 0.025 | 0.031 |
| 0.10 | 0.034 | 0.060 | 0.077 | 0.093 | 0.116 |
| 0.15 | 0.072 | 0.125 | 0.162 | 0.193 | 0.242 |
| 0.25 | 0.161 | 0.281 | 0.363 | 0.431 | 0.539 |
| 0.45 | 0.258 | 0.461 | 0.602 | 0.722 | 0.915 |
| 0.75 | 0.147 | 0.268 | 0.365 | 0.514 | 0.711 |
| 1.35 | 0.133 | 0.251 | 0.337 | 0.448 | 0.672 |
| 2.30 | 0.121 | 0.234 | 0.312 | 0.503 | 0.776 |
| 4.00 | 0.141 | 0.271 | 0.355 | 0.578 | 0.879 |
| 6.00 | 0.154 | 0.296 | 0.335 | 0.648 | 0.973 |
| 8.00 | 0.144 | 0.283 | 0.362 | 0.715 | 1.012 |
| 10.00 | 0.164 | 0.271 | 0.330 | 0.773 | 1.068 |
| 12.00 | 0.148 | 0.284 | 0.330 | 0.746 | 1.222 |
| 14.00 | 0.142 | 0.233 | 0.395 | 0.873 | 1.040 |
| 16.00 | 0.153 | 0.286 | 0.328 | 0.882 | 1.061 |

U is the variance of an atom's position along one direction, for the atoms that kept to one site, with their mean position over each picosecond within 1 Å of it, and B = 8π²U is the thermal factor that diffraction would measure. Their errors are from the scatter among copies of one site, and from how far the run was off its temperature, and are doubled, since the copies don't move independently. The counts and the furthest move compare an atom's mean position in the last picosecond with that in the first, so they leave out vibration and fast turning. D is a sixth of the slope of the mean squared displacement, between a tenth and four tenths of the run. It is resolved if it's over three times its error, from resampling the atoms, and ten atoms went beyond 2 Å, or if it's over twice its error and five went beyond 6 Å. The element then diffuses if two went beyond 6 Å, and otherwise D is an upper limit. Short of that, it changes place if any atom went beyond 2 Å, and strays if over a quarter of its atoms didn't keep to one site. Otherwise it vibrates, off its site if half its atoms ended over 0.5 Å from any.

| T (K) | Element | Atoms | Kept one site | Median from a site (Å) | U (Å²) | B (Å²) | Over 2 Å | Over 6 Å | Furthest (Å) | D (cm²/s) | Verdict |
| --- | --- | --- | --- | --- | --- | --- | --- | --- | --- | --- | --- |
| 300 | O | 288 | 288 | 0.03 | 0.0111 ± 0.0003 | 0.88 ± 0.02 | 0 | 0 | 0.1 | not resolved | vibrates |
| 300 | K | 16 | 16 | 0.03 | 0.0149 ± 0.0006 | 1.18 ± 0.05 | 0 | 0 | 0.1 | not resolved | vibrates |
| 300 | V | 96 | 96 | 0.03 | 0.0060 ± 0.0002 | 0.47 ± 0.01 | 0 | 0 | 0.1 | not resolved | vibrates |
| 300 | Ag | 32 | 32 | 0.05 | 0.0202 ± 0.0008 | 1.60 ± 0.07 | 0 | 0 | 0.2 | not resolved | vibrates |
| 300 | Au | 32 | 32 | 0.03 | 0.0112 ± 0.0005 | 0.89 ± 0.04 | 0 | 0 | 0.1 | not resolved | vibrates |
| 300 | Tl | 16 | 16 | 0.07 | 0.0252 ± 0.0019 | 1.99 ± 0.15 | 0 | 0 | 0.1 | not resolved | vibrates |
| 475 | O | 288 | 288 | 0.06 | 0.0199 ± 0.0002 | 1.57 ± 0.02 | 0 | 0 | 0.2 | not resolved | vibrates |
| 475 | K | 16 | 16 | 0.05 | 0.0257 ± 0.0009 | 2.03 ± 0.07 | 0 | 0 | 0.1 | not resolved | vibrates |
| 475 | V | 96 | 96 | 0.05 | 0.0111 ± 0.0001 | 0.88 ± 0.01 | 0 | 0 | 0.1 | not resolved | vibrates |
| 475 | Ag | 32 | 32 | 0.09 | 0.0377 ± 0.0014 | 2.98 ± 0.11 | 0 | 0 | 0.3 | not resolved | vibrates |
| 475 | Au | 32 | 32 | 0.06 | 0.0199 ± 0.0006 | 1.57 ± 0.05 | 0 | 0 | 0.1 | not resolved | vibrates |
| 475 | Tl | 16 | 16 | 0.11 | 0.0453 ± 0.0022 | 3.58 ± 0.17 | 0 | 0 | 0.2 | not resolved | vibrates |
| 650 | O | 288 | 288 | 0.08 | 0.0285 ± 0.0002 | 2.25 ± 0.02 | 0 | 0 | 0.2 | not resolved | vibrates |
| 650 | K | 16 | 16 | 0.05 | 0.0375 ± 0.0010 | 2.96 ± 0.08 | 0 | 0 | 0.1 | not resolved | vibrates |
| 650 | V | 96 | 96 | 0.07 | 0.0155 ± 0.0002 | 1.23 ± 0.01 | 0 | 0 | 0.2 | not resolved | vibrates |
| 650 | Ag | 32 | 28 | 0.11 | 0.0541 ± 0.0029 | 4.27 ± 0.23 | 0 | 0 | 0.4 | not resolved | vibrates |
| 650 | Au | 32 | 32 | 0.06 | 0.0272 ± 0.0008 | 2.15 ± 0.06 | 0 | 0 | 0.2 | not resolved | vibrates |
| 650 | Tl | 16 | 16 | 0.11 | 0.0607 ± 0.0043 | 4.79 ± 0.34 | 0 | 0 | 0.2 | not resolved | vibrates |
| 825 | O | 288 | 288 | 0.11 | 0.0427 ± 0.0009 | 3.37 ± 0.07 | 0 | 0 | 0.4 | not resolved | vibrates |
| 825 | K | 16 | 16 | 0.10 | 0.0546 ± 0.0021 | 4.31 ± 0.16 | 0 | 0 | 0.3 | not resolved | vibrates |
| 825 | V | 96 | 96 | 0.10 | 0.0238 ± 0.0006 | 1.88 ± 0.04 | 0 | 0 | 0.3 | not resolved | vibrates |
| 825 | Ag | 32 | 22 | 0.16 | 0.0859 ± 0.0052 | 6.78 ± 0.41 | 0 | 0 | 1.9 | not resolved | strays |
| 825 | Au | 32 | 32 | 0.11 | 0.0396 ± 0.0016 | 3.12 ± 0.12 | 0 | 0 | 0.3 | not resolved | vibrates |
| 825 | Tl | 16 | 15 | 0.16 | 0.0764 ± 0.0052 | 6.04 ± 0.41 | 0 | 0 | 0.5 | not resolved | vibrates |
| 1000 | O | 288 | 274 | 0.25 | 0.0771 ± 0.0015 | 6.09 ± 0.12 | 0 | 0 | 1.0 | not resolved | vibrates |
| 1000 | K | 16 | 16 | 0.14 | 0.0743 ± 0.0030 | 5.87 ± 0.24 | 0 | 0 | 0.4 | not resolved | vibrates |
| 1000 | V | 96 | 96 | 0.22 | 0.0464 ± 0.0012 | 3.66 ± 0.09 | 0 | 0 | 0.5 | not resolved | vibrates |
| 1000 | Ag | 32 | 3 | 0.29 | none | none | 8 | 0 | 4.0 | not resolved | changes place |
| 1000 | Au | 32 | 27 | 0.24 | 0.0648 ± 0.0025 | 5.12 ± 0.20 | 2 | 0 | 4.6 | not resolved | changes place |
| 1000 | Tl | 16 | 13 | 0.25 | 0.1129 ± 0.0067 | 8.92 ± 0.53 | 2 | 0 | 3.2 | not resolved | changes place |

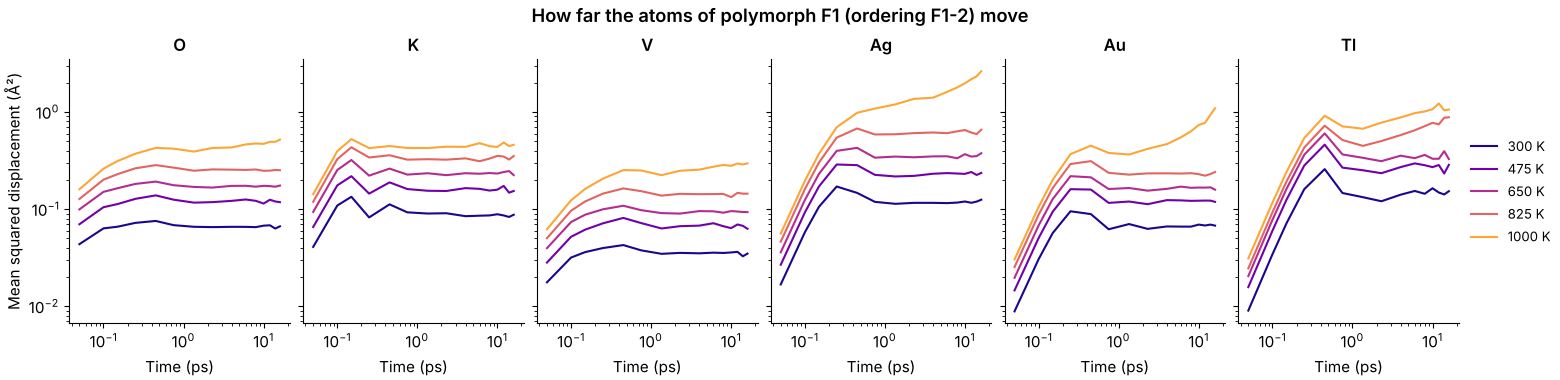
Each element's mean squared displacement against time in polymorph F1 (ordering F1-2), with no defects put in. A level line is bounded motion, such as vibration or a group's turning, and one that keeps rising is hopping, diffusion or the sliding of layers or chains.

#### Radial distributions

g(r) is the density of one element's atoms at a distance r from another's, over their mean density. It was gathered in the mean cell in steps of 0.05 Å, and is printed in steps of 0.1 Å from the first that isn't empty.

At 300 K:

| r (Å) | O–O | O–K | O–V | O–Ag | O–Au | O–Tl | K–K | K–V | K–Ag | K–Au | K–Tl | V–V | V–Ag | V–Au | V–Tl | Ag–Ag | Ag–Au | Ag–Tl | Au–Au | Au–Tl | Tl–Tl |
| --- | --- | --- | --- | --- | --- | --- | --- | --- | --- | --- | --- | --- | --- | --- | --- | --- | --- | --- | --- | --- | --- |
| 1.55 | 0 | 0 | 0.73 | 0 | 0 | 0 | 0 | 0 | 0 | 0 | 0 | 0 | 0 | 0 | 0 | 0 | 0 | 0 | 0 | 0 | 0 |
| 1.65 | 0 | 0 | 8.83 | 0 | 0 | 0 | 0 | 0 | 0 | 0 | 0 | 0 | 0 | 0 | 0 | 0 | 0 | 0 | 0 | 0 | 0 |
| 1.75 | 0 | 0 | 3.64 | 0 | 0 | 0 | 0 | 0 | 0 | 0 | 0 | 0 | 0 | 0 | 0 | 0 | 0 | 0 | 0 | 0 | 0 |
| 1.85 | 0 | 0 | 6.36 | 0 | 0.07 | 0 | 0 | 0 | 0 | 0 | 0 | 0 | 0 | 0 | 0 | 0 | 0 | 0 | 0 | 0 | 0 |
| 1.95 | 0 | 0 | 3.96 | 0 | 3.84 | 0 | 0 | 0 | 0 | 0 | 0 | 0 | 0 | 0 | 0 | 0 | 0 | 0 | 0 | 0 | 0 |
| 2.05 | 0 | 0 | 1.47 | 0.05 | 4.52 | 0 | 0 | 0 | 0 | 0 | 0 | 0 | 0 | 0 | 0 | 0 | 0 | 0 | 0 | 0 | 0 |
| 2.15 | 0 | 0 | 1.47 | 0.96 | 0.55 | 0 | 0 | 0 | 0 | 0 | 0 | 0 | 0 | 0 | 0 | 0 | 0 | 0 | 0 | 0 | 0 |
| 2.25 | 0.06 | 0 | 1.20 | 2.84 | 0.02 | 0 | 0 | 0 | 0 | 0 | 0 | 0 | 0 | 0 | 0 | 0 | 0 | 0 | 0 | 0 | 0 |
| 2.35 | 0.61 | 0 | 0.92 | 3.54 | 0 | 0.04 | 0 | 0 | 0 | 0 | 0 | 0 | 0 | 0 | 0 | 0 | 0 | 0 | 0 | 0 | 0 |
| 2.45 | 1.02 | 0.33 | 0.77 | 3.24 | 0.02 | 0.29 | 0 | 0 | 0 | 0 | 0 | 0 | 0 | 0 | 0 | 0 | 0 | 0 | 0 | 0 | 0 |
| 2.55 | 1.63 | 1.74 | 0.52 | 2.56 | 0.06 | 1.25 | 0 | 0 | 0 | 0 | 0 | 0 | 0 | 0 | 0 | 0 | 0.03 | 0 | 0 | 0 | 0 |
| 2.65 | 3.89 | 3.69 | 0.30 | 1.65 | 0.24 | 2.06 | 0 | 0 | 0 | 0 | 0 | 0 | 0 | 0 | 0 | 0 | 0.55 | 0 | 0 | 0 | 0 |
| 2.75 | 4.44 | 4.50 | 0.14 | 0.95 | 0.51 | 2.66 | 0 | 0 | 0 | 0 | 0 | 0 | 0 | 0 | 0 | 0 | 2.26 | 0 | 0.11 | 0 | 0 |
| 2.85 | 2.81 | 3.91 | 0.06 | 0.48 | 0.63 | 2.52 | 0 | 0 | 0 | 0 | 0 | 0.01 | 0 | 0 | 0 | 0 | 3.83 | 0 | 0.48 | 0.02 | 0 |
| 2.95 | 1.52 | 2.91 | 0.02 | 0.29 | 0.67 | 1.89 | 0 | 0 | 0 | 0 | 0 | 0.64 | 0.05 | 0.01 | 0 | 0.02 | 5.20 | 0 | 2.07 | 0.37 | 0 |
| 3.05 | 1.00 | 1.79 | 0.01 | 0.26 | 0.47 | 1.18 | 0 | 0 | 0 | 0 | 0 | 3.05 | 0.37 | 0.10 | 0 | 0.26 | 4.76 | 0 | 4.49 | 1.65 | 0 |
| 3.15 | 0.75 | 1.10 | 0.03 | 0.31 | 0.48 | 0.84 | 0 | 0 | 0 | 0 | 0 | 4.34 | 0.57 | 0.64 | 0 | 0.41 | 4.43 | 0 | 5.26 | 3.15 | 0 |
| 3.25 | 0.65 | 0.80 | 0.21 | 0.54 | 0.76 | 0.44 | 0.23 | 0.05 | 0 | 0.02 | 0 | 3.59 | 0.64 | 1.84 | 0 | 1.65 | 3.49 | 0.02 | 4.66 | 4.66 | 0 |
| 3.35 | 0.60 | 0.55 | 0.71 | 0.74 | 1.02 | 0.27 | 0.65 | 0.62 | 0.04 | 0.18 | 0 | 3.56 | 0.66 | 3.26 | 0 | 2.12 | 2.54 | 0.04 | 4.85 | 5.32 | 0 |
| 3.45 | 0.67 | 0.44 | 1.12 | 0.95 | 1.15 | 0.27 | 1.98 | 2.28 | 0.02 | 0.50 | 0 | 4.04 | 1.54 | 2.84 | 0.03 | 2.92 | 1.67 | 0.05 | 3.88 | 4.94 | 0.49 |
| 3.55 | 0.99 | 0.23 | 1.19 | 0.96 | 1.07 | 0.33 | 4.63 | 4.16 | 0.44 | 1.58 | 0.26 | 6.17 | 3.14 | 1.33 | 0.24 | 3.81 | 0.95 | 0.34 | 2.89 | 3.56 | 0.91 |
| 3.65 | 0.94 | 0.13 | 1.27 | 0.76 | 0.84 | 0.56 | 7.18 | 4.00 | 1.37 | 2.84 | 0.62 | 3.05 | 4.54 | 0.64 | 1.08 | 3.48 | 0.87 | 1.09 | 1.96 | 2.69 | 2.96 |
| 3.75 | 0.67 | 0.07 | 1.62 | 0.53 | 0.77 | 1.07 | 5.92 | 3.30 | 2.16 | 3.33 | 2.22 | 0.48 | 4.51 | 0.41 | 2.68 | 2.26 | 0.58 | 2.25 | 1.93 | 1.29 | 4.10 |
| 3.85 | 0.52 | 0.12 | 1.95 | 0.42 | 0.81 | 1.45 | 2.79 | 2.68 | 2.66 | 3.51 | 3.88 | 0.05 | 3.53 | 0.55 | 4.34 | 1.50 | 0.57 | 3.87 | 1.50 | 0.64 | 4.22 |
| 3.95 | 0.51 | 0.26 | 1.78 | 0.47 | 0.85 | 1.74 | 0.85 | 3.14 | 2.18 | 4.08 | 4.48 | 0.02 | 2.12 | 0.58 | 4.41 | 0.58 | 0.65 | 4.85 | 1.00 | 0.15 | 3.74 |
| 4.05 | 0.53 | 0.49 | 1.57 | 0.73 | 1.09 | 1.86 | 0.20 | 3.52 | 1.32 | 4.59 | 4.32 | 0 | 1.12 | 0.80 | 3.46 | 0.30 | 0.31 | 5.28 | 0.68 | 0.03 | 3.51 |
| 4.15 | 0.52 | 0.69 | 1.83 | 1.05 | 1.44 | 1.56 | 0.05 | 2.83 | 0.61 | 5.12 | 2.73 | 0 | 0.47 | 1.07 | 2.37 | 0.08 | 0.11 | 4.13 | 0.30 | 0.04 | 1.15 |
| 4.25 | 0.57 | 0.96 | 1.56 | 1.35 | 1.50 | 1.12 | 0 | 1.84 | 0.19 | 3.47 | 1.32 | 0 | 0.25 | 0.92 | 1.29 | 0.02 | 0.03 | 3.48 | 0.05 | 0 | 0.59 |
| 4.35 | 0.74 | 0.90 | 1.06 | 1.57 | 1.09 | 0.78 | 0 | 0.87 | 0.02 | 1.44 | 0.54 | 0 | 0.17 | 0.47 | 0.58 | 0 | 0.02 | 2.16 | 0.01 | 0 | 0.22 |
| 4.45 | 1.01 | 1.03 | 0.87 | 1.50 | 0.76 | 0.42 | 0 | 0.28 | 0.04 | 0.44 | 0.25 | 0 | 0.12 | 0.16 | 0.25 | 0 | 0 | 1.38 | 0.01 | 0 | 0.04 |
| 4.55 | 1.27 | 1.18 | 0.93 | 1.30 | 0.71 | 0.25 | 0 | 0.05 | 0.11 | 0.14 | 0.10 | 0 | 0.15 | 0.17 | 0.14 | 0.01 | 0.01 | 0.70 | 0 | 0.02 | 0.04 |
| 4.65 | 1.36 | 1.59 | 0.97 | 1.17 | 0.95 | 0.18 | 0 | 0.03 | 0.31 | 0.01 | 0 | 0.03 | 0.21 | 0.55 | 0.05 | 0.04 | 0.01 | 0.46 | 0 | 0.08 | 0 |
| 4.75 | 1.24 | 1.97 | 0.96 | 1.24 | 1.36 | 0.16 | 0 | 0.09 | 0.56 | 0.01 | 0.02 | 0.25 | 0.31 | 1.17 | 0.09 | 0.05 | 0.10 | 0.29 | 0 | 0.19 | 0 |
| 4.85 | 1.14 | 1.88 | 0.86 | 1.39 | 1.57 | 0.21 | 0 | 0.31 | 0.75 | 0 | 0.05 | 0.99 | 0.56 | 1.71 | 0.24 | 0.11 | 0.23 | 0.63 | 0 | 0.37 | 0 |
| 4.95 | 1.10 | 1.62 | 0.63 | 1.28 | 1.60 | 0.32 | 0 | 0.78 | 1.07 | 0 | 0.13 | 1.63 | 0.92 | 1.71 | 0.44 | 0.33 | 0.62 | 0.73 | 0 | 0.43 | 0 |
| 5.05 | 1.19 | 1.17 | 0.40 | 1.12 | 1.52 | 0.58 | 0 | 1.03 | 1.29 | 0 | 0.31 | 1.15 | 1.37 | 1.63 | 0.49 | 0.63 | 0.93 | 0.89 | 0 | 0.48 | 0 |
| 5.15 | 1.27 | 0.90 | 0.35 | 0.90 | 1.40 | 1.02 | 0 | 0.99 | 1.10 | 0 | 0.42 | 0.35 | 1.59 | 1.41 | 0.57 | 0.88 | 1.44 | 1.02 | 0 | 0.64 | 0 |
| 5.25 | 1.18 | 0.78 | 0.57 | 0.75 | 1.17 | 1.52 | 0 | 0.68 | 0.77 | 0 | 1.18 | 0.06 | 1.43 | 1.13 | 0.43 | 0.97 | 1.58 | 0.95 | 0 | 0.41 | 0 |
| 5.35 | 1.06 | 0.93 | 1.07 | 0.68 | 0.97 | 1.80 | 0 | 0.29 | 0.36 | 0 | 1.81 | 0.01 | 1.00 | 1.22 | 0.42 | 1.09 | 1.51 | 0.73 | 0 | 0.40 | 0 |
| 5.45 | 1.03 | 1.01 | 1.05 | 0.76 | 0.84 | 1.74 | 0 | 0.07 | 0.12 | 0 | 2.22 | 0.11 | 0.59 | 1.44 | 0.39 | 0.89 | 1.39 | 0.47 | 0.01 | 0.12 | 0 |
| 5.55 | 1.11 | 1.07 | 0.67 | 0.83 | 0.70 | 1.53 | 0 | 0 | 0.04 | 0.02 | 2.58 | 0.48 | 0.35 | 1.24 | 0.36 | 0.44 | 1.41 | 0.29 | 0.07 | 0.09 | 0 |
| 5.65 | 1.17 | 1.05 | 0.57 | 0.98 | 0.65 | 1.36 | 0 | 0.01 | 0.13 | 0.21 | 2.16 | 0.75 | 0.27 | 0.78 | 0.28 | 0.27 | 1.46 | 0.23 | 0.25 | 0.22 | 0 |
| 5.75 | 1.07 | 0.93 | 0.58 | 1.06 | 0.65 | 1.31 | 0 | 0.10 | 0.25 | 0.62 | 2.22 | 0.65 | 0.41 | 0.54 | 0.20 | 0.28 | 1.84 | 0.31 | 0.51 | 0.45 | 0 |
| 5.85 | 0.92 | 0.96 | 0.76 | 1.07 | 0.79 | 1.30 | 0 | 0.46 | 0.50 | 1.50 | 1.41 | 1.19 | 0.73 | 0.74 | 0.28 | 0.23 | 1.87 | 0.73 | 0.82 | 1.17 | 0 |
| 5.95 | 0.83 | 1.10 | 1.04 | 1.10 | 0.91 | 1.48 | 0 | 1.32 | 0.99 | 2.09 | 0.72 | 1.96 | 1.22 | 1.11 | 0.64 | 0.23 | 1.49 | 1.20 | 0.99 | 2.14 | 0 |

At 475 K:

| r (Å) | O–O | O–K | O–V | O–Ag | O–Au | O–Tl | K–K | K–V | K–Ag | K–Au | K–Tl | V–V | V–Ag | V–Au | V–Tl | Ag–Ag | Ag–Au | Ag–Tl | Au–Au | Au–Tl | Tl–Tl |
| --- | --- | --- | --- | --- | --- | --- | --- | --- | --- | --- | --- | --- | --- | --- | --- | --- | --- | --- | --- | --- | --- |
| 1.55 | 0 | 0 | 1.11 | 0 | 0 | 0 | 0 | 0 | 0 | 0 | 0 | 0 | 0 | 0 | 0 | 0 | 0 | 0 | 0 | 0 | 0 |
| 1.65 | 0 | 0 | 8.27 | 0 | 0 | 0 | 0 | 0 | 0 | 0 | 0 | 0 | 0 | 0 | 0 | 0 | 0 | 0 | 0 | 0 | 0 |
| 1.75 | 0 | 0 | 4.23 | 0 | 0 | 0 | 0 | 0 | 0 | 0 | 0 | 0 | 0 | 0 | 0 | 0 | 0 | 0 | 0 | 0 | 0 |
| 1.85 | 0 | 0 | 5.86 | 0 | 0.16 | 0 | 0 | 0 | 0 | 0 | 0 | 0 | 0 | 0 | 0 | 0 | 0 | 0 | 0 | 0 | 0 |
| 1.95 | 0 | 0 | 4.12 | 0 | 3.58 | 0 | 0 | 0 | 0 | 0 | 0 | 0 | 0 | 0 | 0 | 0 | 0 | 0 | 0 | 0 | 0 |
| 2.05 | 0 | 0 | 1.59 | 0.17 | 4.30 | 0 | 0 | 0 | 0 | 0 | 0 | 0 | 0 | 0 | 0 | 0 | 0 | 0 | 0 | 0 | 0 |
| 2.15 | 0 | 0 | 1.40 | 1.23 | 0.92 | 0 | 0 | 0 | 0 | 0 | 0 | 0 | 0 | 0 | 0 | 0 | 0 | 0 | 0 | 0 | 0 |
| 2.25 | 0.11 | 0 | 1.10 | 2.60 | 0.09 | 0.02 | 0 | 0 | 0 | 0 | 0 | 0 | 0 | 0 | 0 | 0 | 0 | 0 | 0 | 0 | 0 |
| 2.35 | 0.59 | 0.10 | 0.86 | 3.26 | 0.01 | 0.14 | 0 | 0 | 0 | 0 | 0 | 0 | 0 | 0 | 0 | 0 | 0 | 0 | 0 | 0 | 0 |
| 2.45 | 1.01 | 0.55 | 0.70 | 3.13 | 0.03 | 0.65 | 0 | 0 | 0 | 0 | 0 | 0 | 0 | 0 | 0 | 0 | 0 | 0 | 0 | 0 | 0 |
| 2.55 | 1.93 | 1.81 | 0.54 | 2.31 | 0.11 | 1.26 | 0 | 0 | 0 | 0 | 0 | 0 | 0 | 0 | 0 | 0 | 0.09 | 0 | 0 | 0 | 0 |
| 2.65 | 3.60 | 3.28 | 0.35 | 1.62 | 0.27 | 1.99 | 0 | 0 | 0 | 0 | 0 | 0 | 0 | 0 | 0 | 0.03 | 0.90 | 0 | 0.03 | 0 | 0 |
| 2.75 | 4.01 | 4.27 | 0.20 | 1.02 | 0.42 | 2.37 | 0 | 0 | 0 | 0 | 0 | 0 | 0 | 0 | 0 | 0.05 | 2.21 | 0 | 0.30 | 0.11 | 0 |
| 2.85 | 2.83 | 3.41 | 0.11 | 0.65 | 0.55 | 1.95 | 0 | 0 | 0 | 0 | 0 | 0.05 | 0.01 | 0.01 | 0 | 0.15 | 3.81 | 0 | 1.02 | 0.23 | 0 |
| 2.95 | 1.62 | 2.71 | 0.07 | 0.43 | 0.54 | 1.69 | 0 | 0 | 0 | 0 | 0 | 0.77 | 0.11 | 0.02 | 0 | 0.21 | 4.49 | 0 | 2.39 | 1.05 | 0 |
| 3.05 | 1.07 | 1.99 | 0.03 | 0.34 | 0.58 | 1.33 | 0 | 0 | 0 | 0 | 0 | 2.85 | 0.29 | 0.18 | 0 | 0.36 | 4.26 | 0 | 4.48 | 2.05 | 0 |
| 3.15 | 0.84 | 1.31 | 0.08 | 0.42 | 0.60 | 0.87 | 0.09 | 0.03 | 0 | 0 | 0 | 3.98 | 0.57 | 0.72 | 0 | 0.94 | 4.25 | 0.02 | 5.69 | 2.55 | 0.09 |
| 3.25 | 0.72 | 0.96 | 0.27 | 0.55 | 0.74 | 0.70 | 0.39 | 0.16 | 0.02 | 0.04 | 0.04 | 3.57 | 0.70 | 1.91 | 0.01 | 1.34 | 3.31 | 0.04 | 4.17 | 3.36 | 0.16 |
| 3.35 | 0.64 | 0.65 | 0.63 | 0.69 | 0.95 | 0.50 | 1.40 | 0.72 | 0.15 | 0.39 | 0.04 | 3.19 | 0.90 | 2.91 | 0.08 | 2.34 | 2.89 | 0.15 | 4.45 | 4.25 | 0.59 |
| 3.45 | 0.72 | 0.49 | 0.98 | 0.86 | 1.12 | 0.45 | 2.65 | 2.09 | 0.38 | 0.84 | 0.14 | 4.21 | 1.60 | 2.64 | 0.20 | 2.82 | 2.00 | 0.37 | 3.78 | 3.75 | 1.18 |
| 3.55 | 0.97 | 0.28 | 1.21 | 0.83 | 1.03 | 0.54 | 5.13 | 3.18 | 0.71 | 1.58 | 0.46 | 5.66 | 2.97 | 1.50 | 0.71 | 3.51 | 1.26 | 0.89 | 2.82 | 4.04 | 1.71 |
| 3.65 | 0.90 | 0.21 | 1.35 | 0.79 | 0.92 | 0.70 | 5.75 | 3.75 | 1.28 | 2.43 | 1.28 | 3.49 | 4.12 | 0.71 | 1.55 | 2.68 | 0.92 | 1.53 | 1.95 | 2.72 | 2.68 |
| 3.75 | 0.67 | 0.18 | 1.58 | 0.62 | 0.86 | 0.97 | 3.97 | 3.58 | 1.74 | 3.28 | 2.27 | 1.00 | 4.15 | 0.52 | 2.60 | 2.17 | 0.74 | 3.00 | 1.86 | 1.67 | 2.66 |
| 3.85 | 0.54 | 0.19 | 1.82 | 0.53 | 0.81 | 1.32 | 3.05 | 2.94 | 2.32 | 3.88 | 3.13 | 0.18 | 3.33 | 0.46 | 3.52 | 1.20 | 0.51 | 3.22 | 1.36 | 1.32 | 3.08 |
| 3.95 | 0.53 | 0.30 | 1.75 | 0.61 | 0.94 | 1.44 | 1.39 | 3.29 | 1.77 | 4.08 | 3.55 | 0.07 | 2.19 | 0.58 | 3.61 | 0.91 | 0.57 | 3.78 | 1.11 | 0.67 | 2.89 |
| 4.05 | 0.53 | 0.46 | 1.65 | 0.79 | 1.12 | 1.46 | 0.76 | 3.19 | 1.23 | 4.56 | 3.52 | 0.01 | 1.38 | 0.71 | 2.97 | 0.42 | 0.26 | 4.10 | 0.58 | 0.20 | 2.50 |
| 4.15 | 0.54 | 0.67 | 1.79 | 1.00 | 1.29 | 1.41 | 0.24 | 2.89 | 0.87 | 4.17 | 2.69 | 0 | 0.70 | 0.84 | 2.42 | 0.30 | 0.28 | 4.01 | 0.40 | 0.16 | 1.83 |
| 4.25 | 0.60 | 0.80 | 1.51 | 1.24 | 1.31 | 1.14 | 0 | 1.88 | 0.47 | 2.84 | 1.69 | 0 | 0.36 | 0.89 | 1.46 | 0.14 | 0.04 | 3.49 | 0.18 | 0.05 | 1.20 |
| 4.35 | 0.75 | 0.86 | 1.14 | 1.35 | 1.14 | 0.87 | 0 | 1.12 | 0.22 | 2.09 | 1.08 | 0 | 0.28 | 0.61 | 0.94 | 0.04 | 0.04 | 2.23 | 0.04 | 0.05 | 0.71 |
| 4.45 | 0.95 | 1.02 | 0.95 | 1.42 | 0.87 | 0.60 | 0 | 0.48 | 0.27 | 0.70 | 0.63 | 0 | 0.20 | 0.42 | 0.57 | 0.07 | 0.03 | 1.61 | 0.04 | 0 | 0.50 |
| 4.55 | 1.19 | 1.12 | 0.95 | 1.29 | 0.85 | 0.40 | 0 | 0.20 | 0.20 | 0.41 | 0.24 | 0.01 | 0.21 | 0.47 | 0.31 | 0.04 | 0.04 | 0.95 | 0.02 | 0.08 | 0.20 |
| 4.65 | 1.29 | 1.56 | 0.94 | 1.26 | 1.07 | 0.28 | 0 | 0.11 | 0.35 | 0.15 | 0.06 | 0.05 | 0.23 | 0.78 | 0.17 | 0.13 | 0.08 | 0.61 | 0 | 0.07 | 0.08 |
| 4.75 | 1.24 | 1.68 | 0.88 | 1.27 | 1.23 | 0.24 | 0 | 0.10 | 0.52 | 0.05 | 0.09 | 0.27 | 0.37 | 1.08 | 0.15 | 0.16 | 0.17 | 0.57 | 0 | 0.13 | 0 |
| 4.85 | 1.18 | 1.82 | 0.80 | 1.33 | 1.42 | 0.32 | 0 | 0.31 | 0.64 | 0.02 | 0.14 | 0.82 | 0.59 | 1.40 | 0.27 | 0.26 | 0.34 | 0.59 | 0 | 0.26 | 0.04 |
| 4.95 | 1.14 | 1.66 | 0.64 | 1.29 | 1.45 | 0.42 | 0 | 0.58 | 0.97 | 0 | 0.25 | 1.33 | 0.84 | 1.48 | 0.36 | 0.42 | 0.69 | 0.70 | 0 | 0.37 | 0 |
| 5.05 | 1.17 | 1.28 | 0.50 | 1.13 | 1.42 | 0.76 | 0 | 0.86 | 0.99 | 0 | 0.50 | 1.14 | 1.17 | 1.44 | 0.44 | 0.59 | 0.92 | 0.73 | 0 | 0.41 | 0 |
| 5.15 | 1.23 | 1.03 | 0.47 | 0.98 | 1.37 | 1.09 | 0 | 0.86 | 0.93 | 0 | 0.69 | 0.64 | 1.37 | 1.33 | 0.49 | 0.67 | 1.22 | 0.82 | 0 | 0.39 | 0 |
| 5.25 | 1.16 | 0.96 | 0.65 | 0.81 | 1.21 | 1.40 | 0 | 0.74 | 0.63 | 0 | 1.18 | 0.17 | 1.35 | 1.26 | 0.44 | 0.62 | 1.29 | 0.84 | 0.01 | 0.53 | 0 |
| 5.35 | 1.08 | 0.96 | 0.96 | 0.77 | 1.08 | 1.49 | 0 | 0.45 | 0.54 | 0.01 | 1.87 | 0.05 | 1.09 | 1.28 | 0.48 | 0.75 | 1.54 | 0.94 | 0.03 | 0.42 | 0 |
| 5.45 | 1.08 | 1.05 | 0.97 | 0.79 | 0.90 | 1.57 | 0 | 0.22 | 0.33 | 0.01 | 1.79 | 0.13 | 0.74 | 1.37 | 0.37 | 0.76 | 1.54 | 0.66 | 0.08 | 0.31 | 0 |
| 5.55 | 1.15 | 1.05 | 0.71 | 0.84 | 0.79 | 1.48 | 0 | 0.08 | 0.22 | 0.11 | 1.82 | 0.37 | 0.46 | 1.20 | 0.35 | 0.66 | 1.51 | 0.59 | 0.20 | 0.41 | 0 |
| 5.65 | 1.16 | 1.04 | 0.58 | 0.90 | 0.70 | 1.42 | 0 | 0.05 | 0.30 | 0.27 | 1.85 | 0.63 | 0.41 | 0.95 | 0.34 | 0.48 | 1.47 | 0.51 | 0.39 | 0.48 | 0 |
| 5.75 | 1.08 | 0.98 | 0.60 | 0.99 | 0.71 | 1.36 | 0 | 0.16 | 0.44 | 0.55 | 1.79 | 0.79 | 0.48 | 0.74 | 0.38 | 0.28 | 1.64 | 0.62 | 0.52 | 0.89 | 0 |
| 5.85 | 0.95 | 1.00 | 0.76 | 1.04 | 0.76 | 1.36 | 0 | 0.50 | 0.66 | 1.16 | 1.41 | 1.22 | 0.80 | 0.79 | 0.56 | 0.27 | 1.71 | 0.82 | 0.69 | 1.24 | 0 |
| 5.95 | 0.84 | 1.03 | 1.02 | 1.07 | 0.88 | 1.41 | 0 | 1.14 | 0.97 | 1.81 | 1.04 | 1.75 | 1.15 | 1.04 | 1.01 | 0.30 | 1.48 | 1.05 | 0.74 | 1.94 | 0.05 |

At 650 K:

| r (Å) | O–O | O–K | O–V | O–Ag | O–Au | O–Tl | K–K | K–V | K–Ag | K–Au | K–Tl | V–V | V–Ag | V–Au | V–Tl | Ag–Ag | Ag–Au | Ag–Tl | Au–Au | Au–Tl | Tl–Tl |
| --- | --- | --- | --- | --- | --- | --- | --- | --- | --- | --- | --- | --- | --- | --- | --- | --- | --- | --- | --- | --- | --- |
| 1.55 | 0 | 0 | 1.46 | 0 | 0 | 0 | 0 | 0 | 0 | 0 | 0 | 0 | 0 | 0 | 0 | 0 | 0 | 0 | 0 | 0 | 0 |
| 1.65 | 0 | 0 | 7.88 | 0 | 0 | 0 | 0 | 0 | 0 | 0 | 0 | 0 | 0 | 0 | 0 | 0 | 0 | 0 | 0 | 0 | 0 |
| 1.75 | 0 | 0 | 4.70 | 0 | 0 | 0 | 0 | 0 | 0 | 0 | 0 | 0 | 0 | 0 | 0 | 0 | 0 | 0 | 0 | 0 | 0 |
| 1.85 | 0 | 0 | 5.37 | 0 | 0.37 | 0 | 0 | 0 | 0 | 0 | 0 | 0 | 0 | 0 | 0 | 0 | 0 | 0 | 0 | 0 | 0 |
| 1.95 | 0 | 0 | 4.00 | 0.02 | 3.39 | 0 | 0 | 0 | 0 | 0 | 0 | 0 | 0 | 0 | 0 | 0 | 0 | 0 | 0 | 0 | 0 |
| 2.05 | 0 | 0 | 1.88 | 0.39 | 3.97 | 0 | 0 | 0 | 0 | 0 | 0 | 0 | 0 | 0 | 0 | 0 | 0 | 0 | 0 | 0 | 0 |
| 2.15 | 0.01 | 0 | 1.29 | 1.42 | 1.11 | 0 | 0 | 0 | 0 | 0 | 0 | 0 | 0 | 0 | 0 | 0 | 0 | 0 | 0 | 0 | 0 |
| 2.25 | 0.14 | 0.02 | 1.06 | 2.48 | 0.23 | 0.06 | 0 | 0 | 0 | 0 | 0 | 0 | 0 | 0 | 0 | 0 | 0 | 0 | 0 | 0 | 0 |
| 2.35 | 0.55 | 0.14 | 0.84 | 3.00 | 0.04 | 0.28 | 0 | 0 | 0 | 0 | 0 | 0 | 0 | 0 | 0 | 0 | 0 | 0 | 0 | 0 | 0 |
| 2.45 | 1.12 | 0.85 | 0.68 | 2.86 | 0.05 | 0.70 | 0 | 0 | 0 | 0 | 0 | 0 | 0 | 0 | 0 | 0 | 0.02 | 0 | 0 | 0 | 0 |
| 2.55 | 2.07 | 2.08 | 0.49 | 2.04 | 0.11 | 1.37 | 0 | 0 | 0 | 0 | 0 | 0 | 0 | 0 | 0 | 0 | 0.16 | 0 | 0 | 0 | 0 |
| 2.65 | 3.41 | 3.10 | 0.38 | 1.58 | 0.24 | 1.81 | 0 | 0 | 0 | 0 | 0 | 0 | 0 | 0 | 0 | 0 | 0.82 | 0 | 0.12 | 0.03 | 0 |
| 2.75 | 3.56 | 3.63 | 0.26 | 1.08 | 0.37 | 2.12 | 0 | 0 | 0 | 0 | 0 | 0.01 | 0 | 0 | 0 | 0.14 | 2.16 | 0 | 0.36 | 0.27 | 0 |
| 2.85 | 2.76 | 3.06 | 0.17 | 0.81 | 0.48 | 1.87 | 0 | 0 | 0 | 0 | 0 | 0.12 | 0.04 | 0.01 | 0 | 0.28 | 3.64 | 0 | 1.52 | 0.52 | 0 |
| 2.95 | 1.74 | 2.50 | 0.11 | 0.56 | 0.56 | 1.75 | 0 | 0 | 0 | 0 | 0 | 0.79 | 0.11 | 0.07 | 0 | 0.51 | 3.90 | 0.02 | 2.71 | 1.23 | 0 |
| 3.05 | 1.14 | 2.04 | 0.09 | 0.46 | 0.61 | 1.23 | 0.18 | 0 | 0.02 | 0.02 | 0 | 2.35 | 0.36 | 0.30 | 0 | 0.92 | 4.00 | 0 | 4.02 | 2.14 | 0 |
| 3.15 | 0.91 | 1.46 | 0.12 | 0.48 | 0.71 | 0.94 | 0.17 | 0.05 | 0.04 | 0.17 | 0 | 3.59 | 0.59 | 0.81 | 0 | 1.52 | 3.85 | 0.08 | 5.16 | 3.03 | 0.17 |
| 3.25 | 0.77 | 0.96 | 0.32 | 0.59 | 0.78 | 0.78 | 0.79 | 0.28 | 0.02 | 0.24 | 0.04 | 3.57 | 0.67 | 1.80 | 0.05 | 1.67 | 3.20 | 0.14 | 5.03 | 3.09 | 0.24 |
| 3.35 | 0.72 | 0.80 | 0.58 | 0.66 | 0.91 | 0.68 | 1.94 | 0.91 | 0.36 | 0.43 | 0.22 | 3.33 | 1.01 | 2.65 | 0.22 | 2.08 | 2.84 | 0.13 | 3.85 | 3.55 | 0.75 |
| 3.45 | 0.75 | 0.56 | 0.88 | 0.77 | 0.97 | 0.62 | 2.82 | 1.97 | 0.40 | 1.00 | 0.49 | 4.49 | 1.80 | 2.53 | 0.53 | 2.29 | 1.88 | 0.61 | 3.41 | 3.95 | 1.27 |
| 3.55 | 0.92 | 0.42 | 1.17 | 0.84 | 1.06 | 0.69 | 4.14 | 2.78 | 0.91 | 1.75 | 0.73 | 5.10 | 3.07 | 1.57 | 0.96 | 2.09 | 1.45 | 0.88 | 2.77 | 3.16 | 1.40 |
| 3.65 | 0.86 | 0.33 | 1.40 | 0.72 | 0.97 | 0.83 | 4.41 | 3.26 | 1.40 | 2.76 | 1.48 | 3.58 | 3.72 | 0.84 | 1.71 | 2.61 | 1.11 | 1.78 | 2.40 | 2.29 | 2.20 |
| 3.75 | 0.70 | 0.24 | 1.60 | 0.69 | 0.89 | 1.00 | 4.23 | 3.50 | 1.67 | 3.16 | 2.27 | 1.44 | 3.76 | 0.55 | 2.45 | 1.73 | 1.02 | 2.60 | 1.76 | 1.90 | 2.88 |
| 3.85 | 0.56 | 0.28 | 1.71 | 0.75 | 0.89 | 1.13 | 3.18 | 3.40 | 1.77 | 3.46 | 3.12 | 0.42 | 3.08 | 0.46 | 3.16 | 1.50 | 0.69 | 3.32 | 1.36 | 1.48 | 3.06 |
| 3.95 | 0.56 | 0.36 | 1.69 | 0.68 | 0.95 | 1.29 | 1.89 | 3.04 | 1.36 | 3.95 | 2.72 | 0.15 | 2.13 | 0.59 | 2.99 | 1.21 | 0.57 | 3.85 | 1.03 | 0.69 | 2.59 |
| 4.05 | 0.56 | 0.43 | 1.72 | 0.80 | 1.10 | 1.25 | 0.67 | 3.00 | 1.31 | 4.19 | 3.00 | 0.06 | 1.46 | 0.64 | 2.95 | 0.81 | 0.42 | 3.44 | 0.76 | 0.55 | 2.41 |
| 4.15 | 0.57 | 0.58 | 1.72 | 0.96 | 1.23 | 1.18 | 0.58 | 2.62 | 0.83 | 3.37 | 2.08 | 0.02 | 0.88 | 0.79 | 2.14 | 0.37 | 0.32 | 3.60 | 0.40 | 0.29 | 2.15 |
| 4.25 | 0.63 | 0.74 | 1.54 | 1.11 | 1.22 | 1.05 | 0.05 | 1.99 | 0.62 | 2.80 | 1.69 | 0.01 | 0.60 | 0.76 | 1.61 | 0.19 | 0.18 | 3.27 | 0.21 | 0.18 | 1.59 |
| 4.35 | 0.76 | 0.79 | 1.18 | 1.28 | 1.16 | 0.91 | 0 | 1.33 | 0.39 | 2.16 | 1.36 | 0 | 0.32 | 0.65 | 0.97 | 0.26 | 0.14 | 2.46 | 0.12 | 0.08 | 0.71 |
| 4.45 | 0.96 | 1.02 | 0.98 | 1.27 | 1.02 | 0.66 | 0 | 0.75 | 0.33 | 1.26 | 0.96 | 0 | 0.28 | 0.65 | 0.74 | 0.13 | 0.05 | 1.77 | 0.04 | 0.04 | 0.47 |
| 4.55 | 1.08 | 1.19 | 0.95 | 1.28 | 0.92 | 0.49 | 0 | 0.36 | 0.37 | 0.67 | 0.55 | 0.02 | 0.29 | 0.61 | 0.44 | 0.14 | 0.08 | 1.15 | 0.03 | 0.09 | 0.16 |
| 4.65 | 1.19 | 1.42 | 0.90 | 1.30 | 1.04 | 0.35 | 0 | 0.26 | 0.37 | 0.20 | 0.23 | 0.09 | 0.35 | 0.89 | 0.31 | 0.18 | 0.10 | 0.88 | 0.02 | 0.17 | 0.15 |
| 4.75 | 1.22 | 1.64 | 0.87 | 1.31 | 1.17 | 0.34 | 0 | 0.16 | 0.60 | 0.18 | 0.11 | 0.34 | 0.51 | 1.09 | 0.18 | 0.28 | 0.23 | 0.74 | 0.01 | 0.12 | 0 |
| 4.85 | 1.16 | 1.62 | 0.78 | 1.35 | 1.27 | 0.40 | 0 | 0.32 | 0.64 | 0.06 | 0.27 | 0.70 | 0.65 | 1.31 | 0.31 | 0.24 | 0.42 | 0.64 | 0 | 0.33 | 0.04 |
| 4.95 | 1.14 | 1.57 | 0.65 | 1.28 | 1.35 | 0.52 | 0 | 0.47 | 0.72 | 0.02 | 0.43 | 1.07 | 0.84 | 1.32 | 0.30 | 0.33 | 0.65 | 0.55 | 0 | 0.22 | 0 |
| 5.05 | 1.17 | 1.35 | 0.58 | 1.14 | 1.37 | 0.77 | 0 | 0.63 | 0.72 | 0 | 0.57 | 1.05 | 1.10 | 1.37 | 0.35 | 0.51 | 0.88 | 0.68 | 0 | 0.35 | 0 |
| 5.15 | 1.20 | 1.24 | 0.58 | 0.99 | 1.27 | 1.07 | 0 | 0.72 | 0.67 | 0.01 | 0.87 | 0.71 | 1.19 | 1.24 | 0.46 | 0.52 | 1.16 | 0.76 | 0.01 | 0.48 | 0 |
| 5.25 | 1.17 | 1.14 | 0.74 | 0.90 | 1.22 | 1.33 | 0 | 0.74 | 0.69 | 0 | 1.34 | 0.35 | 1.08 | 1.27 | 0.51 | 0.66 | 1.28 | 0.75 | 0.02 | 0.47 | 0 |
| 5.35 | 1.15 | 1.09 | 0.91 | 0.83 | 1.12 | 1.48 | 0 | 0.57 | 0.57 | 0 | 1.38 | 0.12 | 0.99 | 1.27 | 0.40 | 0.72 | 1.43 | 0.84 | 0.07 | 0.41 | 0 |
| 5.45 | 1.12 | 1.05 | 0.87 | 0.80 | 0.99 | 1.51 | 0 | 0.32 | 0.60 | 0.05 | 1.77 | 0.12 | 0.78 | 1.27 | 0.42 | 0.65 | 1.62 | 0.66 | 0.16 | 0.40 | 0 |
| 5.55 | 1.16 | 1.03 | 0.71 | 0.79 | 0.82 | 1.46 | 0 | 0.24 | 0.39 | 0.21 | 1.46 | 0.30 | 0.62 | 1.20 | 0.30 | 0.46 | 1.53 | 0.65 | 0.27 | 0.46 | 0 |
| 5.65 | 1.15 | 0.98 | 0.62 | 0.90 | 0.79 | 1.46 | 0 | 0.16 | 0.40 | 0.32 | 1.87 | 0.54 | 0.56 | 1.03 | 0.47 | 0.41 | 1.58 | 0.65 | 0.30 | 0.72 | 0 |
| 5.75 | 1.07 | 0.99 | 0.64 | 0.97 | 0.71 | 1.39 | 0 | 0.30 | 0.52 | 0.68 | 1.68 | 0.82 | 0.65 | 0.86 | 0.46 | 0.40 | 1.56 | 0.82 | 0.66 | 1.04 | 0 |
| 5.85 | 0.96 | 0.97 | 0.78 | 1.01 | 0.79 | 1.35 | 0 | 0.56 | 0.72 | 1.07 | 1.36 | 1.25 | 0.83 | 0.87 | 0.70 | 0.43 | 1.43 | 0.99 | 0.63 | 1.30 | 0.02 |
| 5.95 | 0.84 | 1.02 | 0.95 | 1.03 | 0.87 | 1.40 | 0 | 1.21 | 0.84 | 1.45 | 1.03 | 1.66 | 1.18 | 1.05 | 1.07 | 0.36 | 1.29 | 1.05 | 0.55 | 1.83 | 0.09 |

At 825 K:

| r (Å) | O–O | O–K | O–V | O–Ag | O–Au | O–Tl | K–K | K–V | K–Ag | K–Au | K–Tl | V–V | V–Ag | V–Au | V–Tl | Ag–Ag | Ag–Au | Ag–Tl | Au–Au | Au–Tl | Tl–Tl |
| --- | --- | --- | --- | --- | --- | --- | --- | --- | --- | --- | --- | --- | --- | --- | --- | --- | --- | --- | --- | --- | --- |
| 1.55 | 0 | 0 | 1.66 | 0 | 0 | 0 | 0 | 0 | 0 | 0 | 0 | 0 | 0 | 0 | 0 | 0 | 0 | 0 | 0 | 0 | 0 |
| 1.65 | 0 | 0 | 7.74 | 0 | 0 | 0 | 0 | 0 | 0 | 0 | 0 | 0 | 0 | 0 | 0 | 0 | 0 | 0 | 0 | 0 | 0 |
| 1.75 | 0 | 0 | 5.21 | 0 | 0 | 0 | 0 | 0 | 0 | 0 | 0 | 0 | 0 | 0 | 0 | 0 | 0 | 0 | 0 | 0 | 0 |
| 1.85 | 0 | 0 | 5.14 | 0 | 0.42 | 0 | 0 | 0 | 0 | 0 | 0 | 0 | 0 | 0 | 0 | 0 | 0 | 0 | 0 | 0 | 0 |
| 1.95 | 0 | 0 | 3.82 | 0.07 | 3.26 | 0 | 0 | 0 | 0 | 0 | 0 | 0 | 0 | 0 | 0 | 0 | 0 | 0 | 0 | 0 | 0 |
| 2.05 | 0 | 0 | 1.99 | 0.56 | 3.74 | 0 | 0 | 0 | 0 | 0 | 0 | 0 | 0 | 0 | 0 | 0 | 0 | 0 | 0 | 0 | 0 |
| 2.15 | 0.02 | 0 | 1.26 | 1.55 | 1.40 | 0.02 | 0 | 0 | 0 | 0 | 0 | 0 | 0 | 0 | 0 | 0 | 0 | 0 | 0 | 0 | 0 |
| 2.25 | 0.18 | 0.07 | 0.95 | 2.53 | 0.28 | 0.05 | 0 | 0 | 0 | 0 | 0 | 0 | 0 | 0 | 0 | 0 | 0 | 0 | 0 | 0 | 0 |
| 2.35 | 0.57 | 0.36 | 0.77 | 2.82 | 0.08 | 0.43 | 0 | 0 | 0 | 0 | 0 | 0 | 0 | 0 | 0 | 0 | 0 | 0 | 0 | 0 | 0 |
| 2.45 | 1.18 | 1.04 | 0.56 | 2.43 | 0.08 | 0.81 | 0 | 0 | 0 | 0 | 0 | 0 | 0 | 0 | 0 | 0 | 0.03 | 0 | 0 | 0 | 0 |
| 2.55 | 2.12 | 2.00 | 0.48 | 1.93 | 0.14 | 1.49 | 0 | 0 | 0 | 0 | 0 | 0 | 0 | 0 | 0 | 0 | 0.41 | 0 | 0 | 0 | 0 |
| 2.65 | 3.16 | 2.66 | 0.37 | 1.38 | 0.22 | 1.82 | 0 | 0 | 0 | 0 | 0 | 0 | 0 | 0 | 0 | 0.12 | 1.31 | 0 | 0.21 | 0.09 | 0 |
| 2.75 | 3.35 | 3.00 | 0.30 | 1.06 | 0.34 | 1.95 | 0 | 0 | 0 | 0 | 0 | 0 | 0.02 | 0.01 | 0 | 0.31 | 2.27 | 0.06 | 0.67 | 0.19 | 0 |
| 2.85 | 2.62 | 2.88 | 0.22 | 0.88 | 0.40 | 1.68 | 0.10 | 0 | 0 | 0 | 0 | 0.10 | 0.06 | 0.03 | 0 | 0.58 | 3.25 | 0.05 | 2.12 | 0.58 | 0 |
| 2.95 | 1.78 | 2.56 | 0.16 | 0.68 | 0.50 | 1.54 | 0.10 | 0 | 0.02 | 0.02 | 0 | 0.84 | 0.18 | 0.12 | 0 | 1.02 | 3.30 | 0.12 | 3.79 | 1.35 | 0 |
| 3.05 | 1.23 | 1.95 | 0.14 | 0.63 | 0.61 | 1.20 | 0.27 | 0.02 | 0 | 0.02 | 0 | 2.08 | 0.37 | 0.37 | 0 | 1.30 | 3.32 | 0.14 | 4.19 | 2.18 | 0 |
| 3.15 | 0.94 | 1.44 | 0.19 | 0.63 | 0.68 | 0.91 | 0.51 | 0.07 | 0.13 | 0.26 | 0.08 | 3.22 | 0.45 | 0.83 | 0.03 | 1.31 | 3.45 | 0.17 | 4.02 | 2.96 | 0.17 |
| 3.25 | 0.83 | 1.16 | 0.33 | 0.64 | 0.82 | 0.89 | 1.13 | 0.32 | 0.40 | 0.45 | 0.08 | 3.41 | 0.82 | 1.75 | 0.08 | 1.73 | 2.55 | 0.42 | 4.55 | 3.01 | 0.32 |
| 3.35 | 0.82 | 0.86 | 0.55 | 0.63 | 0.92 | 0.74 | 1.90 | 0.94 | 0.46 | 0.82 | 0.19 | 3.45 | 1.22 | 2.32 | 0.20 | 1.98 | 2.36 | 0.63 | 3.50 | 3.27 | 0.60 |
| 3.45 | 0.85 | 0.68 | 0.88 | 0.70 | 0.94 | 0.68 | 2.36 | 1.64 | 0.64 | 1.52 | 0.47 | 4.51 | 1.93 | 2.47 | 0.54 | 2.17 | 2.11 | 0.79 | 3.68 | 3.32 | 1.07 |
| 3.55 | 0.91 | 0.54 | 1.09 | 0.78 | 1.01 | 0.76 | 3.18 | 2.53 | 1.03 | 1.96 | 0.78 | 4.70 | 2.79 | 1.65 | 1.10 | 1.88 | 1.67 | 1.34 | 2.77 | 3.01 | 2.09 |
| 3.65 | 0.87 | 0.46 | 1.36 | 0.78 | 0.96 | 0.82 | 4.16 | 2.90 | 1.25 | 2.24 | 0.87 | 3.56 | 3.32 | 0.99 | 1.72 | 2.03 | 1.44 | 2.16 | 2.57 | 2.56 | 2.05 |
| 3.75 | 0.71 | 0.34 | 1.58 | 0.77 | 0.93 | 0.98 | 3.96 | 3.37 | 1.61 | 2.85 | 1.94 | 1.63 | 3.31 | 0.58 | 2.56 | 1.88 | 1.21 | 2.44 | 1.74 | 2.03 | 3.64 |
| 3.85 | 0.61 | 0.38 | 1.66 | 0.77 | 0.93 | 1.09 | 2.93 | 3.33 | 1.29 | 3.32 | 2.39 | 0.73 | 2.81 | 0.49 | 2.92 | 1.35 | 0.93 | 3.01 | 1.14 | 1.51 | 3.04 |
| 3.95 | 0.58 | 0.43 | 1.70 | 0.84 | 1.04 | 1.22 | 2.36 | 3.05 | 1.34 | 3.50 | 2.68 | 0.37 | 2.07 | 0.49 | 2.89 | 0.90 | 0.76 | 3.64 | 1.11 | 0.97 | 2.62 |
| 4.05 | 0.58 | 0.50 | 1.72 | 0.81 | 1.13 | 1.21 | 0.78 | 3.06 | 1.09 | 3.38 | 2.63 | 0.20 | 1.51 | 0.57 | 2.58 | 0.79 | 0.53 | 3.30 | 0.56 | 0.64 | 2.34 |
| 4.15 | 0.58 | 0.57 | 1.70 | 0.94 | 1.24 | 1.18 | 0.89 | 2.49 | 0.93 | 3.06 | 2.43 | 0.12 | 1.21 | 0.65 | 2.23 | 0.47 | 0.42 | 2.94 | 0.56 | 0.55 | 1.49 |
| 4.25 | 0.66 | 0.70 | 1.48 | 1.05 | 1.24 | 1.02 | 0.42 | 2.15 | 0.70 | 2.89 | 2.03 | 0.05 | 0.79 | 0.65 | 1.68 | 0.31 | 0.29 | 2.86 | 0.29 | 0.26 | 1.04 |
| 4.35 | 0.77 | 0.80 | 1.22 | 1.12 | 1.18 | 0.88 | 0.18 | 1.44 | 0.45 | 2.17 | 1.71 | 0.03 | 0.60 | 0.70 | 1.12 | 0.26 | 0.26 | 2.07 | 0.18 | 0.12 | 0.59 |
| 4.45 | 0.92 | 0.92 | 1.00 | 1.18 | 1.08 | 0.69 | 0 | 0.96 | 0.41 | 1.44 | 0.91 | 0.03 | 0.42 | 0.76 | 0.76 | 0.34 | 0.19 | 1.91 | 0.17 | 0.08 | 0.69 |
| 4.55 | 1.04 | 1.12 | 0.97 | 1.24 | 0.99 | 0.56 | 0 | 0.64 | 0.38 | 0.88 | 0.88 | 0.03 | 0.43 | 0.84 | 0.46 | 0.28 | 0.20 | 1.19 | 0.03 | 0.15 | 0.25 |
| 4.65 | 1.13 | 1.34 | 0.89 | 1.28 | 1.01 | 0.46 | 0 | 0.37 | 0.40 | 0.64 | 0.45 | 0.10 | 0.48 | 0.99 | 0.34 | 0.27 | 0.17 | 1.02 | 0 | 0.10 | 0.27 |
| 4.75 | 1.15 | 1.43 | 0.82 | 1.35 | 1.13 | 0.41 | 0 | 0.25 | 0.49 | 0.29 | 0.42 | 0.30 | 0.53 | 1.20 | 0.28 | 0.22 | 0.29 | 0.77 | 0.02 | 0.12 | 0.08 |
| 4.85 | 1.12 | 1.52 | 0.73 | 1.34 | 1.16 | 0.46 | 0 | 0.28 | 0.47 | 0.19 | 0.43 | 0.60 | 0.70 | 1.27 | 0.21 | 0.35 | 0.48 | 0.74 | 0.02 | 0.20 | 0.15 |
| 4.95 | 1.14 | 1.54 | 0.67 | 1.26 | 1.20 | 0.63 | 0 | 0.41 | 0.54 | 0.11 | 0.42 | 0.87 | 0.86 | 1.35 | 0.31 | 0.40 | 0.68 | 0.69 | 0 | 0.24 | 0.04 |
| 5.05 | 1.14 | 1.46 | 0.64 | 1.16 | 1.25 | 0.79 | 0 | 0.46 | 0.55 | 0.06 | 0.62 | 0.91 | 0.95 | 1.34 | 0.38 | 0.53 | 0.86 | 0.60 | 0.01 | 0.33 | 0.03 |
| 5.15 | 1.17 | 1.35 | 0.70 | 1.07 | 1.21 | 1.04 | 0 | 0.60 | 0.59 | 0.05 | 0.62 | 0.74 | 1.01 | 1.30 | 0.42 | 0.50 | 1.08 | 0.78 | 0.04 | 0.46 | 0 |
| 5.25 | 1.18 | 1.20 | 0.83 | 0.95 | 1.23 | 1.26 | 0 | 0.66 | 0.60 | 0.04 | 1.16 | 0.49 | 1.00 | 1.21 | 0.48 | 0.54 | 1.29 | 0.80 | 0.08 | 0.49 | 0.03 |
| 5.35 | 1.14 | 1.17 | 0.90 | 0.88 | 1.11 | 1.40 | 0 | 0.57 | 0.74 | 0.03 | 1.36 | 0.27 | 0.92 | 1.17 | 0.41 | 0.57 | 1.34 | 0.77 | 0.09 | 0.39 | 0 |
| 5.45 | 1.16 | 1.11 | 0.84 | 0.87 | 1.01 | 1.46 | 0 | 0.53 | 0.63 | 0.09 | 1.36 | 0.18 | 0.79 | 1.10 | 0.43 | 0.47 | 1.51 | 0.74 | 0.22 | 0.59 | 0.06 |
| 5.55 | 1.20 | 1.05 | 0.74 | 0.86 | 0.91 | 1.43 | 0 | 0.38 | 0.51 | 0.13 | 1.48 | 0.25 | 0.74 | 1.11 | 0.45 | 0.56 | 1.67 | 0.80 | 0.35 | 0.66 | 0 |
| 5.65 | 1.18 | 1.00 | 0.65 | 0.88 | 0.82 | 1.40 | 0 | 0.37 | 0.69 | 0.35 | 1.50 | 0.46 | 0.71 | 1.03 | 0.47 | 0.47 | 1.50 | 0.74 | 0.40 | 0.79 | 0.03 |
| 5.75 | 1.09 | 1.01 | 0.66 | 0.91 | 0.79 | 1.37 | 0 | 0.52 | 0.70 | 0.57 | 1.37 | 0.85 | 0.81 | 0.99 | 0.56 | 0.41 | 1.52 | 0.96 | 0.53 | 0.95 | 0.10 |
| 5.85 | 0.97 | 0.93 | 0.75 | 0.93 | 0.78 | 1.37 | 0 | 0.79 | 0.67 | 1.07 | 1.58 | 1.25 | 0.89 | 0.95 | 0.79 | 0.34 | 1.44 | 1.15 | 0.52 | 1.26 | 0.07 |
| 5.95 | 0.88 | 0.96 | 0.88 | 0.97 | 0.86 | 1.32 | 0 | 1.26 | 0.79 | 1.24 | 1.06 | 1.62 | 1.14 | 1.09 | 1.05 | 0.39 | 1.22 | 1.23 | 0.57 | 1.79 | 0.24 |

At 1000 K:

| r (Å) | O–O | O–K | O–V | O–Ag | O–Au | O–Tl | K–K | K–V | K–Ag | K–Au | K–Tl | V–V | V–Ag | V–Au | V–Tl | Ag–Ag | Ag–Au | Ag–Tl | Au–Au | Au–Tl | Tl–Tl |
| --- | --- | --- | --- | --- | --- | --- | --- | --- | --- | --- | --- | --- | --- | --- | --- | --- | --- | --- | --- | --- | --- |
| 1.45 | 0 | 0 | 0.01 | 0 | 0 | 0 | 0 | 0 | 0 | 0 | 0 | 0 | 0 | 0 | 0 | 0 | 0 | 0 | 0 | 0 | 0 |
| 1.55 | 0 | 0 | 1.85 | 0 | 0 | 0 | 0 | 0 | 0 | 0 | 0 | 0 | 0 | 0 | 0 | 0 | 0 | 0 | 0 | 0 | 0 |
| 1.65 | 0 | 0 | 7.57 | 0 | 0 | 0 | 0 | 0 | 0 | 0 | 0 | 0 | 0 | 0 | 0 | 0 | 0 | 0 | 0 | 0 | 0 |
| 1.75 | 0 | 0 | 6.00 | 0 | 0 | 0 | 0 | 0 | 0 | 0 | 0 | 0 | 0 | 0 | 0 | 0 | 0 | 0 | 0 | 0 | 0 |
| 1.85 | 0 | 0 | 4.89 | 0.01 | 0.49 | 0 | 0 | 0 | 0 | 0 | 0 | 0 | 0 | 0 | 0 | 0 | 0 | 0 | 0 | 0 | 0 |
| 1.95 | 0 | 0 | 3.42 | 0.12 | 3.24 | 0 | 0 | 0 | 0 | 0 | 0 | 0 | 0 | 0 | 0 | 0 | 0 | 0 | 0 | 0 | 0 |
| 2.05 | 0 | 0 | 1.90 | 0.59 | 3.38 | 0 | 0 | 0 | 0 | 0 | 0 | 0 | 0 | 0 | 0 | 0 | 0 | 0 | 0 | 0 | 0 |
| 2.15 | 0.03 | 0 | 1.09 | 1.63 | 1.46 | 0.04 | 0 | 0 | 0 | 0 | 0 | 0 | 0 | 0 | 0 | 0 | 0 | 0 | 0 | 0 | 0 |
| 2.25 | 0.18 | 0.08 | 0.86 | 2.28 | 0.47 | 0.20 | 0 | 0 | 0 | 0 | 0 | 0 | 0 | 0 | 0 | 0 | 0 | 0 | 0 | 0 | 0 |
| 2.35 | 0.53 | 0.45 | 0.65 | 2.47 | 0.21 | 0.50 | 0 | 0 | 0 | 0 | 0 | 0 | 0 | 0 | 0 | 0 | 0 | 0 | 0 | 0 | 0 |
| 2.45 | 1.19 | 1.04 | 0.51 | 2.22 | 0.15 | 1.01 | 0 | 0 | 0 | 0 | 0 | 0 | 0 | 0 | 0 | 0 | 0.07 | 0 | 0.04 | 0 | 0 |
| 2.55 | 2.09 | 1.94 | 0.43 | 1.82 | 0.20 | 1.27 | 0 | 0 | 0 | 0 | 0 | 0 | 0 | 0 | 0 | 0.17 | 0.34 | 0.03 | 0.26 | 0 | 0 |
| 2.65 | 2.95 | 2.55 | 0.36 | 1.50 | 0.29 | 1.75 | 0 | 0 | 0 | 0 | 0 | 0 | 0.01 | 0.01 | 0 | 0.37 | 1.03 | 0 | 0.58 | 0.22 | 0 |
| 2.75 | 3.06 | 2.80 | 0.32 | 1.11 | 0.36 | 1.82 | 0 | 0 | 0 | 0 | 0 | 0.01 | 0.02 | 0.02 | 0 | 0.82 | 2.10 | 0.09 | 1.99 | 0.62 | 0 |
| 2.85 | 2.52 | 2.65 | 0.27 | 0.94 | 0.48 | 1.55 | 0 | 0 | 0.03 | 0 | 0 | 0.11 | 0.07 | 0.07 | 0 | 1.12 | 2.35 | 0.27 | 2.90 | 1.14 | 0 |
| 2.95 | 1.86 | 2.38 | 0.25 | 0.84 | 0.54 | 1.49 | 0.10 | 0 | 0.12 | 0 | 0 | 0.64 | 0.14 | 0.22 | 0 | 1.39 | 2.83 | 0.30 | 3.59 | 1.65 | 0 |
| 3.05 | 1.30 | 1.82 | 0.21 | 0.69 | 0.62 | 1.27 | 0.28 | 0.05 | 0.35 | 0.12 | 0 | 1.60 | 0.29 | 0.49 | 0.02 | 1.84 | 2.93 | 0.21 | 4.00 | 2.32 | 0.28 |
| 3.15 | 1.08 | 1.55 | 0.27 | 0.73 | 0.68 | 1.19 | 0.35 | 0.14 | 0.32 | 0.15 | 0 | 2.56 | 0.51 | 1.05 | 0.09 | 1.81 | 2.82 | 0.67 | 3.68 | 2.31 | 0.43 |
| 3.25 | 0.93 | 1.26 | 0.40 | 0.65 | 0.78 | 0.94 | 2.12 | 0.39 | 0.59 | 0.59 | 0.12 | 3.16 | 0.97 | 1.65 | 0.20 | 1.76 | 2.37 | 0.90 | 3.50 | 2.52 | 0.97 |
| 3.35 | 0.89 | 0.99 | 0.59 | 0.69 | 0.83 | 0.90 | 1.77 | 0.77 | 0.86 | 0.81 | 0.54 | 4.00 | 1.38 | 2.12 | 0.42 | 1.70 | 2.62 | 1.21 | 2.97 | 3.02 | 1.31 |
| 3.45 | 0.86 | 0.81 | 0.85 | 0.72 | 0.88 | 0.83 | 2.91 | 1.49 | 1.22 | 1.60 | 0.58 | 4.43 | 1.96 | 2.17 | 0.92 | 1.42 | 2.23 | 1.36 | 2.98 | 2.62 | 1.80 |
| 3.55 | 0.86 | 0.61 | 1.13 | 0.77 | 0.95 | 0.76 | 3.29 | 2.07 | 1.32 | 1.95 | 0.89 | 4.30 | 2.60 | 1.59 | 1.38 | 1.66 | 2.00 | 2.18 | 2.75 | 2.59 | 2.60 |
| 3.65 | 0.82 | 0.56 | 1.35 | 0.79 | 0.93 | 0.86 | 4.02 | 2.93 | 1.15 | 2.04 | 1.59 | 3.02 | 2.94 | 1.08 | 1.87 | 1.61 | 1.59 | 2.22 | 2.29 | 2.69 | 2.07 |
| 3.75 | 0.73 | 0.52 | 1.51 | 0.80 | 0.92 | 0.91 | 3.63 | 3.11 | 1.35 | 2.09 | 1.29 | 1.84 | 2.87 | 0.69 | 2.26 | 1.35 | 1.69 | 2.44 | 1.89 | 2.29 | 3.26 |
| 3.85 | 0.66 | 0.48 | 1.61 | 0.82 | 1.04 | 1.06 | 2.69 | 3.43 | 1.23 | 2.80 | 1.78 | 1.02 | 2.59 | 0.50 | 2.56 | 1.08 | 0.98 | 2.71 | 1.42 | 1.62 | 2.56 |
| 3.95 | 0.63 | 0.46 | 1.60 | 0.87 | 1.04 | 0.92 | 2.33 | 3.41 | 1.09 | 2.78 | 1.77 | 0.75 | 2.06 | 0.49 | 2.57 | 1.14 | 1.01 | 2.84 | 1.02 | 1.26 | 1.66 |
| 4.05 | 0.63 | 0.57 | 1.61 | 0.88 | 1.09 | 1.01 | 1.21 | 2.97 | 0.86 | 2.66 | 2.08 | 0.46 | 1.64 | 0.57 | 2.28 | 0.88 | 0.71 | 2.66 | 0.91 | 0.97 | 1.90 |
| 4.15 | 0.63 | 0.56 | 1.60 | 0.93 | 1.18 | 0.99 | 0.40 | 2.61 | 0.75 | 2.68 | 1.68 | 0.28 | 1.20 | 0.66 | 2.06 | 0.75 | 0.68 | 2.92 | 0.72 | 0.74 | 1.21 |
| 4.25 | 0.66 | 0.60 | 1.49 | 0.99 | 1.26 | 0.95 | 0.33 | 2.01 | 0.62 | 2.64 | 1.68 | 0.19 | 0.99 | 0.75 | 1.66 | 0.48 | 0.56 | 2.16 | 0.38 | 0.59 | 0.82 |
| 4.35 | 0.73 | 0.73 | 1.24 | 0.99 | 1.20 | 0.86 | 0.18 | 1.47 | 0.48 | 1.71 | 1.69 | 0.12 | 0.82 | 0.82 | 1.24 | 0.46 | 0.50 | 1.87 | 0.27 | 0.40 | 1.01 |
| 4.45 | 0.87 | 0.85 | 1.06 | 1.06 | 1.09 | 0.76 | 0.09 | 1.09 | 0.28 | 1.52 | 1.55 | 0.07 | 0.71 | 0.92 | 0.88 | 0.22 | 0.46 | 1.73 | 0.15 | 0.39 | 0.66 |
| 4.55 | 0.96 | 0.95 | 0.95 | 1.12 | 1.14 | 0.67 | 0.08 | 0.68 | 0.29 | 1.29 | 1.00 | 0.07 | 0.61 | 0.98 | 0.64 | 0.41 | 0.37 | 1.25 | 0.13 | 0.25 | 0.29 |
| 4.65 | 1.00 | 1.13 | 0.87 | 1.24 | 1.07 | 0.59 | 0 | 0.47 | 0.36 | 0.70 | 0.74 | 0.13 | 0.63 | 1.14 | 0.33 | 0.24 | 0.51 | 1.08 | 0.10 | 0.24 | 0.16 |
| 4.75 | 1.06 | 1.33 | 0.80 | 1.27 | 1.08 | 0.57 | 0 | 0.37 | 0.44 | 0.56 | 0.84 | 0.30 | 0.55 | 1.19 | 0.34 | 0.31 | 0.40 | 0.87 | 0.02 | 0.20 | 0.38 |
| 4.85 | 1.11 | 1.43 | 0.77 | 1.32 | 1.09 | 0.57 | 0 | 0.30 | 0.49 | 0.46 | 0.53 | 0.53 | 0.74 | 1.19 | 0.27 | 0.31 | 0.62 | 0.88 | 0.04 | 0.19 | 0.15 |
| 4.95 | 1.14 | 1.50 | 0.71 | 1.35 | 1.07 | 0.73 | 0 | 0.24 | 0.54 | 0.25 | 1.02 | 0.69 | 0.74 | 1.23 | 0.26 | 0.45 | 0.69 | 0.75 | 0.04 | 0.36 | 0.04 |
| 5.05 | 1.16 | 1.47 | 0.72 | 1.22 | 1.15 | 0.85 | 0 | 0.38 | 0.50 | 0.09 | 0.80 | 0.80 | 0.81 | 1.08 | 0.27 | 0.32 | 0.76 | 0.67 | 0.08 | 0.33 | 0.03 |
| 5.15 | 1.22 | 1.36 | 0.80 | 1.15 | 1.15 | 1.09 | 0 | 0.45 | 0.68 | 0.10 | 1.27 | 0.68 | 0.82 | 1.10 | 0.34 | 0.37 | 1.05 | 0.82 | 0.13 | 0.38 | 0 |
| 5.25 | 1.24 | 1.40 | 0.86 | 1.05 | 1.10 | 1.17 | 0 | 0.53 | 0.60 | 0.09 | 1.21 | 0.51 | 0.84 | 1.04 | 0.42 | 0.48 | 1.02 | 0.69 | 0.28 | 0.44 | 0.03 |
| 5.35 | 1.24 | 1.30 | 0.89 | 1.01 | 1.08 | 1.36 | 0 | 0.51 | 0.57 | 0.10 | 1.37 | 0.40 | 0.86 | 1.05 | 0.43 | 0.48 | 1.28 | 0.68 | 0.20 | 0.59 | 0.06 |
| 5.45 | 1.22 | 1.27 | 0.83 | 0.89 | 0.97 | 1.37 | 0 | 0.54 | 0.69 | 0.14 | 1.31 | 0.29 | 0.81 | 1.01 | 0.54 | 0.40 | 1.33 | 0.76 | 0.35 | 0.65 | 0.12 |
| 5.55 | 1.21 | 1.15 | 0.74 | 0.87 | 0.91 | 1.46 | 0.03 | 0.48 | 0.72 | 0.30 | 1.16 | 0.31 | 0.82 | 1.11 | 0.54 | 0.53 | 1.50 | 0.81 | 0.51 | 0.72 | 0.14 |
| 5.65 | 1.17 | 1.11 | 0.71 | 0.90 | 0.86 | 1.42 | 0 | 0.53 | 0.68 | 0.53 | 1.10 | 0.51 | 0.82 | 1.08 | 0.61 | 0.52 | 1.44 | 0.82 | 0.60 | 0.89 | 0.14 |
| 5.75 | 1.06 | 1.06 | 0.72 | 0.88 | 0.87 | 1.34 | 0.03 | 0.71 | 0.95 | 0.67 | 1.26 | 0.80 | 0.91 | 1.03 | 0.73 | 0.58 | 1.35 | 1.01 | 0.54 | 1.10 | 0.21 |
| 5.85 | 0.97 | 1.00 | 0.78 | 0.90 | 0.88 | 1.34 | 0 | 0.83 | 0.83 | 1.04 | 1.05 | 1.26 | 1.03 | 0.99 | 0.97 | 0.68 | 1.34 | 1.07 | 0.66 | 1.39 | 0.13 |
| 5.95 | 0.89 | 0.97 | 0.88 | 0.93 | 0.89 | 1.27 | 0.07 | 1.17 | 0.90 | 1.10 | 1.11 | 1.47 | 1.10 | 1.06 | 1.15 | 0.59 | 1.33 | 1.06 | 0.63 | 1.48 | 0.17 |

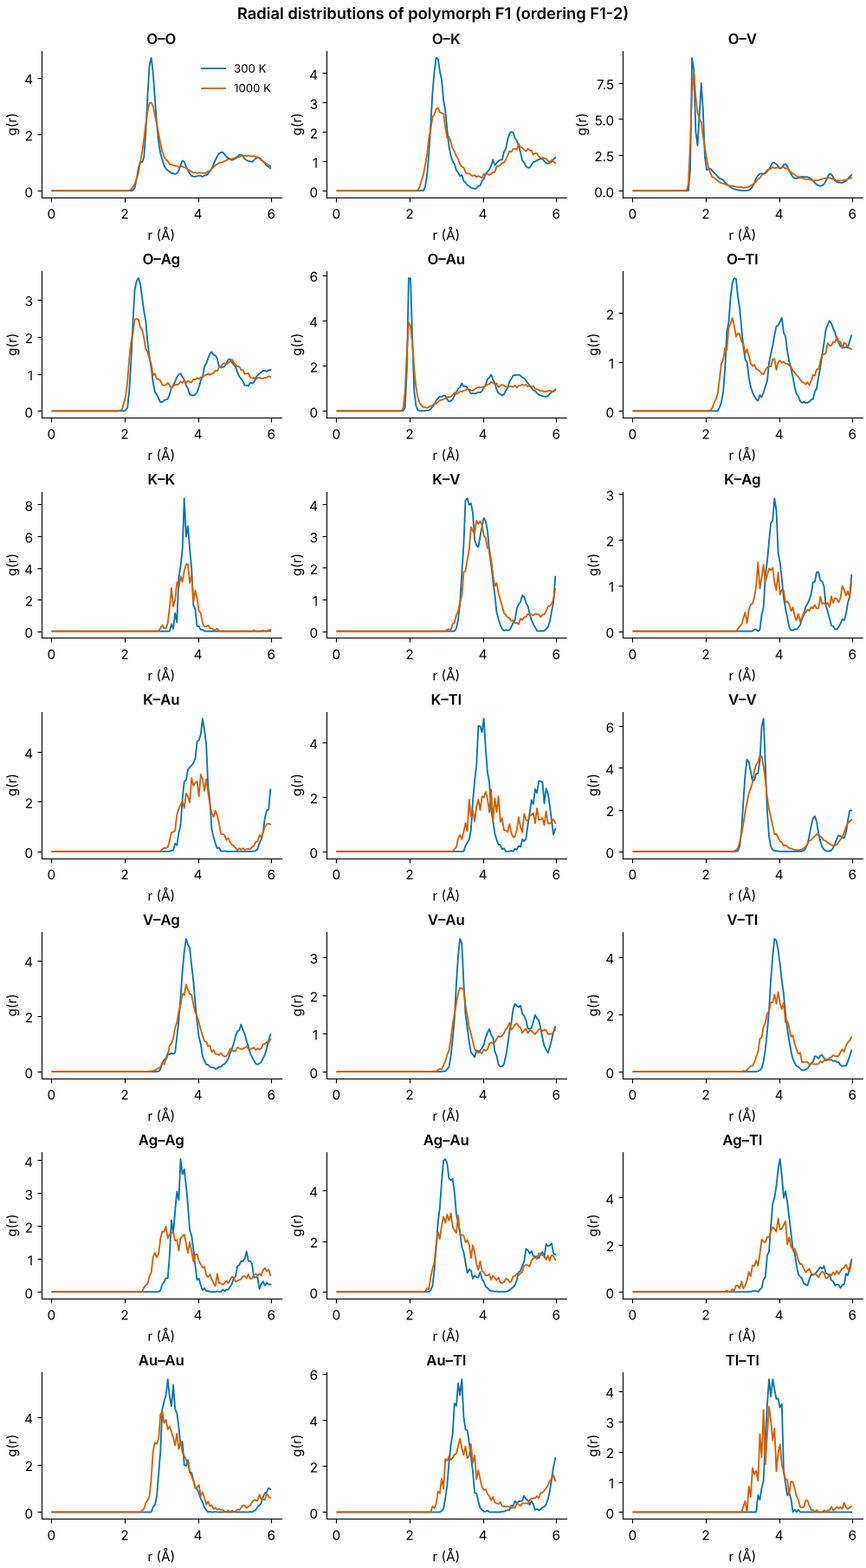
The radial distribution of each pair of elements in polymorph F1 (ordering F1-2), at 300 and 1000 K.

The number of neighbours is the integral of 4πr²ρ g(r) out to the minimum after the first peak, on the finer steps. A peak under 0.8 doesn't count, and a pair is left out unless g(r), smoothed, then falls to under 1 and under 0.6 of the peak within the range gathered.

| T (K) | Pair | Peak (Å) | Height | Minimum (Å) | Of the second round the first | Of the first round the second |
| --- | --- | --- | --- | --- | --- | --- |
| 300 | O–O | 2.73 | 4.7 | 3.95 | 11.02 | 11.02 |
| 475 | O–O | 2.73 | 4.2 | 4.00 | 11.18 | 11.18 |
| 650 | O–O | 2.73 | 3.7 | 3.95 | 10.87 | 10.87 |
| 825 | O–O | 2.73 | 3.5 | 4.10 | 11.54 | 11.54 |
| 1000 | O–O | 2.73 | 3.1 | 4.15 | 11.74 | 11.74 |
| 300 | O–K | 2.73 | 4.5 | 3.80 | 0.56 | 10.04 |
| 475 | O–K | 2.78 | 4.4 | 3.80 | 0.56 | 10.06 |
| 650 | O–K | 2.78 | 3.8 | 3.80 | 0.56 | 10.05 |
| 825 | O–K | 2.73 | 3.1 | 3.85 | 0.56 | 10.10 |
| 1000 | O–K | 2.78 | 2.8 | 3.95 | 0.59 | 10.55 |
| 300 | O–V | 1.62 | 9.2 | 3.00 | 2.00 | 5.99 |
| 475 | O–V | 1.62 | 8.6 | 3.00 | 1.99 | 5.98 |
| 650 | O–V | 1.68 | 8.0 | 3.00 | 1.98 | 5.94 |
| 825 | O–V | 1.68 | 7.8 | 3.00 | 1.95 | 5.86 |
| 1000 | O–V | 1.68 | 8.2 | 3.00 | 1.90 | 5.69 |
| 300 | O–Ag | 2.38 | 3.6 | 3.05 | 0.61 | 5.52 |
| 475 | O–Ag | 2.38 | 3.4 | 3.05 | 0.61 | 5.46 |
| 650 | O–Ag | 2.33 | 3.2 | 3.10 | 0.61 | 5.50 |
| 825 | O–Ag | 2.33 | 2.9 | 3.20 | 0.63 | 5.71 |
| 1000 | O–Ag | 2.33 | 2.5 | 3.30 | 0.67 | 6.00 |
| 300 | O–Au | 1.98 | 5.9 | 2.35 | 0.22 | 2.00 |
| 475 | O–Au | 2.02 | 5.4 | 2.40 | 0.22 | 2.00 |
| 650 | O–Au | 2.02 | 4.8 | 2.45 | 0.22 | 2.01 |
| 825 | O–Au | 2.02 | 4.4 | 2.45 | 0.22 | 2.01 |
| 1000 | O–Au | 1.98 | 3.9 | 2.50 | 0.23 | 2.05 |
| 300 | O–Tl | 2.78 | 2.7 | 3.45 | 0.33 | 6.00 |
| 475 | O–Tl | 2.73 | 2.5 | 3.45 | 0.34 | 6.07 |
| 650 | O–Tl | 2.78 | 2.2 | 3.45 | 0.34 | 6.12 |
| 825 | O–Tl | 2.78 | 2.1 | 3.45 | 0.33 | 5.98 |
| 1000 | O–Tl | 2.73 | 1.9 | 4.75 | 0.87 | 15.71 |
| 300 | K–K | 3.62 | 8.4 | 4.30 | 1.00 | 1.00 |
| 475 | K–K | 3.58 | 6.2 | 4.30 | 1.00 | 1.00 |
| 650 | K–K | 3.78 | 5.1 | 4.40 | 1.00 | 1.00 |
| 825 | K–K | 3.73 | 5.0 | 4.55 | 1.00 | 1.00 |
| 1000 | K–K | 3.73 | 4.2 | 4.70 | 1.00 | 1.00 |
| 475 | K–V | 3.68 | 3.8 | 4.70 | 8.00 | 1.33 |
| 650 | K–V | 3.73 | 3.6 | 4.75 | 7.99 | 1.33 |
| 825 | K–V | 3.78 | 3.5 | 4.80 | 7.99 | 1.33 |
| 1000 | K–V | 3.83 | 3.5 | 4.95 | 8.12 | 1.35 |
| 300 | K–Ag | 3.88 | 2.9 | 4.40 | 1.00 | 0.50 |
| 475 | K–Ag | 3.83 | 2.6 | 4.55 | 1.04 | 0.52 |
| 650 | K–Ag | 3.88 | 1.8 | 4.45 | 1.00 | 0.50 |
| 825 | K–Ag | 3.73 | 1.8 | 4.65 | 1.10 | 0.55 |
| 1000 | K–Ag | 3.83 | 1.4 | 4.60 | 1.06 | 0.53 |
| 300 | K–Au | 4.12 | 5.3 | 4.90 | 3.00 | 1.50 |
| 475 | K–Au | 4.03 | 4.7 | 5.05 | 3.00 | 1.50 |
| 650 | K–Au | 4.03 | 4.4 | 5.10 | 3.00 | 1.50 |
| 825 | K–Au | 4.03 | 3.6 | 5.30 | 3.01 | 1.50 |
| 1000 | K–Au | 4.08 | 3.1 | 5.30 | 2.78 | 1.39 |
| 300 | K–Tl | 4.03 | 4.9 | 4.75 | 1.00 | 1.00 |
| 475 | K–Tl | 3.88 | 3.8 | 4.70 | 1.00 | 1.00 |
| 650 | K–Tl | 4.03 | 3.4 | 4.75 | 1.00 | 1.00 |
| 825 | K–Tl | 3.98 | 2.9 | 4.80 | 1.01 | 1.01 |
| 1000 | K–Tl | 4.08 | 2.2 | 4.85 | 0.97 | 0.97 |
| 300 | V–V | 3.58 | 6.4 | 4.15 | 6.00 | 6.00 |
| 475 | V–V | 3.58 | 5.7 | 4.30 | 6.00 | 6.00 |
| 650 | V–V | 3.58 | 5.2 | 4.40 | 6.00 | 6.00 |
| 825 | V–V | 3.53 | 4.9 | 4.45 | 6.00 | 6.00 |
| 1000 | V–V | 3.48 | 4.6 | 4.55 | 6.00 | 6.00 |
| 300 | V–Ag | 3.68 | 4.8 | 4.50 | 1.99 | 5.97 |
| 475 | V–Ag | 3.68 | 4.4 | 4.50 | 1.99 | 5.96 |
| 650 | V–Ag | 3.73 | 4.1 | 4.55 | 1.99 | 5.98 |
| 825 | V–Ag | 3.73 | 3.5 | 4.55 | 1.99 | 5.96 |
| 1000 | V–Ag | 3.68 | 3.1 | 4.75 | 2.14 | 6.41 |
| 300 | V–Au | 3.38 | 3.5 | 3.80 | 0.78 | 2.34 |
| 475 | V–Au | 3.38 | 3.0 | 3.85 | 0.80 | 2.39 |
| 650 | V–Au | 3.38 | 2.8 | 3.85 | 0.79 | 2.36 |
| 825 | V–Au | 3.43 | 2.6 | 3.90 | 0.80 | 2.40 |
| 1000 | V–Au | 3.38 | 2.2 | 3.95 | 0.81 | 2.44 |
| 300 | V–Tl | 3.88 | 4.6 | 4.70 | 1.00 | 6.00 |
| 475 | V–Tl | 3.88 | 3.7 | 4.75 | 1.01 | 6.06 |
| 650 | V–Tl | 3.88 | 3.4 | 4.80 | 1.01 | 6.05 |
| 825 | V–Tl | 3.88 | 3.0 | 4.85 | 1.01 | 6.04 |
| 1000 | V–Tl | 3.98 | 2.8 | 5.00 | 1.03 | 6.18 |
| 300 | Ag–Ag | 3.53 | 4.0 | 4.45 | 1.50 | 1.50 |
| 475 | Ag–Ag | 3.58 | 3.7 | 4.55 | 1.50 | 1.50 |
| 650 | Ag–Ag | 3.62 | 2.9 | 4.50 | 1.53 | 1.53 |
| 825 | Ag–Ag | 3.48 | 2.3 | 4.65 | 1.56 | 1.56 |
| 1000 | Ag–Ag | 3.12 | 2.0 | 4.70 | 1.61 | 1.61 |
| 300 | Ag–Au | 2.98 | 5.2 | 4.55 | 2.00 | 2.00 |
| 475 | Ag–Au | 2.98 | 4.7 | 4.50 | 2.00 | 2.00 |
| 650 | Ag–Au | 3.03 | 4.3 | 4.50 | 2.00 | 2.00 |
| 825 | Ag–Au | 2.98 | 3.7 | 4.55 | 2.01 | 2.01 |
| 1000 | Ag–Au | 3.12 | 3.1 | 4.55 | 2.09 | 2.09 |
| 300 | Ag–Tl | 4.03 | 5.6 | 4.75 | 1.52 | 3.05 |
| 475 | Ag–Tl | 4.12 | 4.4 | 5.65 | 2.02 | 4.05 |
| 650 | Ag–Tl | 3.93 | 3.9 | 4.95 | 1.58 | 3.17 |
| 825 | Ag–Tl | 3.93 | 3.8 | 5.05 | 1.59 | 3.18 |
| 1000 | Ag–Tl | 3.98 | 3.1 | 5.35 | 1.75 | 3.51 |
| 300 | Au–Au | 3.18 | 5.6 | 4.65 | 2.50 | 2.50 |
| 475 | Au–Au | 3.18 | 6.1 | 4.70 | 2.50 | 2.50 |
| 650 | Au–Au | 3.18 | 5.3 | 4.95 | 2.50 | 2.50 |
| 825 | Au–Au | 3.23 | 5.1 | 5.00 | 2.50 | 2.50 |
| 1000 | Au–Au | 3.03 | 4.3 | 4.90 | 2.50 | 2.50 |
| 300 | Au–Tl | 3.43 | 5.8 | 4.30 | 1.00 | 2.00 |
| 475 | Au–Tl | 3.38 | 4.9 | 4.45 | 1.00 | 2.00 |
| 650 | Au–Tl | 3.48 | 4.3 | 4.50 | 1.00 | 2.00 |
| 825 | Au–Tl | 3.43 | 3.6 | 4.45 | 1.00 | 2.01 |
| 1000 | Au–Tl | 3.38 | 3.2 | 4.80 | 1.10 | 2.20 |
| 300 | Tl–Tl | 3.73 | 4.4 | 4.70 | 1.00 | 1.00 |
| 475 | Tl–Tl | 3.93 | 3.9 | 5.00 | 1.00 | 1.00 |
| 650 | Tl–Tl | 3.73 | 3.5 | 5.00 | 1.00 | 1.00 |
| 825 | Tl–Tl | 3.73 | 3.7 | 5.35 | 1.00 | 1.00 |
| 1000 | Tl–Tl | 3.73 | 3.5 | 5.20 | 1.00 | 1.00 |

#### Vibrational spectra

Each element's spectrum is the power of the Fourier transform of its velocities, in overlapping windows of 4 ps, with the frequencies corrected for the time step. For comparison the 1440 harmonic modes of the same box were found at 0 K by finite displacements, up to 29.1 THz, and none is imaginary beyond 0.3i THz. The difference between the two is from expansion and anharmonic motion.

The spectrum of O in 1/THz, smoothed by a Gaussian of σ = 0.30 THz, up to 33.2 THz and without the empty rows:

| THz | Harmonic | 300 K | 475 K | 650 K | 825 K | 1000 K |
| --- | --- | --- | --- | --- | --- | --- |
| 0.25 | 0.001 | 0.001 | 0.001 | 0.001 | 0.002 | 0.003 |
| 0.75 | 0.004 | 0.005 | 0.008 | 0.007 | 0.008 | 0.011 |
| 1.25 | 0.010 | 0.011 | 0.014 | 0.014 | 0.017 | 0.020 |
| 1.75 | 0.014 | 0.017 | 0.017 | 0.019 | 0.023 | 0.026 |
| 2.25 | 0.018 | 0.020 | 0.021 | 0.023 | 0.029 | 0.032 |
| 2.75 | 0.021 | 0.026 | 0.029 | 0.032 | 0.036 | 0.040 |
| 3.25 | 0.032 | 0.039 | 0.040 | 0.041 | 0.044 | 0.046 |
| 3.75 | 0.042 | 0.047 | 0.046 | 0.046 | 0.048 | 0.050 |
| 4.25 | 0.046 | 0.050 | 0.049 | 0.050 | 0.053 | 0.054 |
| 4.75 | 0.050 | 0.053 | 0.054 | 0.054 | 0.057 | 0.056 |
| 5.25 | 0.055 | 0.056 | 0.059 | 0.057 | 0.059 | 0.059 |
| 5.75 | 0.062 | 0.060 | 0.064 | 0.064 | 0.065 | 0.061 |
| 6.25 | 0.066 | 0.067 | 0.069 | 0.070 | 0.068 | 0.062 |
| 6.75 | 0.077 | 0.077 | 0.072 | 0.070 | 0.064 | 0.060 |
| 7.25 | 0.081 | 0.073 | 0.065 | 0.062 | 0.057 | 0.054 |
| 7.75 | 0.067 | 0.059 | 0.053 | 0.053 | 0.050 | 0.049 |
| 8.25 | 0.047 | 0.048 | 0.047 | 0.049 | 0.048 | 0.049 |
| 8.75 | 0.038 | 0.041 | 0.046 | 0.049 | 0.048 | 0.051 |
| 9.25 | 0.042 | 0.046 | 0.049 | 0.050 | 0.052 | 0.053 |
| 9.75 | 0.047 | 0.053 | 0.054 | 0.052 | 0.056 | 0.058 |
| 10.25 | 0.054 | 0.056 | 0.057 | 0.057 | 0.059 | 0.061 |
| 10.75 | 0.058 | 0.058 | 0.059 | 0.059 | 0.060 | 0.062 |
| 11.25 | 0.063 | 0.064 | 0.064 | 0.062 | 0.062 | 0.064 |
| 11.75 | 0.072 | 0.067 | 0.068 | 0.064 | 0.061 | 0.064 |
| 12.25 | 0.065 | 0.066 | 0.064 | 0.062 | 0.059 | 0.059 |
| 12.75 | 0.054 | 0.060 | 0.057 | 0.058 | 0.055 | 0.051 |
| 13.25 | 0.058 | 0.057 | 0.053 | 0.052 | 0.050 | 0.045 |
| 13.75 | 0.059 | 0.051 | 0.049 | 0.047 | 0.046 | 0.041 |
| 14.25 | 0.054 | 0.045 | 0.043 | 0.041 | 0.040 | 0.036 |
| 14.75 | 0.038 | 0.036 | 0.035 | 0.033 | 0.033 | 0.030 |
| 15.25 | 0.025 | 0.029 | 0.028 | 0.025 | 0.025 | 0.024 |
| 15.75 | 0.022 | 0.021 | 0.020 | 0.019 | 0.019 | 0.019 |
| 16.25 | 0.017 | 0.013 | 0.013 | 0.014 | 0.015 | 0.015 |
| 16.75 | 0.008 | 0.008 | 0.009 | 0.011 | 0.012 | 0.013 |
| 17.25 | 0.002 | 0.007 | 0.010 | 0.012 | 0.012 | 0.013 |
| 17.75 | 0.007 | 0.009 | 0.011 | 0.012 | 0.013 | 0.013 |
| 18.25 | 0.010 | 0.011 | 0.012 | 0.013 | 0.013 | 0.013 |
| 18.75 | 0.010 | 0.011 | 0.012 | 0.013 | 0.014 | 0.014 |
| 19.25 | 0.009 | 0.011 | 0.013 | 0.015 | 0.016 | 0.016 |
| 19.75 | 0.012 | 0.015 | 0.017 | 0.017 | 0.019 | 0.018 |
| 20.25 | 0.018 | 0.019 | 0.020 | 0.020 | 0.021 | 0.020 |
| 20.75 | 0.020 | 0.023 | 0.023 | 0.023 | 0.023 | 0.021 |
| 21.25 | 0.028 | 0.026 | 0.025 | 0.024 | 0.023 | 0.021 |
| 21.75 | 0.030 | 0.024 | 0.024 | 0.022 | 0.021 | 0.020 |
| 22.25 | 0.022 | 0.023 | 0.022 | 0.021 | 0.020 | 0.020 |
| 22.75 | 0.024 | 0.025 | 0.023 | 0.021 | 0.022 | 0.021 |
| 23.25 | 0.028 | 0.027 | 0.023 | 0.023 | 0.022 | 0.021 |
| 23.75 | 0.026 | 0.025 | 0.023 | 0.024 | 0.022 | 0.021 |
| 24.25 | 0.026 | 0.025 | 0.023 | 0.021 | 0.020 | 0.021 |
| 24.75 | 0.024 | 0.019 | 0.017 | 0.017 | 0.018 | 0.022 |
| 25.25 | 0.013 | 0.013 | 0.017 | 0.019 | 0.019 | 0.025 |
| 25.75 | 0.018 | 0.018 | 0.023 | 0.025 | 0.025 | 0.029 |
| 26.25 | 0.027 | 0.029 | 0.033 | 0.036 | 0.033 | 0.032 |
| 26.75 | 0.048 | 0.040 | 0.041 | 0.042 | 0.037 | 0.034 |
| 27.25 | 0.047 | 0.040 | 0.038 | 0.037 | 0.034 | 0.032 |
| 27.75 | 0.040 | 0.033 | 0.030 | 0.027 | 0.027 | 0.027 |
| 28.25 | 0.022 | 0.022 | 0.020 | 0.019 | 0.019 | 0.018 |
| 28.75 | 0.017 | 0.014 | 0.011 | 0.010 | 0.009 | 0.009 |
| 29.25 | 0.005 | 0.004 | 0.004 | 0.004 | 0.004 | 0.005 |
| 29.75 | 0.000 | 0.001 | 0.002 | 0.002 | 0.002 | 0.003 |
| 30.25 | 0.000 | 0.001 | 0.001 | 0.001 | 0.002 | 0.002 |
| 30.75 | 0.000 | 0.001 | 0.001 | 0.001 | 0.001 | 0.001 |
| 31.25 | 0.000 | 0.000 | 0.001 | 0.001 | 0.001 | 0.001 |
| 31.75 | 0.000 | 0.000 | 0.001 | 0.001 | 0.001 | 0.001 |
| 32.25 | 0.000 | 0.000 | 0.000 | 0.001 | 0.001 | 0.001 |
| 32.75 | 0.000 | 0.000 | 0.000 | 0.001 | 0.001 | 0.001 |
| 33.25 | 0.000 | 0.000 | 0.000 | 0.000 | 0.001 | 0.001 |

The spectrum of K in 1/THz, smoothed by a Gaussian of σ = 0.30 THz, up to 33.2 THz and without the empty rows:

| THz | Harmonic | 300 K | 475 K | 650 K | 825 K | 1000 K |
| --- | --- | --- | --- | --- | --- | --- |
| 0.25 | 0.003 | 0.001 | 0.003 | 0.002 | 0.003 | 0.005 |
| 0.75 | 0.008 | 0.009 | 0.015 | 0.014 | 0.016 | 0.020 |
| 1.25 | 0.018 | 0.021 | 0.027 | 0.030 | 0.037 | 0.043 |
| 1.75 | 0.029 | 0.040 | 0.041 | 0.052 | 0.067 | 0.083 |
| 2.25 | 0.060 | 0.091 | 0.104 | 0.126 | 0.157 | 0.176 |
| 2.75 | 0.236 | 0.257 | 0.267 | 0.296 | 0.324 | 0.297 |
| 3.25 | 0.444 | 0.406 | 0.388 | 0.376 | 0.365 | 0.337 |
| 3.75 | 0.374 | 0.348 | 0.330 | 0.292 | 0.275 | 0.290 |
| 4.25 | 0.210 | 0.225 | 0.239 | 0.236 | 0.207 | 0.249 |
| 4.75 | 0.198 | 0.194 | 0.201 | 0.199 | 0.172 | 0.168 |
| 5.25 | 0.171 | 0.148 | 0.136 | 0.127 | 0.116 | 0.103 |
| 5.75 | 0.089 | 0.080 | 0.075 | 0.070 | 0.069 | 0.063 |
| 6.25 | 0.041 | 0.042 | 0.043 | 0.045 | 0.046 | 0.042 |
| 6.75 | 0.025 | 0.033 | 0.035 | 0.036 | 0.036 | 0.030 |
| 7.25 | 0.027 | 0.033 | 0.031 | 0.031 | 0.030 | 0.023 |
| 7.75 | 0.033 | 0.030 | 0.023 | 0.021 | 0.022 | 0.016 |
| 8.25 | 0.019 | 0.016 | 0.012 | 0.012 | 0.014 | 0.012 |
| 8.75 | 0.004 | 0.007 | 0.007 | 0.007 | 0.009 | 0.009 |
| 9.25 | 0.002 | 0.004 | 0.005 | 0.005 | 0.006 | 0.006 |
| 9.75 | 0.002 | 0.003 | 0.004 | 0.004 | 0.005 | 0.005 |
| 10.25 | 0.001 | 0.002 | 0.003 | 0.003 | 0.004 | 0.004 |
| 10.75 | 0.001 | 0.002 | 0.002 | 0.002 | 0.003 | 0.003 |
| 11.25 | 0.000 | 0.001 | 0.002 | 0.002 | 0.002 | 0.002 |
| 11.75 | 0.000 | 0.001 | 0.001 | 0.002 | 0.002 | 0.002 |
| 12.25 | 0.000 | 0.001 | 0.001 | 0.001 | 0.002 | 0.002 |
| 12.75 | 0.000 | 0.001 | 0.001 | 0.001 | 0.001 | 0.001 |
| 13.25 | 0.001 | 0.001 | 0.001 | 0.001 | 0.001 | 0.001 |
| 13.75 | 0.001 | 0.001 | 0.001 | 0.001 | 0.001 | 0.001 |
| 14.25 | 0.000 | 0.001 | 0.001 | 0.001 | 0.001 | 0.001 |
| 14.75 | 0.000 | 0.000 | 0.000 | 0.001 | 0.001 | 0.001 |
| 15.25 | 0.000 | 0.000 | 0.000 | 0.000 | 0.001 | 0.001 |

The spectrum of V in 1/THz, smoothed by a Gaussian of σ = 0.30 THz, up to 33.2 THz and without the empty rows:

| THz | Harmonic | 300 K | 475 K | 650 K | 825 K | 1000 K |
| --- | --- | --- | --- | --- | --- | --- |
| 0.25 | 0.003 | 0.002 | 0.004 | 0.003 | 0.004 | 0.007 |
| 0.75 | 0.010 | 0.010 | 0.018 | 0.015 | 0.019 | 0.026 |
| 1.25 | 0.020 | 0.022 | 0.029 | 0.029 | 0.035 | 0.041 |
| 1.75 | 0.029 | 0.035 | 0.036 | 0.038 | 0.046 | 0.050 |
| 2.25 | 0.035 | 0.039 | 0.041 | 0.044 | 0.054 | 0.058 |
| 2.75 | 0.041 | 0.051 | 0.056 | 0.059 | 0.065 | 0.069 |
| 3.25 | 0.063 | 0.075 | 0.074 | 0.073 | 0.073 | 0.074 |
| 3.75 | 0.082 | 0.085 | 0.079 | 0.077 | 0.075 | 0.074 |
| 4.25 | 0.089 | 0.083 | 0.078 | 0.080 | 0.078 | 0.075 |
| 4.75 | 0.086 | 0.080 | 0.079 | 0.082 | 0.081 | 0.075 |
| 5.25 | 0.084 | 0.085 | 0.085 | 0.084 | 0.083 | 0.077 |
| 5.75 | 0.087 | 0.084 | 0.087 | 0.083 | 0.083 | 0.076 |
| 6.25 | 0.078 | 0.079 | 0.080 | 0.079 | 0.077 | 0.067 |
| 6.75 | 0.079 | 0.073 | 0.069 | 0.067 | 0.062 | 0.056 |
| 7.25 | 0.067 | 0.059 | 0.054 | 0.052 | 0.048 | 0.046 |
| 7.75 | 0.048 | 0.044 | 0.042 | 0.043 | 0.041 | 0.042 |
| 8.25 | 0.034 | 0.037 | 0.042 | 0.042 | 0.042 | 0.045 |
| 8.75 | 0.038 | 0.041 | 0.045 | 0.048 | 0.048 | 0.050 |
| 9.25 | 0.052 | 0.056 | 0.055 | 0.055 | 0.056 | 0.054 |
| 9.75 | 0.063 | 0.062 | 0.060 | 0.053 | 0.057 | 0.053 |
| 10.25 | 0.053 | 0.051 | 0.050 | 0.047 | 0.051 | 0.049 |
| 10.75 | 0.039 | 0.042 | 0.043 | 0.045 | 0.047 | 0.046 |
| 11.25 | 0.041 | 0.047 | 0.048 | 0.050 | 0.047 | 0.049 |
| 11.75 | 0.057 | 0.058 | 0.059 | 0.057 | 0.053 | 0.053 |
| 12.25 | 0.066 | 0.069 | 0.066 | 0.063 | 0.057 | 0.052 |
| 12.75 | 0.064 | 0.065 | 0.061 | 0.060 | 0.055 | 0.048 |
| 13.25 | 0.062 | 0.057 | 0.054 | 0.055 | 0.050 | 0.043 |
| 13.75 | 0.054 | 0.051 | 0.050 | 0.048 | 0.044 | 0.039 |
| 14.25 | 0.052 | 0.048 | 0.041 | 0.037 | 0.036 | 0.033 |
| 14.75 | 0.044 | 0.035 | 0.029 | 0.026 | 0.026 | 0.025 |
| 15.25 | 0.017 | 0.018 | 0.018 | 0.017 | 0.018 | 0.019 |
| 15.75 | 0.009 | 0.010 | 0.011 | 0.012 | 0.013 | 0.015 |
| 16.25 | 0.005 | 0.007 | 0.007 | 0.009 | 0.010 | 0.012 |
| 16.75 | 0.003 | 0.005 | 0.005 | 0.007 | 0.008 | 0.010 |
| 17.25 | 0.001 | 0.004 | 0.005 | 0.007 | 0.007 | 0.009 |
| 17.75 | 0.004 | 0.005 | 0.006 | 0.007 | 0.008 | 0.009 |
| 18.25 | 0.005 | 0.005 | 0.006 | 0.007 | 0.008 | 0.009 |
| 18.75 | 0.005 | 0.006 | 0.006 | 0.007 | 0.008 | 0.010 |
| 19.25 | 0.004 | 0.006 | 0.007 | 0.008 | 0.009 | 0.010 |
| 19.75 | 0.005 | 0.007 | 0.008 | 0.009 | 0.010 | 0.011 |
| 20.25 | 0.007 | 0.009 | 0.009 | 0.010 | 0.011 | 0.013 |
| 20.75 | 0.009 | 0.010 | 0.010 | 0.011 | 0.012 | 0.013 |
| 21.25 | 0.012 | 0.011 | 0.011 | 0.011 | 0.012 | 0.013 |
| 21.75 | 0.012 | 0.010 | 0.010 | 0.010 | 0.011 | 0.012 |
| 22.25 | 0.008 | 0.009 | 0.010 | 0.010 | 0.011 | 0.013 |
| 22.75 | 0.009 | 0.011 | 0.011 | 0.011 | 0.012 | 0.014 |
| 23.25 | 0.012 | 0.013 | 0.012 | 0.013 | 0.014 | 0.015 |
| 23.75 | 0.013 | 0.014 | 0.014 | 0.016 | 0.015 | 0.015 |
| 24.25 | 0.018 | 0.017 | 0.016 | 0.015 | 0.015 | 0.016 |
| 24.75 | 0.017 | 0.013 | 0.013 | 0.014 | 0.014 | 0.019 |
| 25.25 | 0.011 | 0.011 | 0.016 | 0.018 | 0.017 | 0.022 |
| 25.75 | 0.019 | 0.018 | 0.022 | 0.023 | 0.022 | 0.024 |
| 26.25 | 0.025 | 0.024 | 0.028 | 0.030 | 0.027 | 0.026 |
| 26.75 | 0.038 | 0.032 | 0.032 | 0.033 | 0.029 | 0.027 |
| 27.25 | 0.037 | 0.031 | 0.030 | 0.030 | 0.028 | 0.026 |
| 27.75 | 0.033 | 0.028 | 0.025 | 0.023 | 0.023 | 0.023 |
| 28.25 | 0.020 | 0.019 | 0.017 | 0.017 | 0.016 | 0.016 |
| 28.75 | 0.016 | 0.012 | 0.010 | 0.009 | 0.008 | 0.008 |
| 29.25 | 0.005 | 0.004 | 0.003 | 0.004 | 0.003 | 0.004 |
| 29.75 | 0.000 | 0.001 | 0.001 | 0.002 | 0.002 | 0.002 |
| 30.25 | 0.000 | 0.001 | 0.001 | 0.001 | 0.001 | 0.001 |
| 30.75 | 0.000 | 0.000 | 0.000 | 0.001 | 0.001 | 0.001 |
| 31.25 | 0.000 | 0.000 | 0.000 | 0.000 | 0.001 | 0.001 |
| 31.75 | 0.000 | 0.000 | 0.000 | 0.000 | 0.000 | 0.001 |
| 32.25 | 0.000 | 0.000 | 0.000 | 0.000 | 0.000 | 0.001 |

The spectrum of Ag in 1/THz, smoothed by a Gaussian of σ = 0.30 THz, up to 33.2 THz and without the empty rows:

| THz | Harmonic | 300 K | 475 K | 650 K | 825 K | 1000 K |
| --- | --- | --- | --- | --- | --- | --- |
| 0.25 | 0.012 | 0.014 | 0.025 | 0.033 | 0.051 | 0.094 |
| 0.75 | 0.091 | 0.115 | 0.159 | 0.182 | 0.225 | 0.263 |
| 1.25 | 0.269 | 0.331 | 0.367 | 0.385 | 0.413 | 0.404 |
| 1.75 | 0.441 | 0.494 | 0.469 | 0.445 | 0.422 | 0.399 |
| 2.25 | 0.477 | 0.413 | 0.369 | 0.340 | 0.308 | 0.281 |
| 2.75 | 0.280 | 0.233 | 0.228 | 0.210 | 0.190 | 0.172 |
| 3.25 | 0.165 | 0.142 | 0.129 | 0.124 | 0.114 | 0.102 |
| 3.75 | 0.087 | 0.077 | 0.070 | 0.074 | 0.068 | 0.065 |
| 4.25 | 0.044 | 0.041 | 0.041 | 0.047 | 0.044 | 0.046 |
| 4.75 | 0.026 | 0.028 | 0.028 | 0.033 | 0.034 | 0.035 |
| 5.25 | 0.020 | 0.023 | 0.023 | 0.025 | 0.026 | 0.025 |
| 5.75 | 0.019 | 0.019 | 0.019 | 0.020 | 0.019 | 0.018 |
| 6.25 | 0.015 | 0.015 | 0.015 | 0.016 | 0.015 | 0.015 |
| 6.75 | 0.012 | 0.012 | 0.012 | 0.012 | 0.012 | 0.012 |
| 7.25 | 0.008 | 0.008 | 0.008 | 0.009 | 0.009 | 0.010 |
| 7.75 | 0.005 | 0.006 | 0.006 | 0.007 | 0.007 | 0.007 |
| 8.25 | 0.003 | 0.005 | 0.005 | 0.006 | 0.006 | 0.006 |
| 8.75 | 0.003 | 0.004 | 0.004 | 0.005 | 0.005 | 0.005 |
| 9.25 | 0.003 | 0.004 | 0.004 | 0.004 | 0.004 | 0.004 |
| 9.75 | 0.003 | 0.003 | 0.003 | 0.003 | 0.004 | 0.003 |
| 10.25 | 0.003 | 0.003 | 0.002 | 0.003 | 0.003 | 0.003 |
| 10.75 | 0.002 | 0.002 | 0.002 | 0.002 | 0.002 | 0.002 |
| 11.25 | 0.001 | 0.002 | 0.002 | 0.002 | 0.002 | 0.002 |
| 11.75 | 0.001 | 0.001 | 0.001 | 0.002 | 0.002 | 0.002 |
| 12.25 | 0.001 | 0.001 | 0.001 | 0.001 | 0.002 | 0.002 |
| 12.75 | 0.001 | 0.001 | 0.001 | 0.001 | 0.001 | 0.001 |
| 13.25 | 0.001 | 0.001 | 0.001 | 0.001 | 0.001 | 0.001 |
| 13.75 | 0.001 | 0.001 | 0.001 | 0.001 | 0.001 | 0.001 |
| 14.25 | 0.000 | 0.000 | 0.001 | 0.001 | 0.001 | 0.001 |
| 14.75 | 0.000 | 0.000 | 0.000 | 0.001 | 0.001 | 0.001 |

The spectrum of Au in 1/THz, smoothed by a Gaussian of σ = 0.30 THz, up to 33.2 THz and without the empty rows:

| THz | Harmonic | 300 K | 475 K | 650 K | 825 K | 1000 K |
| --- | --- | --- | --- | --- | --- | --- |
| 0.25 | 0.015 | 0.015 | 0.022 | 0.023 | 0.028 | 0.052 |
| 0.75 | 0.111 | 0.140 | 0.171 | 0.164 | 0.178 | 0.230 |
| 1.25 | 0.355 | 0.359 | 0.379 | 0.380 | 0.425 | 0.443 |
| 1.75 | 0.469 | 0.482 | 0.454 | 0.497 | 0.480 | 0.444 |
| 2.25 | 0.390 | 0.369 | 0.358 | 0.359 | 0.317 | 0.285 |
| 2.75 | 0.224 | 0.212 | 0.218 | 0.194 | 0.185 | 0.162 |
| 3.25 | 0.142 | 0.133 | 0.124 | 0.107 | 0.106 | 0.096 |
| 3.75 | 0.072 | 0.070 | 0.065 | 0.057 | 0.058 | 0.058 |
| 4.25 | 0.033 | 0.034 | 0.033 | 0.034 | 0.037 | 0.038 |
| 4.75 | 0.022 | 0.023 | 0.023 | 0.024 | 0.027 | 0.026 |
| 5.25 | 0.016 | 0.017 | 0.017 | 0.018 | 0.019 | 0.020 |
| 5.75 | 0.012 | 0.013 | 0.013 | 0.014 | 0.015 | 0.014 |
| 6.25 | 0.010 | 0.010 | 0.010 | 0.011 | 0.010 | 0.010 |
| 6.75 | 0.008 | 0.008 | 0.007 | 0.007 | 0.007 | 0.008 |
| 7.25 | 0.006 | 0.006 | 0.005 | 0.005 | 0.006 | 0.008 |
| 7.75 | 0.004 | 0.005 | 0.004 | 0.005 | 0.006 | 0.007 |
| 8.25 | 0.004 | 0.005 | 0.005 | 0.006 | 0.006 | 0.007 |
| 8.75 | 0.005 | 0.005 | 0.005 | 0.007 | 0.006 | 0.007 |
| 9.25 | 0.005 | 0.006 | 0.006 | 0.007 | 0.007 | 0.006 |
| 9.75 | 0.007 | 0.007 | 0.007 | 0.007 | 0.007 | 0.006 |
| 10.25 | 0.006 | 0.006 | 0.006 | 0.005 | 0.005 | 0.005 |
| 10.75 | 0.003 | 0.004 | 0.004 | 0.004 | 0.004 | 0.004 |
| 11.25 | 0.003 | 0.004 | 0.004 | 0.004 | 0.004 | 0.004 |
| 11.75 | 0.005 | 0.005 | 0.005 | 0.004 | 0.004 | 0.004 |
| 12.25 | 0.006 | 0.006 | 0.005 | 0.005 | 0.004 | 0.005 |
| 12.75 | 0.005 | 0.006 | 0.006 | 0.006 | 0.005 | 0.006 |
| 13.25 | 0.007 | 0.008 | 0.006 | 0.006 | 0.006 | 0.006 |
| 13.75 | 0.009 | 0.009 | 0.007 | 0.006 | 0.007 | 0.006 |
| 14.25 | 0.011 | 0.008 | 0.007 | 0.006 | 0.006 | 0.006 |
| 14.75 | 0.008 | 0.006 | 0.005 | 0.005 | 0.005 | 0.004 |
| 15.25 | 0.003 | 0.005 | 0.004 | 0.004 | 0.004 | 0.003 |
| 15.75 | 0.004 | 0.004 | 0.003 | 0.003 | 0.002 | 0.002 |
| 16.25 | 0.004 | 0.002 | 0.002 | 0.002 | 0.002 | 0.002 |
| 16.75 | 0.001 | 0.001 | 0.001 | 0.001 | 0.001 | 0.001 |
| 17.25 | 0.000 | 0.001 | 0.001 | 0.001 | 0.001 | 0.001 |
| 17.75 | 0.000 | 0.001 | 0.001 | 0.001 | 0.001 | 0.001 |
| 18.25 | 0.000 | 0.001 | 0.001 | 0.001 | 0.001 | 0.001 |
| 18.75 | 0.001 | 0.001 | 0.001 | 0.001 | 0.001 | 0.001 |
| 19.25 | 0.001 | 0.001 | 0.000 | 0.001 | 0.000 | 0.000 |
| 19.75 | 0.001 | 0.001 | 0.000 | 0.000 | 0.000 | 0.000 |
| 20.25 | 0.001 | 0.000 | 0.000 | 0.000 | 0.000 | 0.000 |
| 22.75 | 0.001 | 0.000 | 0.000 | 0.000 | 0.000 | 0.000 |
| 23.25 | 0.001 | 0.001 | 0.000 | 0.000 | 0.000 | 0.000 |
| 23.75 | 0.001 | 0.001 | 0.000 | 0.000 | 0.000 | 0.000 |

The spectrum of Tl in 1/THz, smoothed by a Gaussian of σ = 0.30 THz, up to 33.2 THz and without the empty rows:

| THz | Harmonic | 300 K | 475 K | 650 K | 825 K | 1000 K |
| --- | --- | --- | --- | --- | --- | --- |
| 0.25 | 0.080 | 0.082 | 0.091 | 0.091 | 0.107 | 0.115 |
| 0.75 | 0.586 | 0.544 | 0.574 | 0.582 | 0.564 | 0.544 |
| 1.25 | 0.869 | 0.847 | 0.842 | 0.833 | 0.789 | 0.762 |
| 1.75 | 0.356 | 0.387 | 0.354 | 0.337 | 0.349 | 0.350 |
| 2.25 | 0.051 | 0.071 | 0.068 | 0.071 | 0.085 | 0.099 |
| 2.75 | 0.014 | 0.021 | 0.023 | 0.027 | 0.033 | 0.041 |
| 3.25 | 0.010 | 0.014 | 0.014 | 0.016 | 0.020 | 0.023 |
| 3.75 | 0.007 | 0.009 | 0.008 | 0.010 | 0.012 | 0.014 |
| 4.25 | 0.004 | 0.005 | 0.005 | 0.007 | 0.008 | 0.010 |
| 4.75 | 0.003 | 0.004 | 0.004 | 0.005 | 0.006 | 0.007 |
| 5.25 | 0.002 | 0.003 | 0.003 | 0.004 | 0.005 | 0.005 |
| 5.75 | 0.002 | 0.003 | 0.003 | 0.003 | 0.004 | 0.004 |
| 6.25 | 0.002 | 0.002 | 0.002 | 0.003 | 0.003 | 0.003 |
| 6.75 | 0.001 | 0.002 | 0.002 | 0.002 | 0.002 | 0.002 |
| 7.25 | 0.001 | 0.001 | 0.001 | 0.001 | 0.002 | 0.002 |
| 7.75 | 0.000 | 0.001 | 0.001 | 0.001 | 0.001 | 0.001 |
| 8.25 | 0.000 | 0.000 | 0.001 | 0.001 | 0.001 | 0.001 |
| 8.75 | 0.000 | 0.000 | 0.000 | 0.001 | 0.001 | 0.001 |
| 9.25 | 0.000 | 0.000 | 0.000 | 0.000 | 0.001 | 0.001 |

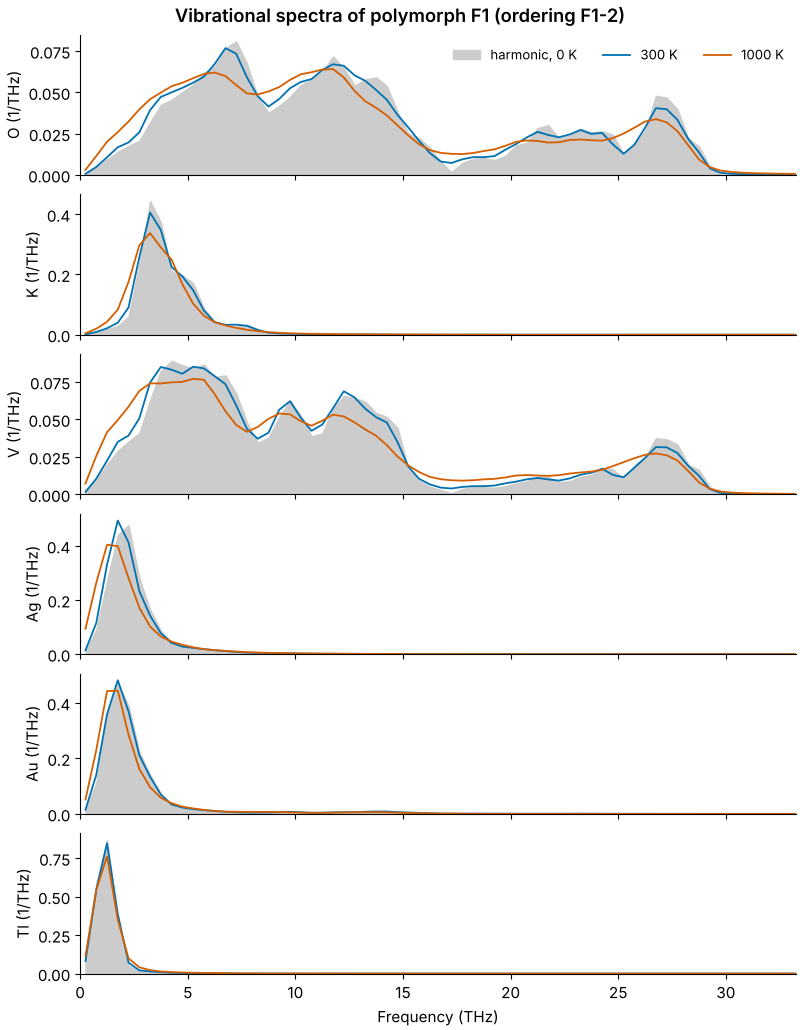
Each element's vibrational spectrum in polymorph F1 (ordering F1-2), from its velocities at 300 and 1000 K, over the harmonic spectrum of the same box at 0 K (grey). Each curve has an area of 1.

Each element's mean frequency is the first moment of its spectrum before smoothing, from 0.2 THz to a quarter above the highest harmonic mode. Broad tails count in it, so it can rise while the peaks fall. The table has it in THz, with the error from the scatter between parts of the run, and its change from the harmonic one.

| Element | Harmonic | 300 K | 475 K | 650 K | 825 K | 1000 K |
| --- | --- | --- | --- | --- | --- | --- |
| O | 13.15 | 12.85 ± 0.07 (−2.3%) | 12.76 ± 0.03 (−2.9%) | 12.78 ± 0.04 (−2.8%) | 12.56 ± 0.06 (−4.5%) | 12.50 ± 0.06 (−4.9%) |
| K | 4.07 | 4.07 ± 0.04 (−0.1%) | 4.02 ± 0.05 (−1.2%) | 3.99 ± 0.03 (−2.1%) | 3.93 ± 0.04 (−3.5%) | 3.85 ± 0.01 (−5.3%) |
| V | 10.97 | 10.74 ± 0.04 (−2.1%) | 10.69 ± 0.07 (−2.6%) | 10.76 ± 0.05 (−1.9%) | 10.59 ± 0.06 (−3.4%) | 10.71 ± 0.08 (−2.4%) |
| Ag | 2.47 | 2.41 ± 0.01 (−2.5%) | 2.34 ± 0.02 (−5.1%) | 2.36 ± 0.01 (−4.4%) | 2.29 ± 0.01 (−7.1%) | 2.22 ± 0.03 (−10.2%) |
| Au | 2.76 | 2.74 ± 0.04 (−0.9%) | 2.63 ± 0.01 (−4.7%) | 2.63 ± 0.02 (−4.9%) | 2.59 ± 0.02 (−6.2%) | 2.51 ± 0.04 (−9.1%) |
| Tl | 1.25 | 1.30 ± 0.01 (+4.7%) | 1.28 ± 0.01 (+3.1%) | 1.30 ± 0.01 (+4.4%) | 1.33 ± 0.01 (+6.9%) | 1.37 ± 0.01 (+9.6%) |

### Over the orderings

Averaged over these orderings, with their spread and their mean error in quadrature, the volume at 300 K is 13.803 ± 0.014 Å³ per atom, the volume's expansion is 64 ± 5 × 10⁻⁶/K and the heat capacity is 3.25 ± 0.05 k per atom.

## The melt of KTlV6Ag2Au2O18

Classical molecular dynamics of the melt in a learned interatomic potential, with diffusion from mean squared displacements and viscosity from the Green–Kubo relation. A melt has no memory of a polymorph, so this holds for the composition. The box holds 480 atoms for 82 ps, so the melt cannot part into two liquids or lose a gas as a real one might, and diffusion in so small a box is somewhat too slow. The nuclei are classical, and the potential has no explicit electrons.

A box of 480 atoms was melted at 1720 K and drawn out into a cube. Copies were run at 1.05, 1.2 and 1.35 times 1010 K, a working value that was set from the runs on polymorph F1 and is not a melting point. Each settled for 12 ps and was measured for 20 ps at zero pressure, and then ran for 50 ps at its mean volume with a weak thermostat. The time step was 2 fs.

A run is left out if it swelled to over 2.5 times the volume of the crystal at rest, as when something boils off, or if its volume drifted steadily by over 6% from the first three tenths of the measured stretch to the last three. So is any run hotter than one that swelled.

| T (K) | Volume over the crystal's | Drift (%) | Kept |
| --- | --- | --- | --- |
| 1060 | 1.38 ± 0.01 | 0.6 | yes |
| 1210 | 1.38 ± 0.01 | 1.4 | yes |
| 1360 | 1.43 ± 0.01 | 1.9 | yes |

### Density and heat capacity

The enthalpy is measured from the crystal at rest, whose volume is 13.59 Å³ per atom. Errors are from five blocks, and are doubled, since a melt's blocks are correlated. The density is 1.66054 × 48.226/V, where 48.226 is the mean atomic mass.

| T set (K) | T found (K) | Enthalpy (meV/atom) | V (Å³/atom) | Density (g/cm³) |
| --- | --- | --- | --- | --- |
| 1060 | 1057 | 365.1 ± 2.6 | 18.69 ± 0.11 | 4.285 ± 0.026 |
| 1210 | 1211 | 410.4 ± 5.9 | 18.78 ± 0.13 | 4.263 ± 0.030 |
| 1360 | 1353 | 455.4 ± 4.9 | 19.46 ± 0.17 | 4.115 ± 0.035 |

A melt that is still settling, or boiling, shows a drift. These are successive tenths of each measured stretch, as the enthalpy and V.

| Tenth | 1060 K | 1210 K | 1360 K |
| --- | --- | --- | --- |
| 1 | 353.8, 18.25 | 409.9, 18.64 | 450.7, 19.21 |
| 2 | 368.0, 18.70 | 391.6, 18.78 | 454.3, 19.10 |
| 3 | 369.3, 18.87 | 403.3, 18.68 | 452.9, 19.48 |
| 4 | 366.5, 18.60 | 417.0, 18.75 | 458.5, 19.50 |
| 5 | 366.6, 18.76 | 423.8, 18.77 | 448.7, 19.53 |
| 6 | 360.1, 18.80 | 412.9, 18.71 | 449.0, 19.41 |
| 7 | 369.0, 18.77 | 419.3, 18.62 | 453.7, 19.50 |
| 8 | 365.9, 18.60 | 409.1, 18.80 | 459.5, 19.54 |
| 9 | 361.6, 18.78 | 408.2, 18.96 | 466.7, 19.54 |
| 10 | 369.7, 18.75 | 409.1, 19.14 | 460.3, 19.77 |

A straight line's slope is Σ (T − T̄) y / Σ (T − T̄)², with the temperatures found, and its error is from the points' errors or their scatter, whichever is larger. With y = ln V the expansion is 5.93/43832 = 135 ± 62 × 10⁻⁶/K, and with y the enthalpy the heat capacity is 13378/43832 = 0.3052 meV/K per atom, or 3.54 ± 0.22 k.

### Structure

g(r) is the density of one element's atoms at a distance r from another's, over their mean density. It was gathered in steps of 0.05 Å, and is printed in steps of 0.1 Å from the first that isn't empty.

At 1060 K:

| r (Å) | O–O | O–K | O–V | O–Ag | O–Au | O–Tl | K–K | K–V | K–Ag | K–Au | K–Tl | V–V | V–Ag | V–Au | V–Tl | Ag–Ag | Ag–Au | Ag–Tl | Au–Au | Au–Tl | Tl–Tl |
| --- | --- | --- | --- | --- | --- | --- | --- | --- | --- | --- | --- | --- | --- | --- | --- | --- | --- | --- | --- | --- | --- |
| 1.45 | 0 | 0 | 0.03 | 0 | 0 | 0 | 0 | 0 | 0 | 0 | 0 | 0 | 0 | 0 | 0 | 0 | 0 | 0 | 0 | 0 | 0 |
| 1.55 | 0 | 0 | 3.12 | 0 | 0 | 0 | 0 | 0 | 0 | 0 | 0 | 0 | 0 | 0 | 0 | 0 | 0 | 0 | 0 | 0 | 0 |
| 1.65 | 0 | 0 | 10.71 | 0 | 0 | 0 | 0 | 0 | 0 | 0 | 0 | 0 | 0 | 0 | 0 | 0 | 0 | 0 | 0 | 0 | 0 |
| 1.75 | 0 | 0 | 10.20 | 0 | 0.02 | 0 | 0 | 0 | 0 | 0 | 0 | 0 | 0 | 0 | 0 | 0 | 0 | 0 | 0 | 0 | 0 |
| 1.85 | 0 | 0 | 6.25 | 0.01 | 0.94 | 0 | 0 | 0 | 0 | 0 | 0 | 0 | 0 | 0 | 0 | 0 | 0 | 0 | 0 | 0 | 0 |
| 1.95 | 0 | 0 | 2.12 | 0.25 | 4.17 | 0 | 0 | 0 | 0 | 0 | 0 | 0 | 0 | 0 | 0 | 0 | 0 | 0 | 0 | 0 | 0 |
| 2.05 | 0 | 0 | 0.47 | 1.00 | 4.23 | 0 | 0 | 0 | 0 | 0 | 0 | 0 | 0 | 0 | 0 | 0 | 0 | 0 | 0 | 0 | 0 |
| 2.15 | 0 | 0.01 | 0.13 | 2.03 | 1.74 | 0.06 | 0 | 0 | 0 | 0 | 0 | 0 | 0 | 0 | 0 | 0 | 0 | 0 | 0 | 0 | 0 |
| 2.25 | 0.02 | 0.12 | 0.06 | 2.57 | 0.44 | 0.30 | 0 | 0 | 0 | 0 | 0 | 0 | 0 | 0 | 0 | 0 | 0 | 0 | 0 | 0 | 0 |
| 2.35 | 0.12 | 0.53 | 0.04 | 2.43 | 0.18 | 0.76 | 0 | 0 | 0 | 0 | 0 | 0 | 0 | 0 | 0 | 0 | 0.01 | 0 | 0.14 | 0 | 0 |
| 2.45 | 0.45 | 1.14 | 0.03 | 1.98 | 0.13 | 1.17 | 0 | 0 | 0 | 0 | 0 | 0 | 0.01 | 0.02 | 0 | 0.07 | 0.22 | 0 | 0.35 | 0.02 | 0 |
| 2.55 | 1.24 | 1.73 | 0.04 | 1.56 | 0.17 | 1.49 | 0 | 0 | 0 | 0 | 0 | 0 | 0.03 | 0.06 | 0 | 0.20 | 1.02 | 0.07 | 1.18 | 0.03 | 0 |
| 2.65 | 2.33 | 2.05 | 0.04 | 1.32 | 0.26 | 1.62 | 0 | 0.01 | 0 | 0.02 | 0 | 0.02 | 0.15 | 0.20 | 0 | 0.44 | 2.16 | 0.22 | 2.26 | 0.22 | 0 |
| 2.75 | 3.07 | 2.16 | 0.07 | 1.13 | 0.34 | 1.71 | 0 | 0 | 0 | 0 | 0 | 0.09 | 0.26 | 0.44 | 0 | 0.54 | 3.03 | 0.27 | 2.47 | 0.56 | 0.06 |
| 2.85 | 2.95 | 1.93 | 0.09 | 1.02 | 0.45 | 1.65 | 0 | 0.01 | 0.01 | 0.04 | 0 | 0.23 | 0.59 | 0.90 | 0.02 | 0.81 | 3.20 | 0.44 | 2.83 | 0.78 | 0 |
| 2.95 | 2.32 | 1.78 | 0.12 | 0.92 | 0.61 | 1.56 | 0 | 0.05 | 0.10 | 0.24 | 0 | 0.53 | 0.94 | 1.23 | 0.06 | 0.91 | 2.98 | 0.55 | 3.28 | 1.20 | 0.05 |
| 3.05 | 1.57 | 1.62 | 0.18 | 0.92 | 0.72 | 1.43 | 0.05 | 0.16 | 0.18 | 0.32 | 0.05 | 1.04 | 1.36 | 1.60 | 0.22 | 1.31 | 2.55 | 0.81 | 2.81 | 1.45 | 0.10 |
| 3.15 | 1.07 | 1.26 | 0.26 | 0.89 | 0.87 | 1.29 | 0 | 0.42 | 0.25 | 0.53 | 0.09 | 1.83 | 1.71 | 1.83 | 0.49 | 1.04 | 2.02 | 0.88 | 2.67 | 1.76 | 0.09 |
| 3.25 | 0.82 | 1.20 | 0.35 | 0.85 | 0.90 | 1.16 | 0.08 | 0.84 | 0.36 | 0.52 | 0.17 | 2.44 | 2.02 | 1.81 | 0.77 | 1.29 | 2.05 | 1.02 | 2.68 | 2.00 | 0.17 |
| 3.35 | 0.70 | 1.12 | 0.48 | 0.85 | 0.97 | 1.16 | 0.08 | 1.40 | 0.40 | 0.73 | 0.30 | 2.73 | 2.36 | 1.85 | 1.19 | 1.19 | 1.84 | 0.94 | 2.21 | 1.80 | 0.16 |
| 3.45 | 0.68 | 0.99 | 0.60 | 0.91 | 1.04 | 1.05 | 0.34 | 1.74 | 0.60 | 0.89 | 0.36 | 2.54 | 2.28 | 1.84 | 1.61 | 1.27 | 1.47 | 0.83 | 1.92 | 1.68 | 0.22 |
| 3.55 | 0.66 | 0.85 | 0.72 | 0.91 | 1.10 | 1.01 | 0.42 | 2.11 | 0.68 | 0.98 | 0.57 | 1.75 | 2.53 | 1.53 | 2.03 | 1.35 | 1.40 | 1.06 | 1.98 | 1.64 | 0.28 |
| 3.65 | 0.67 | 0.84 | 0.83 | 0.89 | 1.11 | 0.99 | 0.17 | 2.25 | 0.80 | 1.08 | 0.57 | 0.80 | 2.34 | 1.22 | 2.26 | 1.07 | 1.34 | 1.33 | 1.79 | 1.52 | 0.73 |
| 3.75 | 0.70 | 0.87 | 0.94 | 0.91 | 1.09 | 0.93 | 0.85 | 2.46 | 0.98 | 1.18 | 0.65 | 0.30 | 2.24 | 0.91 | 2.32 | 1.21 | 1.27 | 1.06 | 1.46 | 1.66 | 0.63 |
| 3.85 | 0.76 | 0.87 | 1.02 | 0.93 | 1.10 | 0.89 | 0.60 | 2.44 | 0.93 | 0.98 | 0.54 | 0.20 | 1.87 | 0.76 | 2.08 | 1.14 | 1.07 | 1.40 | 1.10 | 1.43 | 0.75 |
| 3.95 | 0.79 | 0.83 | 1.09 | 0.93 | 1.10 | 0.95 | 0.71 | 2.46 | 0.77 | 0.96 | 1.10 | 0.21 | 1.60 | 0.80 | 2.12 | 0.96 | 1.07 | 1.24 | 1.16 | 1.52 | 0.71 |
| 4.05 | 0.80 | 0.86 | 1.18 | 0.99 | 1.10 | 0.91 | 0.60 | 2.38 | 0.97 | 0.99 | 1.09 | 0.28 | 1.24 | 0.79 | 2.16 | 1.15 | 1.00 | 1.17 | 1.10 | 1.29 | 0.63 |
| 4.15 | 0.76 | 0.86 | 1.27 | 1.04 | 1.08 | 0.89 | 1.01 | 2.17 | 1.09 | 0.91 | 1.15 | 0.38 | 1.16 | 0.90 | 1.87 | 1.04 | 0.94 | 1.21 | 1.04 | 1.33 | 0.70 |
| 4.25 | 0.76 | 0.89 | 1.36 | 1.06 | 1.14 | 0.92 | 1.06 | 1.82 | 1.11 | 0.99 | 1.31 | 0.47 | 0.96 | 0.86 | 1.76 | 1.09 | 0.87 | 1.24 | 1.18 | 1.28 | 0.77 |
| 4.35 | 0.78 | 0.93 | 1.42 | 1.08 | 1.18 | 0.98 | 1.11 | 1.60 | 1.09 | 0.96 | 1.21 | 0.56 | 0.91 | 0.92 | 1.54 | 1.01 | 0.86 | 1.18 | 1.04 | 1.17 | 1.04 |
| 4.45 | 0.80 | 0.96 | 1.46 | 1.13 | 1.30 | 0.97 | 1.24 | 1.34 | 0.88 | 0.89 | 1.22 | 0.61 | 0.83 | 0.93 | 1.31 | 0.98 | 0.80 | 1.10 | 1.03 | 1.06 | 0.95 |
| 4.55 | 0.84 | 1.09 | 1.40 | 1.24 | 1.26 | 1.01 | 1.08 | 1.19 | 0.87 | 0.81 | 1.21 | 0.70 | 0.77 | 0.92 | 1.12 | 0.90 | 0.80 | 1.02 | 1.07 | 1.12 | 1.06 |
| 4.65 | 0.87 | 1.09 | 1.28 | 1.25 | 1.22 | 1.01 | 1.12 | 1.09 | 0.87 | 0.84 | 1.11 | 0.81 | 0.79 | 1.01 | 1.08 | 0.89 | 0.79 | 1.21 | 0.96 | 0.98 | 0.89 |
| 4.75 | 0.93 | 1.15 | 1.10 | 1.30 | 1.10 | 1.09 | 1.32 | 0.94 | 0.79 | 0.88 | 1.31 | 0.84 | 0.75 | 0.94 | 1.01 | 1.06 | 0.78 | 1.04 | 1.02 | 0.84 | 1.19 |
| 4.85 | 0.98 | 1.17 | 0.99 | 1.26 | 1.04 | 1.17 | 1.10 | 0.93 | 0.91 | 0.84 | 1.15 | 0.91 | 0.74 | 0.92 | 0.83 | 0.92 | 0.85 | 0.95 | 1.00 | 0.94 | 1.14 |
| 4.95 | 1.05 | 1.26 | 0.91 | 1.21 | 0.94 | 1.15 | 1.42 | 0.87 | 0.74 | 0.79 | 1.21 | 0.98 | 0.80 | 0.96 | 0.84 | 0.94 | 0.80 | 0.86 | 0.95 | 0.83 | 0.75 |
| 5.05 | 1.11 | 1.32 | 0.86 | 1.15 | 0.87 | 1.18 | 1.52 | 0.89 | 0.82 | 0.83 | 0.98 | 1.07 | 0.77 | 1.01 | 0.80 | 1.06 | 0.79 | 0.85 | 0.92 | 0.94 | 0.95 |
| 5.15 | 1.15 | 1.28 | 0.85 | 1.06 | 0.88 | 1.22 | 1.11 | 0.75 | 0.73 | 0.81 | 0.90 | 1.09 | 0.77 | 1.02 | 0.76 | 1.04 | 0.93 | 0.89 | 0.97 | 0.96 | 0.94 |
| 5.25 | 1.19 | 1.32 | 0.87 | 0.99 | 0.87 | 1.18 | 1.14 | 0.82 | 0.70 | 0.77 | 1.11 | 1.09 | 0.76 | 1.02 | 0.82 | 1.04 | 0.89 | 0.89 | 1.13 | 0.83 | 0.96 |
| 5.35 | 1.20 | 1.21 | 0.87 | 0.93 | 0.92 | 1.10 | 1.14 | 0.81 | 0.77 | 0.80 | 1.10 | 1.09 | 0.87 | 1.06 | 0.77 | 0.98 | 0.96 | 0.95 | 0.95 | 0.97 | 0.73 |
| 5.45 | 1.20 | 1.17 | 0.87 | 0.94 | 0.89 | 1.11 | 0.90 | 0.80 | 0.80 | 0.74 | 1.10 | 1.15 | 0.86 | 1.01 | 0.77 | 0.98 | 1.04 | 0.91 | 1.09 | 0.93 | 0.87 |
| 5.55 | 1.17 | 1.08 | 0.86 | 0.88 | 0.90 | 1.04 | 0.90 | 0.80 | 0.69 | 0.82 | 0.87 | 1.14 | 0.86 | 1.01 | 0.78 | 0.92 | 1.02 | 0.93 | 1.08 | 0.97 | 0.78 |
| 5.65 | 1.13 | 1.00 | 0.88 | 0.89 | 0.95 | 1.03 | 0.96 | 0.84 | 0.73 | 0.82 | 0.90 | 1.21 | 0.87 | 1.02 | 0.73 | 1.07 | 1.06 | 1.00 | 0.96 | 0.99 | 1.01 |
| 5.75 | 1.08 | 0.95 | 0.89 | 0.85 | 0.93 | 1.03 | 0.92 | 0.81 | 0.84 | 0.84 | 0.99 | 1.17 | 0.94 | 1.05 | 0.82 | 1.12 | 0.99 | 0.93 | 0.92 | 1.03 | 0.69 |
| 5.85 | 1.04 | 0.93 | 0.91 | 0.89 | 0.98 | 0.94 | 1.07 | 0.88 | 0.86 | 0.88 | 0.88 | 1.17 | 0.95 | 1.02 | 0.82 | 1.04 | 1.12 | 0.84 | 0.88 | 1.03 | 0.65 |
| 5.95 | 1.00 | 0.90 | 0.93 | 0.87 | 0.98 | 0.92 | 0.78 | 0.94 | 0.83 | 0.92 | 0.85 | 1.18 | 1.01 | 1.00 | 0.81 | 1.23 | 1.11 | 0.89 | 0.91 | 0.99 | 0.76 |

At 1210 K:

| r (Å) | O–O | O–K | O–V | O–Ag | O–Au | O–Tl | K–K | K–V | K–Ag | K–Au | K–Tl | V–V | V–Ag | V–Au | V–Tl | Ag–Ag | Ag–Au | Ag–Tl | Au–Au | Au–Tl | Tl–Tl |
| --- | --- | --- | --- | --- | --- | --- | --- | --- | --- | --- | --- | --- | --- | --- | --- | --- | --- | --- | --- | --- | --- |
| 1.45 | 0 | 0 | 0.04 | 0 | 0 | 0 | 0 | 0 | 0 | 0 | 0 | 0 | 0 | 0 | 0 | 0 | 0 | 0 | 0 | 0 | 0 |
| 1.55 | 0 | 0 | 3.28 | 0 | 0 | 0 | 0 | 0 | 0 | 0 | 0 | 0 | 0 | 0 | 0 | 0 | 0 | 0 | 0 | 0 | 0 |
| 1.65 | 0 | 0 | 10.58 | 0 | 0 | 0 | 0 | 0 | 0 | 0 | 0 | 0 | 0 | 0 | 0 | 0 | 0 | 0 | 0 | 0 | 0 |
| 1.75 | 0 | 0 | 10.03 | 0 | 0.03 | 0 | 0 | 0 | 0 | 0 | 0 | 0 | 0 | 0 | 0 | 0 | 0 | 0 | 0 | 0 | 0 |
| 1.85 | 0 | 0 | 6.20 | 0.01 | 0.97 | 0 | 0 | 0 | 0 | 0 | 0 | 0 | 0 | 0 | 0 | 0 | 0 | 0 | 0 | 0 | 0 |
| 1.95 | 0 | 0 | 2.21 | 0.26 | 3.88 | 0 | 0 | 0 | 0 | 0 | 0 | 0 | 0 | 0 | 0 | 0 | 0 | 0 | 0 | 0 | 0 |
| 2.05 | 0 | 0 | 0.57 | 1.08 | 3.88 | 0.03 | 0 | 0 | 0 | 0 | 0 | 0 | 0 | 0 | 0 | 0 | 0 | 0 | 0 | 0 | 0 |
| 2.15 | 0.01 | 0.01 | 0.16 | 2.10 | 1.80 | 0.12 | 0 | 0 | 0 | 0 | 0 | 0 | 0 | 0 | 0 | 0 | 0 | 0 | 0 | 0 | 0 |
| 2.25 | 0.03 | 0.15 | 0.07 | 2.50 | 0.62 | 0.36 | 0 | 0 | 0 | 0 | 0 | 0 | 0 | 0 | 0 | 0 | 0 | 0 | 0 | 0 | 0 |
| 2.35 | 0.13 | 0.53 | 0.04 | 2.34 | 0.27 | 0.79 | 0 | 0 | 0 | 0 | 0 | 0 | 0 | 0.01 | 0 | 0 | 0.01 | 0 | 0.08 | 0 | 0 |
| 2.45 | 0.49 | 1.17 | 0.04 | 2.06 | 0.22 | 1.22 | 0 | 0 | 0 | 0 | 0 | 0 | 0.01 | 0.01 | 0 | 0.04 | 0.19 | 0.02 | 0.81 | 0.02 | 0 |
| 2.55 | 1.28 | 1.73 | 0.04 | 1.64 | 0.27 | 1.46 | 0 | 0 | 0 | 0 | 0 | 0.01 | 0.04 | 0.07 | 0 | 0.17 | 0.86 | 0.07 | 2.29 | 0.12 | 0 |
| 2.65 | 2.32 | 1.97 | 0.05 | 1.36 | 0.31 | 1.65 | 0 | 0 | 0 | 0.02 | 0 | 0.03 | 0.14 | 0.30 | 0 | 0.43 | 1.72 | 0.18 | 3.10 | 0.27 | 0 |
| 2.75 | 2.97 | 2.05 | 0.06 | 1.15 | 0.41 | 1.58 | 0 | 0 | 0.03 | 0.03 | 0 | 0.10 | 0.35 | 0.53 | 0 | 0.68 | 2.66 | 0.32 | 3.48 | 0.49 | 0 |
| 2.85 | 2.90 | 2.05 | 0.10 | 1.03 | 0.53 | 1.62 | 0 | 0.02 | 0.04 | 0.08 | 0 | 0.29 | 0.65 | 0.99 | 0.01 | 0.92 | 2.76 | 0.68 | 3.33 | 0.91 | 0.05 |
| 2.95 | 2.29 | 1.72 | 0.14 | 0.94 | 0.64 | 1.44 | 0 | 0.08 | 0.18 | 0.18 | 0.03 | 0.60 | 1.02 | 1.35 | 0.06 | 0.99 | 2.28 | 0.42 | 3.12 | 1.25 | 0.05 |
| 3.05 | 1.59 | 1.48 | 0.19 | 0.91 | 0.79 | 1.42 | 0.05 | 0.23 | 0.17 | 0.47 | 0.07 | 1.13 | 1.50 | 1.67 | 0.25 | 1.03 | 2.05 | 0.75 | 2.90 | 1.33 | 0.19 |
| 3.15 | 1.14 | 1.35 | 0.28 | 0.87 | 0.88 | 1.23 | 0.04 | 0.52 | 0.26 | 0.54 | 0.14 | 1.81 | 1.75 | 1.95 | 0.48 | 1.17 | 1.95 | 0.98 | 2.44 | 1.55 | 0 |
| 3.25 | 0.84 | 1.20 | 0.36 | 0.88 | 1.00 | 1.14 | 0.13 | 0.87 | 0.41 | 0.63 | 0.19 | 2.51 | 2.03 | 1.97 | 0.86 | 1.00 | 1.71 | 1.03 | 2.23 | 1.34 | 0.17 |
| 3.35 | 0.71 | 1.00 | 0.49 | 0.87 | 1.06 | 1.15 | 0.16 | 1.50 | 0.52 | 0.80 | 0.12 | 2.61 | 2.23 | 1.88 | 1.21 | 1.09 | 1.60 | 0.91 | 1.94 | 1.38 | 0.20 |
| 3.45 | 0.68 | 0.96 | 0.60 | 0.84 | 1.08 | 1.06 | 0.26 | 1.68 | 0.64 | 1.20 | 0.41 | 2.41 | 2.33 | 1.74 | 1.56 | 1.04 | 1.27 | 1.29 | 1.81 | 1.42 | 0.26 |
| 3.55 | 0.65 | 0.93 | 0.71 | 0.91 | 1.05 | 1.02 | 0.28 | 2.00 | 0.92 | 1.09 | 0.39 | 1.62 | 2.42 | 1.54 | 1.96 | 1.09 | 1.29 | 1.03 | 1.48 | 1.32 | 0.67 |
| 3.65 | 0.67 | 0.88 | 0.82 | 0.92 | 1.07 | 0.93 | 0.47 | 2.22 | 0.73 | 0.97 | 0.50 | 0.81 | 2.36 | 1.23 | 2.12 | 1.15 | 1.10 | 1.12 | 1.11 | 1.34 | 0.84 |
| 3.75 | 0.67 | 0.86 | 0.94 | 0.96 | 1.11 | 0.95 | 0.54 | 2.29 | 1.08 | 1.27 | 0.75 | 0.36 | 2.21 | 0.95 | 2.16 | 1.12 | 1.21 | 1.33 | 0.97 | 1.34 | 0.48 |
| 3.85 | 0.73 | 0.82 | 1.00 | 0.95 | 1.10 | 0.93 | 0.58 | 2.46 | 1.02 | 1.27 | 0.89 | 0.20 | 1.94 | 0.86 | 2.26 | 1.23 | 0.99 | 1.31 | 1.02 | 1.34 | 0.63 |
| 3.95 | 0.79 | 0.90 | 1.09 | 0.99 | 1.07 | 0.92 | 0.72 | 2.35 | 1.05 | 1.06 | 0.83 | 0.23 | 1.61 | 0.78 | 2.13 | 1.16 | 1.05 | 1.08 | 1.01 | 1.02 | 0.57 |
| 4.05 | 0.78 | 0.87 | 1.16 | 0.98 | 1.11 | 0.91 | 0.74 | 2.31 | 1.12 | 1.20 | 0.98 | 0.28 | 1.28 | 0.86 | 2.15 | 1.05 | 0.96 | 1.28 | 0.81 | 1.12 | 0.77 |
| 4.15 | 0.76 | 0.91 | 1.25 | 1.05 | 1.11 | 0.98 | 1.07 | 1.95 | 1.06 | 1.28 | 1.05 | 0.35 | 1.10 | 0.96 | 2.02 | 0.96 | 0.84 | 1.24 | 0.77 | 1.28 | 1.12 |
| 4.25 | 0.77 | 0.93 | 1.33 | 1.05 | 1.13 | 0.94 | 0.84 | 1.75 | 1.16 | 1.22 | 1.11 | 0.40 | 1.06 | 0.93 | 1.67 | 0.97 | 0.84 | 1.38 | 0.75 | 0.98 | 0.77 |
| 4.35 | 0.76 | 0.94 | 1.38 | 1.06 | 1.21 | 0.98 | 1.00 | 1.60 | 1.01 | 1.16 | 1.23 | 0.50 | 0.91 | 0.96 | 1.60 | 0.83 | 0.81 | 1.20 | 0.75 | 0.94 | 0.93 |
| 4.45 | 0.80 | 0.97 | 1.39 | 1.20 | 1.29 | 1.00 | 0.90 | 1.43 | 1.04 | 1.10 | 1.13 | 0.59 | 0.86 | 0.96 | 1.36 | 0.86 | 0.82 | 1.13 | 0.80 | 0.96 | 0.61 |
| 4.55 | 0.83 | 1.02 | 1.36 | 1.23 | 1.28 | 1.03 | 1.08 | 1.18 | 1.09 | 0.92 | 1.34 | 0.68 | 0.84 | 0.93 | 1.26 | 0.85 | 0.85 | 1.04 | 0.82 | 0.84 | 1.12 |
| 4.65 | 0.88 | 1.04 | 1.24 | 1.26 | 1.25 | 1.09 | 0.91 | 1.14 | 1.08 | 0.96 | 1.44 | 0.74 | 0.86 | 1.08 | 1.15 | 0.91 | 0.79 | 1.04 | 0.80 | 0.66 | 1.16 |
| 4.75 | 0.93 | 1.14 | 1.10 | 1.29 | 1.13 | 1.14 | 1.03 | 1.00 | 0.87 | 1.04 | 1.24 | 0.83 | 0.74 | 1.03 | 1.05 | 0.78 | 0.88 | 1.08 | 0.90 | 0.64 | 0.86 |
| 4.85 | 1.00 | 1.20 | 0.98 | 1.29 | 1.03 | 1.14 | 1.01 | 0.91 | 0.96 | 1.00 | 1.07 | 0.90 | 0.71 | 1.00 | 1.00 | 0.94 | 0.81 | 1.12 | 0.79 | 0.74 | 1.09 |
| 4.95 | 1.05 | 1.20 | 0.90 | 1.19 | 0.96 | 1.25 | 0.86 | 0.84 | 0.93 | 1.01 | 1.29 | 0.93 | 0.82 | 1.00 | 0.93 | 0.73 | 0.84 | 1.17 | 0.86 | 0.80 | 0.92 |
| 5.05 | 1.11 | 1.24 | 0.89 | 1.15 | 0.91 | 1.25 | 0.86 | 0.84 | 0.99 | 1.08 | 1.15 | 0.97 | 0.81 | 1.01 | 0.83 | 0.98 | 0.82 | 1.03 | 0.92 | 0.78 | 0.67 |
| 5.15 | 1.14 | 1.28 | 0.87 | 1.09 | 0.90 | 1.22 | 0.78 | 0.77 | 0.84 | 1.00 | 1.15 | 1.01 | 0.81 | 0.97 | 0.86 | 0.79 | 0.86 | 1.11 | 0.88 | 0.72 | 0.47 |
| 5.25 | 1.17 | 1.27 | 0.84 | 1.00 | 0.91 | 1.20 | 0.85 | 0.78 | 0.88 | 0.97 | 1.06 | 1.03 | 0.80 | 1.06 | 0.82 | 0.88 | 0.89 | 0.98 | 0.83 | 0.81 | 0.67 |
| 5.35 | 1.18 | 1.17 | 0.87 | 0.95 | 0.93 | 1.15 | 0.97 | 0.74 | 0.94 | 0.96 | 0.99 | 1.07 | 0.86 | 1.04 | 0.80 | 0.88 | 0.92 | 0.98 | 0.86 | 0.81 | 0.70 |
| 5.45 | 1.18 | 1.11 | 0.86 | 0.90 | 0.92 | 1.11 | 0.90 | 0.77 | 0.89 | 0.90 | 1.00 | 1.10 | 0.83 | 1.03 | 0.80 | 0.88 | 0.96 | 0.94 | 0.87 | 0.77 | 0.54 |
| 5.55 | 1.15 | 1.08 | 0.86 | 0.90 | 0.94 | 1.07 | 0.78 | 0.78 | 0.90 | 0.93 | 0.90 | 1.14 | 0.86 | 1.02 | 0.80 | 0.94 | 0.94 | 0.95 | 0.91 | 0.84 | 0.50 |
| 5.65 | 1.13 | 1.04 | 0.88 | 0.88 | 0.96 | 1.02 | 0.70 | 0.89 | 0.86 | 1.08 | 0.97 | 1.13 | 0.92 | 1.08 | 0.85 | 0.91 | 1.03 | 1.01 | 0.95 | 0.91 | 0.66 |
| 5.75 | 1.09 | 0.96 | 0.89 | 0.89 | 0.96 | 0.98 | 0.91 | 0.82 | 0.93 | 0.94 | 0.85 | 1.14 | 0.95 | 1.06 | 0.78 | 1.03 | 1.05 | 1.09 | 0.87 | 0.86 | 0.87 |
| 5.85 | 1.04 | 0.92 | 0.92 | 0.87 | 0.96 | 0.94 | 0.68 | 0.86 | 0.87 | 1.14 | 0.94 | 1.21 | 0.98 | 1.07 | 0.85 | 0.96 | 1.08 | 0.95 | 0.89 | 0.96 | 0.66 |
| 5.95 | 1.00 | 0.86 | 0.94 | 0.88 | 1.00 | 0.95 | 0.61 | 0.88 | 0.91 | 1.23 | 0.86 | 1.18 | 0.99 | 1.04 | 0.96 | 1.05 | 1.02 | 1.21 | 0.89 | 0.88 | 0.78 |

At 1360 K:

| r (Å) | O–O | O–K | O–V | O–Ag | O–Au | O–Tl | K–K | K–V | K–Ag | K–Au | K–Tl | V–V | V–Ag | V–Au | V–Tl | Ag–Ag | Ag–Au | Ag–Tl | Au–Au | Au–Tl | Tl–Tl |
| --- | --- | --- | --- | --- | --- | --- | --- | --- | --- | --- | --- | --- | --- | --- | --- | --- | --- | --- | --- | --- | --- |
| 1.45 | 0 | 0 | 0.08 | 0 | 0 | 0 | 0 | 0 | 0 | 0 | 0 | 0 | 0 | 0 | 0 | 0 | 0 | 0 | 0 | 0 | 0 |
| 1.55 | 0 | 0 | 3.55 | 0 | 0 | 0 | 0 | 0 | 0 | 0 | 0 | 0 | 0 | 0 | 0 | 0 | 0 | 0 | 0 | 0 | 0 |
| 1.65 | 0 | 0 | 10.77 | 0 | 0 | 0 | 0 | 0 | 0 | 0 | 0 | 0 | 0 | 0 | 0 | 0 | 0 | 0 | 0 | 0 | 0 |
| 1.75 | 0 | 0 | 10.11 | 0 | 0.03 | 0 | 0 | 0 | 0 | 0 | 0 | 0 | 0 | 0 | 0 | 0 | 0 | 0 | 0 | 0 | 0 |
| 1.85 | 0 | 0 | 6.40 | 0.03 | 1.05 | 0 | 0 | 0 | 0 | 0 | 0 | 0 | 0 | 0 | 0 | 0 | 0 | 0 | 0 | 0 | 0 |
| 1.95 | 0 | 0 | 2.39 | 0.33 | 3.92 | 0 | 0 | 0 | 0 | 0 | 0 | 0 | 0 | 0 | 0 | 0 | 0 | 0 | 0 | 0 | 0 |
| 2.05 | 0 | 0 | 0.67 | 1.12 | 4.18 | 0.03 | 0 | 0 | 0 | 0 | 0 | 0 | 0 | 0 | 0 | 0 | 0 | 0 | 0 | 0 | 0 |
| 2.15 | 0.01 | 0.04 | 0.19 | 2.12 | 1.86 | 0.17 | 0 | 0 | 0 | 0 | 0 | 0 | 0 | 0 | 0 | 0 | 0 | 0 | 0 | 0 | 0 |
| 2.25 | 0.04 | 0.18 | 0.07 | 2.42 | 0.69 | 0.43 | 0 | 0 | 0 | 0 | 0 | 0 | 0 | 0 | 0 | 0 | 0 | 0 | 0 | 0 | 0 |
| 2.35 | 0.17 | 0.64 | 0.05 | 2.36 | 0.31 | 0.82 | 0 | 0 | 0 | 0 | 0 | 0 | 0 | 0 | 0 | 0 | 0.06 | 0 | 0.06 | 0 | 0 |
| 2.45 | 0.55 | 1.17 | 0.04 | 1.91 | 0.23 | 1.17 | 0 | 0 | 0 | 0 | 0 | 0 | 0.01 | 0.03 | 0 | 0.04 | 0.36 | 0.06 | 0.69 | 0 | 0 |
| 2.55 | 1.35 | 1.66 | 0.04 | 1.60 | 0.26 | 1.48 | 0 | 0 | 0 | 0 | 0 | 0.02 | 0.05 | 0.10 | 0 | 0.21 | 1.05 | 0.04 | 1.53 | 0.05 | 0 |
| 2.65 | 2.31 | 2.00 | 0.05 | 1.29 | 0.35 | 1.66 | 0 | 0.01 | 0.02 | 0.02 | 0 | 0.03 | 0.16 | 0.32 | 0 | 0.36 | 1.91 | 0.20 | 2.22 | 0.33 | 0.06 |
| 2.75 | 2.93 | 1.97 | 0.07 | 1.19 | 0.44 | 1.54 | 0 | 0.02 | 0.03 | 0.05 | 0 | 0.14 | 0.38 | 0.63 | 0 | 0.62 | 2.83 | 0.37 | 2.64 | 0.72 | 0 |
| 2.85 | 2.86 | 1.86 | 0.10 | 1.10 | 0.56 | 1.50 | 0 | 0.04 | 0.09 | 0.06 | 0.03 | 0.30 | 0.73 | 1.03 | 0.02 | 0.74 | 3.03 | 0.56 | 2.19 | 1.03 | 0 |
| 2.95 | 2.32 | 1.62 | 0.13 | 0.88 | 0.67 | 1.51 | 0.05 | 0.11 | 0.17 | 0.32 | 0 | 0.59 | 1.16 | 1.37 | 0.09 | 0.77 | 2.76 | 0.56 | 2.19 | 1.21 | 0.11 |
| 3.05 | 1.66 | 1.43 | 0.19 | 0.90 | 0.76 | 1.32 | 0.25 | 0.28 | 0.19 | 0.37 | 0.05 | 1.15 | 1.38 | 1.81 | 0.21 | 1.01 | 2.23 | 0.76 | 2.25 | 1.66 | 0 |
| 3.15 | 1.14 | 1.36 | 0.26 | 0.86 | 0.92 | 1.27 | 0.19 | 0.54 | 0.29 | 0.36 | 0.09 | 1.77 | 1.71 | 2.00 | 0.54 | 0.96 | 2.14 | 0.86 | 2.05 | 1.58 | 0.14 |
| 3.25 | 0.83 | 1.22 | 0.36 | 0.88 | 0.95 | 1.18 | 0.22 | 0.99 | 0.43 | 0.58 | 0.18 | 2.36 | 2.05 | 1.99 | 1.02 | 0.82 | 1.74 | 0.84 | 1.85 | 1.59 | 0.40 |
| 3.35 | 0.70 | 1.04 | 0.46 | 0.90 | 1.05 | 1.12 | 0.29 | 1.32 | 0.53 | 0.69 | 0.16 | 2.69 | 2.21 | 2.08 | 1.22 | 0.99 | 1.58 | 1.02 | 1.76 | 1.61 | 0.38 |
| 3.45 | 0.66 | 1.01 | 0.59 | 0.88 | 1.03 | 1.04 | 0.24 | 1.73 | 0.69 | 0.80 | 0.33 | 2.49 | 2.34 | 1.88 | 1.52 | 0.93 | 1.45 | 1.10 | 1.45 | 1.68 | 0.55 |
| 3.55 | 0.63 | 0.90 | 0.69 | 0.91 | 1.07 | 0.97 | 0.30 | 1.98 | 0.69 | 0.85 | 0.46 | 1.76 | 2.39 | 1.68 | 1.95 | 0.98 | 1.45 | 1.06 | 1.31 | 1.54 | 0.33 |
| 3.65 | 0.65 | 0.92 | 0.79 | 0.94 | 1.11 | 0.94 | 0.94 | 2.20 | 0.94 | 0.88 | 0.59 | 0.87 | 2.37 | 1.37 | 1.97 | 1.02 | 1.23 | 1.11 | 1.13 | 1.51 | 0.59 |
| 3.75 | 0.69 | 0.92 | 0.90 | 0.93 | 1.13 | 0.86 | 0.46 | 2.26 | 0.95 | 0.99 | 0.61 | 0.34 | 2.24 | 1.08 | 2.26 | 1.01 | 1.21 | 1.08 | 1.20 | 1.54 | 0.46 |
| 3.85 | 0.71 | 0.86 | 0.99 | 0.96 | 1.13 | 0.92 | 0.60 | 2.33 | 1.20 | 0.86 | 1.01 | 0.20 | 1.74 | 0.85 | 2.07 | 1.16 | 1.05 | 1.15 | 1.15 | 1.34 | 0.50 |
| 3.95 | 0.75 | 0.93 | 1.05 | 0.99 | 1.08 | 0.96 | 0.63 | 2.31 | 1.12 | 0.92 | 0.87 | 0.21 | 1.54 | 0.88 | 2.07 | 0.98 | 1.05 | 1.33 | 0.86 | 1.27 | 0.92 |
| 4.05 | 0.78 | 0.91 | 1.12 | 1.00 | 1.08 | 0.93 | 0.93 | 2.28 | 1.12 | 0.98 | 0.64 | 0.24 | 1.30 | 0.84 | 1.95 | 0.85 | 1.11 | 1.12 | 0.78 | 1.32 | 1.05 |
| 4.15 | 0.75 | 0.91 | 1.21 | 1.00 | 1.14 | 0.95 | 1.16 | 1.85 | 1.19 | 0.99 | 0.79 | 0.30 | 1.17 | 0.93 | 1.96 | 0.99 | 1.01 | 1.17 | 0.85 | 1.06 | 1.11 |
| 4.25 | 0.77 | 0.95 | 1.31 | 1.04 | 1.21 | 0.94 | 1.29 | 1.81 | 1.19 | 0.82 | 1.01 | 0.34 | 1.04 | 0.97 | 1.72 | 0.86 | 0.93 | 1.09 | 0.75 | 1.16 | 0.57 |
| 4.35 | 0.77 | 0.97 | 1.36 | 1.11 | 1.25 | 0.97 | 1.37 | 1.58 | 1.23 | 0.94 | 0.92 | 0.45 | 0.93 | 0.95 | 1.41 | 0.97 | 0.77 | 1.19 | 0.89 | 1.04 | 0.91 |
| 4.45 | 0.80 | 0.99 | 1.38 | 1.16 | 1.30 | 0.97 | 1.41 | 1.36 | 1.16 | 0.86 | 0.93 | 0.54 | 0.85 | 0.96 | 1.38 | 0.90 | 0.88 | 1.10 | 0.86 | 1.01 | 1.03 |
| 4.55 | 0.84 | 1.01 | 1.35 | 1.24 | 1.31 | 1.01 | 1.57 | 1.21 | 1.13 | 0.92 | 1.02 | 0.60 | 0.81 | 0.98 | 1.15 | 0.89 | 0.86 | 1.12 | 0.88 | 0.98 | 0.90 |
| 4.65 | 0.88 | 1.04 | 1.24 | 1.27 | 1.26 | 1.08 | 1.29 | 1.10 | 1.10 | 0.84 | 1.08 | 0.68 | 0.79 | 0.91 | 1.12 | 0.77 | 0.81 | 0.86 | 0.76 | 0.88 | 1.12 |
| 4.75 | 0.93 | 1.09 | 1.13 | 1.27 | 1.16 | 1.10 | 1.42 | 1.03 | 1.00 | 0.67 | 1.23 | 0.78 | 0.77 | 0.95 | 0.99 | 0.72 | 0.93 | 0.77 | 0.84 | 0.95 | 0.93 |
| 4.85 | 0.97 | 1.22 | 1.00 | 1.29 | 1.07 | 1.15 | 1.26 | 0.92 | 1.09 | 0.77 | 1.29 | 0.80 | 0.78 | 1.02 | 0.96 | 0.88 | 0.83 | 0.91 | 0.93 | 0.87 | 1.19 |
| 4.95 | 1.04 | 1.23 | 0.92 | 1.21 | 0.96 | 1.20 | 1.44 | 0.89 | 0.95 | 0.71 | 0.91 | 0.91 | 0.78 | 0.97 | 0.94 | 0.82 | 0.84 | 0.92 | 1.00 | 0.78 | 0.83 |
| 5.05 | 1.08 | 1.26 | 0.87 | 1.09 | 0.92 | 1.21 | 1.38 | 0.80 | 1.03 | 0.60 | 1.10 | 0.95 | 0.82 | 1.03 | 0.90 | 0.86 | 0.83 | 0.91 | 0.97 | 0.88 | 0.91 |
| 5.15 | 1.15 | 1.23 | 0.86 | 1.04 | 0.93 | 1.22 | 1.44 | 0.78 | 0.94 | 0.80 | 1.16 | 1.02 | 0.78 | 1.01 | 0.85 | 0.74 | 0.89 | 1.09 | 0.92 | 0.90 | 0.89 |
| 5.25 | 1.16 | 1.23 | 0.86 | 0.99 | 0.90 | 1.18 | 1.26 | 0.83 | 0.90 | 0.73 | 1.00 | 1.05 | 0.79 | 1.04 | 0.79 | 0.85 | 0.96 | 0.91 | 0.88 | 0.99 | 0.91 |
| 5.35 | 1.18 | 1.16 | 0.86 | 0.94 | 0.91 | 1.14 | 1.17 | 0.80 | 0.86 | 0.72 | 0.98 | 1.09 | 0.78 | 1.05 | 0.78 | 0.87 | 0.92 | 1.03 | 0.83 | 0.94 | 0.94 |
| 5.45 | 1.19 | 1.14 | 0.87 | 0.92 | 0.91 | 1.09 | 1.35 | 0.75 | 0.96 | 0.65 | 1.00 | 1.16 | 0.85 | 1.04 | 0.83 | 0.77 | 1.01 | 0.97 | 0.85 | 0.96 | 0.89 |
| 5.55 | 1.16 | 1.09 | 0.87 | 0.89 | 0.94 | 1.08 | 1.13 | 0.82 | 1.02 | 0.73 | 0.74 | 1.17 | 0.88 | 1.08 | 0.83 | 0.94 | 1.06 | 1.04 | 0.95 | 0.96 | 1.06 |
| 5.65 | 1.12 | 1.02 | 0.89 | 0.86 | 0.95 | 1.05 | 0.95 | 0.81 | 0.84 | 0.73 | 0.92 | 1.18 | 0.93 | 1.03 | 0.88 | 0.92 | 1.01 | 0.95 | 0.87 | 0.98 | 0.67 |
| 5.75 | 1.09 | 0.98 | 0.91 | 0.87 | 0.94 | 0.97 | 1.07 | 0.79 | 0.90 | 0.74 | 0.84 | 1.20 | 0.93 | 1.03 | 0.85 | 0.93 | 1.06 | 0.97 | 0.86 | 0.98 | 0.83 |
| 5.85 | 1.04 | 0.93 | 0.93 | 0.88 | 0.96 | 0.95 | 1.02 | 0.84 | 0.95 | 0.92 | 0.90 | 1.22 | 0.95 | 1.07 | 0.89 | 0.94 | 1.08 | 0.94 | 0.94 | 1.03 | 0.82 |
| 5.95 | 1.01 | 0.91 | 0.94 | 0.88 | 0.99 | 0.93 | 1.19 | 0.90 | 0.99 | 0.94 | 0.96 | 1.18 | 1.00 | 1.05 | 0.92 | 1.06 | 1.13 | 1.04 | 0.99 | 1.09 | 0.81 |

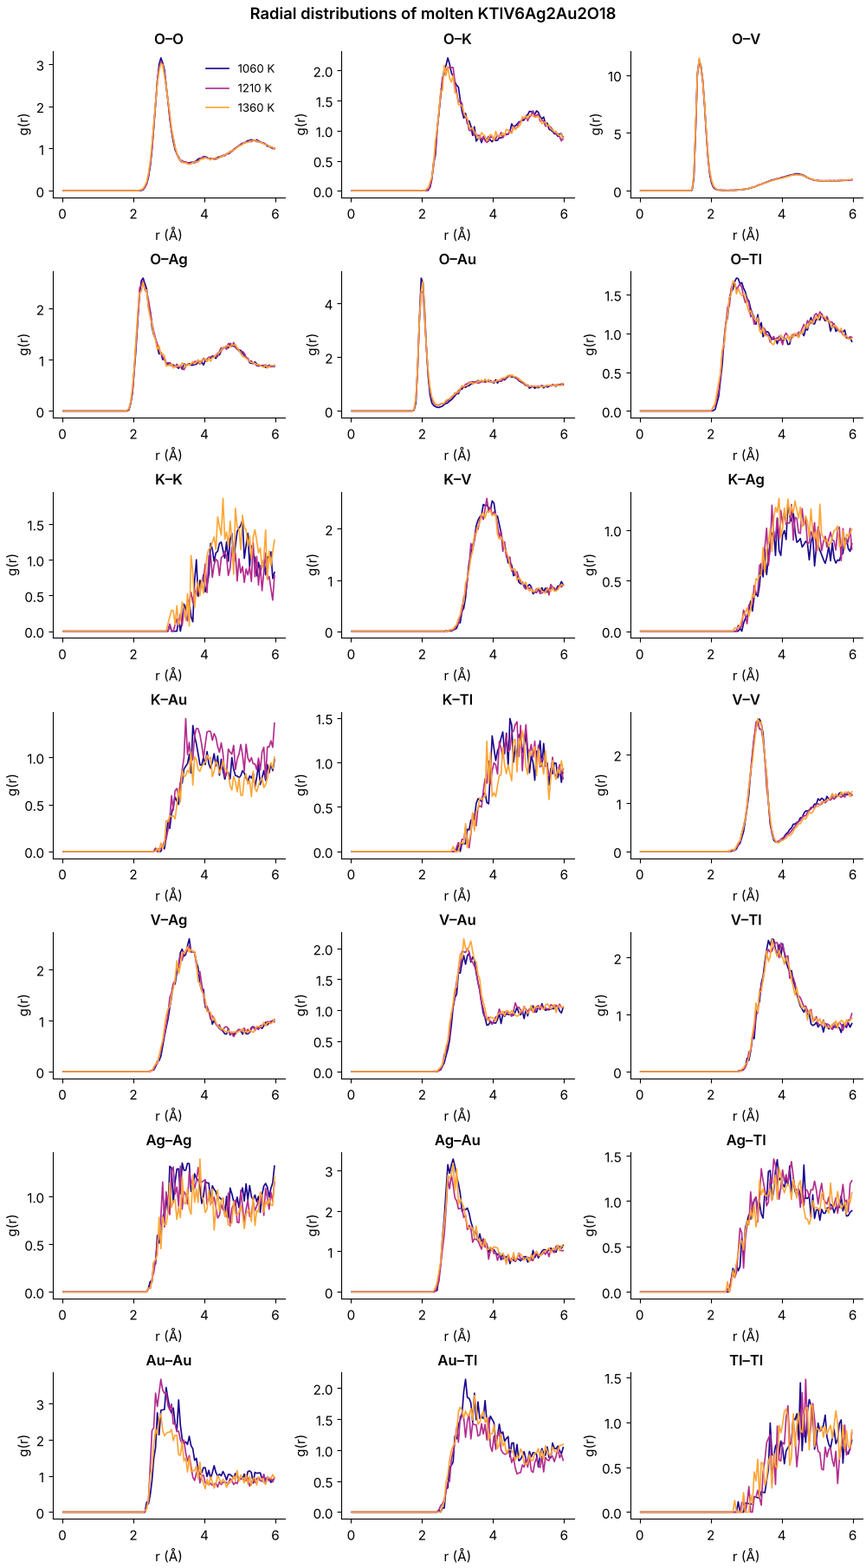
The radial distribution of each pair of elements in molten KTlV6Ag2Au2O18, at 1060, 1210 and 1360 K.

The number of neighbours is the integral of 4πr²ρ g(r) out to the minimum after the first peak, on the finer steps. A peak under 0.8 doesn't count, and a pair is left out unless g(r), smoothed, then falls to under 1 and under 0.6 of the peak within the range gathered.

| T (K) | Pair | Peak (Å) | Height | Minimum (Å) | Of the second round the first | Of the first round the second |
| --- | --- | --- | --- | --- | --- | --- |
| 1060 | O–O | 2.78 | 3.1 | 3.60 | 6.19 | 6.19 |
| 1210 | O–O | 2.78 | 3.0 | 3.60 | 6.17 | 6.17 |
| 1360 | O–O | 2.78 | 3.0 | 3.60 | 5.98 | 5.98 |
| 1060 | O–K | 2.73 | 2.2 | 4.05 | 0.48 | 8.70 |
| 1210 | O–K | 2.83 | 2.1 | 3.85 | 0.42 | 7.51 |
| 1360 | O–K | 2.62 | 2.1 | 3.85 | 0.40 | 7.24 |
| 1060 | O–V | 1.68 | 11.3 | 2.45 | 1.35 | 4.06 |
| 1210 | O–V | 1.68 | 11.2 | 2.50 | 1.35 | 4.06 |
| 1360 | O–V | 1.68 | 11.5 | 2.55 | 1.35 | 4.05 |
| 1060 | O–Ag | 2.27 | 2.6 | 3.30 | 0.55 | 4.99 |
| 1210 | O–Ag | 2.27 | 2.5 | 3.40 | 0.60 | 5.42 |
| 1360 | O–Ag | 2.27 | 2.5 | 3.25 | 0.51 | 4.62 |
| 1060 | O–Au | 1.98 | 4.9 | 2.50 | 0.22 | 1.98 |
| 1210 | O–Au | 1.98 | 4.4 | 2.50 | 0.22 | 1.96 |
| 1360 | O–Au | 2.02 | 4.8 | 2.50 | 0.22 | 1.99 |
| 1060 | O–Tl | 2.73 | 1.7 | 4.20 | 0.53 | 9.49 |
| 1210 | O–Tl | 2.68 | 1.7 | 4.00 | 0.45 | 8.13 |
| 1360 | O–Tl | 2.62 | 1.7 | 3.80 | 0.37 | 6.66 |
| 1060 | K–V | 3.98 | 2.5 | 5.20 | 7.24 | 1.21 |
| 1210 | K–V | 3.83 | 2.6 | 5.40 | 7.68 | 1.28 |
| 1360 | K–V | 3.93 | 2.4 | 5.45 | 7.56 | 1.26 |
| 1060 | V–V | 3.38 | 2.7 | 3.90 | 2.17 | 2.17 |
| 1210 | V–V | 3.33 | 2.7 | 3.90 | 2.15 | 2.15 |
| 1360 | V–V | 3.33 | 2.7 | 3.95 | 2.13 | 2.13 |
| 1060 | V–Ag | 3.58 | 2.6 | 4.85 | 1.87 | 5.62 |
| 1210 | V–Ag | 3.58 | 2.5 | 4.85 | 1.90 | 5.69 |
| 1360 | V–Ag | 3.53 | 2.4 | 4.85 | 1.82 | 5.46 |
| 1060 | V–Au | 3.33 | 1.9 | 3.90 | 0.80 | 2.39 |
| 1210 | V–Au | 3.28 | 2.0 | 4.00 | 0.88 | 2.65 |
| 1360 | V–Au | 3.18 | 2.2 | 4.00 | 0.91 | 2.74 |
| 1060 | V–Tl | 3.73 | 2.3 | 5.70 | 1.39 | 8.34 |
| 1210 | V–Tl | 3.88 | 2.3 | 5.45 | 1.29 | 7.73 |
| 1360 | V–Tl | 3.73 | 2.3 | 5.35 | 1.17 | 7.00 |
| 1060 | Ag–Au | 2.88 | 3.3 | 4.60 | 1.72 | 1.72 |
| 1210 | Ag–Au | 2.83 | 2.9 | 4.40 | 1.38 | 1.38 |
| 1360 | Ag–Au | 2.88 | 3.2 | 4.95 | 1.90 | 1.90 |
| 1060 | Au–Au | 2.93 | 3.4 | 5.05 | 2.47 | 2.47 |
| 1210 | Au–Au | 2.78 | 3.7 | 4.30 | 1.60 | 1.60 |
| 1360 | Au–Au | 2.78 | 2.7 | 4.05 | 1.16 | 1.16 |
| 1060 | Au–Tl | 3.23 | 2.1 | 5.30 | 1.15 | 2.30 |
| 1210 | Au–Tl | 3.12 | 1.6 | 4.75 | 0.72 | 1.44 |
| 1360 | Au–Tl | 3.08 | 1.7 | 4.95 | 0.87 | 1.74 |
| 1210 | Tl–Tl | 4.67 | 1.5 | 5.60 | 0.77 | 0.77 |

### Diffusion

The mean squared displacement of O, in Å²:

| Time (ps) | 1060 K | 1210 K | 1360 K |
| --- | --- | --- | --- |
| 0.1 | 0.38 | 0.43 | 0.47 |
| 0.2 | 0.73 | 0.82 | 0.92 |
| 0.3 | 1.01 | 1.14 | 1.29 |
| 0.4 | 1.24 | 1.41 | 1.60 |
| 0.7 | 1.75 | 2.03 | 2.33 |
| 1.2 | 2.28 | 2.75 | 3.14 |
| 1.9 | 2.77 | 3.40 | 3.92 |
| 3.1 | 3.42 | 4.28 | 4.98 |
| 5.0 | 4.22 | 5.50 | 6.52 |
| 7.5 | 5.15 | 6.90 | 8.21 |
| 10.0 | 6.04 | 8.32 | 9.78 |
| 12.5 | 6.84 | 9.65 | 11.17 |
| 15.0 | 7.83 | 11.02 | 12.49 |
| 17.5 | 8.62 | 12.25 | 13.82 |
| 20.0 | 9.58 | 13.37 | 14.91 |

The mean squared displacement of K, in Å²:

| Time (ps) | 1060 K | 1210 K | 1360 K |
| --- | --- | --- | --- |
| 0.1 | 0.51 | 0.57 | 0.63 |
| 0.2 | 1.17 | 1.31 | 1.51 |
| 0.3 | 1.59 | 1.79 | 2.13 |
| 0.4 | 1.90 | 2.15 | 2.61 |
| 0.7 | 2.63 | 3.02 | 3.73 |
| 1.2 | 3.57 | 4.17 | 5.40 |
| 1.9 | 4.62 | 5.61 | 7.34 |
| 3.1 | 6.30 | 7.80 | 10.26 |
| 5.0 | 9.11 | 11.22 | 15.07 |
| 7.5 | 12.65 | 14.85 | 20.20 |
| 10.0 | 15.38 | 17.53 | 25.82 |
| 12.5 | 18.02 | 21.48 | 30.66 |
| 15.0 | 19.76 | 24.57 | 34.23 |
| 17.5 | 23.14 | 26.68 | 40.31 |
| 20.0 | 26.61 | 31.85 | 42.61 |

The mean squared displacement of V, in Å²:

| Time (ps) | 1060 K | 1210 K | 1360 K |
| --- | --- | --- | --- |
| 0.1 | 0.16 | 0.18 | 0.19 |
| 0.2 | 0.34 | 0.38 | 0.42 |
| 0.3 | 0.50 | 0.56 | 0.63 |
| 0.4 | 0.64 | 0.72 | 0.82 |
| 0.7 | 0.96 | 1.11 | 1.27 |
| 1.2 | 1.29 | 1.55 | 1.78 |
| 1.9 | 1.58 | 1.94 | 2.26 |
| 3.1 | 1.99 | 2.48 | 2.92 |
| 5.0 | 2.52 | 3.31 | 3.92 |
| 7.5 | 3.21 | 4.27 | 5.11 |
| 10.0 | 3.81 | 5.33 | 6.29 |
| 12.5 | 4.35 | 6.42 | 7.23 |
| 15.0 | 5.13 | 7.45 | 8.22 |
| 17.5 | 5.69 | 8.46 | 9.17 |
| 20.0 | 6.49 | 9.39 | 10.07 |

The mean squared displacement of Ag, in Å²:

| Time (ps) | 1060 K | 1210 K | 1360 K |
| --- | --- | --- | --- |
| 0.1 | 0.22 | 0.24 | 0.26 |
| 0.2 | 0.67 | 0.74 | 0.80 |
| 0.3 | 1.16 | 1.30 | 1.42 |
| 0.4 | 1.62 | 1.82 | 2.01 |
| 0.7 | 2.72 | 3.11 | 3.51 |
| 1.2 | 3.99 | 4.74 | 5.43 |
| 1.9 | 5.40 | 6.76 | 7.77 |
| 3.1 | 7.46 | 10.17 | 11.38 |
| 5.0 | 10.28 | 15.66 | 17.16 |
| 7.5 | 14.44 | 22.53 | 24.73 |
| 10.0 | 17.98 | 29.65 | 32.49 |
| 12.5 | 21.33 | 35.74 | 39.68 |
| 15.0 | 25.30 | 41.93 | 46.05 |
| 17.5 | 29.05 | 49.82 | 54.18 |
| 20.0 | 32.41 | 58.63 | 62.04 |

The mean squared displacement of Au, in Å²:

| Time (ps) | 1060 K | 1210 K | 1360 K |
| --- | --- | --- | --- |
| 0.1 | 0.11 | 0.12 | 0.13 |
| 0.2 | 0.32 | 0.37 | 0.40 |
| 0.3 | 0.53 | 0.61 | 0.68 |
| 0.4 | 0.71 | 0.83 | 0.93 |
| 0.7 | 1.10 | 1.33 | 1.52 |
| 1.2 | 1.50 | 1.89 | 2.19 |
| 1.9 | 1.82 | 2.42 | 2.82 |
| 3.1 | 2.32 | 3.20 | 3.78 |
| 5.0 | 2.92 | 4.24 | 5.45 |
| 7.5 | 3.74 | 5.66 | 7.25 |
| 10.0 | 4.53 | 6.87 | 9.13 |
| 12.5 | 5.24 | 8.28 | 10.75 |
| 15.0 | 6.08 | 9.49 | 12.54 |
| 17.5 | 6.62 | 10.54 | 13.75 |
| 20.0 | 7.77 | 11.53 | 15.21 |

The mean squared displacement of Tl, in Å²:

| Time (ps) | 1060 K | 1210 K | 1360 K |
| --- | --- | --- | --- |
| 0.1 | 0.13 | 0.14 | 0.15 |
| 0.2 | 0.44 | 0.48 | 0.53 |
| 0.3 | 0.84 | 0.91 | 1.02 |
| 0.4 | 1.23 | 1.34 | 1.52 |
| 0.7 | 2.18 | 2.40 | 2.85 |
| 1.2 | 3.16 | 3.66 | 4.47 |
| 1.9 | 4.24 | 5.09 | 6.30 |
| 3.1 | 5.96 | 7.24 | 8.69 |
| 5.0 | 8.07 | 10.91 | 12.19 |
| 7.5 | 10.93 | 15.13 | 15.95 |
| 10.0 | 13.41 | 18.78 | 19.41 |
| 12.5 | 16.25 | 21.62 | 23.45 |
| 15.0 | 19.31 | 25.30 | 26.94 |
| 17.5 | 22.23 | 29.06 | 29.30 |
| 20.0 | 25.09 | 34.61 | 32.33 |

D is a sixth of the slope between a tenth and four tenths of the run, with an error from resampling the atoms. The table has it in 10⁻⁵ cm²/s, which is a tenth of an Å²/ps.

| Element | 1060 K | 1210 K | 1360 K |
| --- | --- | --- | --- |
| O | 0.59 ± 0.03 | 0.88 ± 0.04 | 0.93 ± 0.05 |
| K | 1.85 ± 0.42 | 2.21 ± 0.32 | 3.12 ± 0.52 |
| V | 0.43 ± 0.04 | 0.68 ± 0.05 | 0.68 ± 0.06 |
| Ag | 2.45 ± 0.25 | 4.66 ± 0.55 | 4.93 ± 0.62 |
| Au | 0.52 ± 0.07 | 0.82 ± 0.09 | 1.09 ± 0.16 |
| Tl | 1.89 ± 0.46 | 2.51 ± 0.39 | 2.25 ± 0.45 |

### Ionic conductivity

If the ions moved independently with their nominal charges, σ would be Σ N q² D / (V kT), which is 16.02 S/cm when q is in e, D in Å²/ps, V in Å³ and kT in eV. At 1060 K that is 16.02 × (288 × 2² × 0.0591 + 16 × 1² × 0.1854 + 96 × 5² × 0.0433 + 32 × 1² × 0.2451 + 32 × 1² × 0.0520 + 16 × 1² × 0.1894)/(8970 × 0.0913) = 3.67 S/cm. Ions that are bound in a complex move together and carry less. So the second value uses the growth of the squared total dipole, Σ q r, between 1 and 3 ps, in the place of 6 t Σ N q² D. Its error is from five blocks.

| T (K) | Independent (S/cm) | Dipole's growth over 6 t V (e²/Å ps) | Together (S/cm) |
| --- | --- | --- | --- |
| 1060 | 3.67 ± 0.19 | 3.48e-3 ± 1.77e-4 | 0.61 ± 0.03 |
| 1210 | 4.95 ± 0.20 | 4.29e-3 ± 1.11e-3 | 0.66 ± 0.17 |
| 1360 | 4.36 ± 0.22 | 8.83e-3 ± 1.90e-3 | 1.21 ± 0.26 |

### Viscosity

The viscosity is V/kT times the integral of a shear stress's correlation with itself. Five independent shear stresses were followed, each in two halves of the run, and the error is the standard error of those ten. The table has the integral in mPa s against its upper limit.

| Limit (ps) | 1060 K | 1210 K | 1360 K |
| --- | --- | --- | --- |
| 0.2 | 1.41 ± 0.06 | 1.25 ± 0.10 | 1.27 ± 0.10 |
| 0.4 | 1.85 ± 0.16 | 1.62 ± 0.18 | 1.76 ± 0.20 |
| 0.6 | 2.19 ± 0.25 | 1.95 ± 0.24 | 2.13 ± 0.30 |
| 0.8 | 2.46 ± 0.33 | 2.24 ± 0.30 | 2.50 ± 0.41 |
| 1.0 | 2.73 ± 0.38 | 2.40 ± 0.37 | 2.85 ± 0.50 |
| 1.2 | 3.02 ± 0.44 | 2.49 ± 0.45 | 3.17 ± 0.61 |
| 1.4 | 3.25 ± 0.48 | 2.64 ± 0.50 | 3.48 ± 0.74 |
| 1.6 | 3.48 ± 0.52 | 2.81 ± 0.56 | 3.77 ± 0.87 |
| 1.8 | 3.74 ± 0.56 | 2.98 ± 0.63 | 4.11 ± 0.95 |
| 2.0 | 3.96 ± 0.61 | 3.11 ± 0.69 | 4.52 ± 1.02 |
| 2.2 | 4.03 ± 0.66 | 3.20 ± 0.72 | 4.81 ± 1.10 |
| 2.4 | 4.11 ± 0.72 | 3.37 ± 0.80 | 5.00 ± 1.19 |
| 2.6 | 4.16 ± 0.76 | 3.46 ± 0.88 | 5.18 ± 1.29 |
| 2.8 | 4.28 ± 0.82 | 3.47 ± 0.95 | 5.40 ± 1.38 |
| 3.0 | 4.34 ± 0.90 | 3.57 ± 1.01 | 5.64 ± 1.44 |
| 3.2 | 4.35 ± 0.97 | 3.67 ± 1.05 | 5.77 ± 1.50 |
| 3.4 | 4.41 ± 1.00 | 3.68 ± 1.13 | 5.93 ± 1.59 |
| 3.6 | 4.51 ± 1.04 | 3.74 ± 1.20 | 6.08 ± 1.67 |
| 3.8 | 4.59 ± 1.03 | 3.73 ± 1.29 | 6.21 ± 1.72 |
| 4.0 | 4.75 ± 1.02 | 3.68 ± 1.37 | 6.29 ± 1.78 |

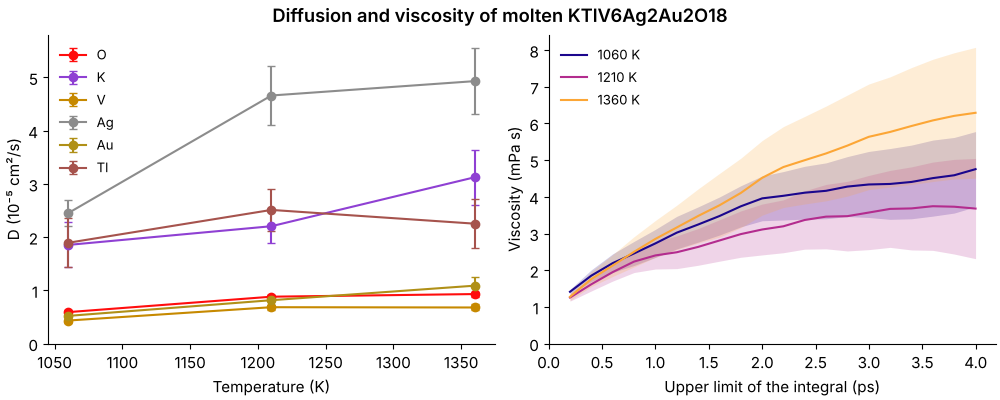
Each element's diffusion coefficient in molten KTlV6Ag2Au2O18 against temperature (left), and the Green–Kubo integral of its shear stress with its standard error (right). Its noise grows with the limit, so a viscosity is read from the first stretch that rises by under 15%, if there is one, and leaves out any later drift.

Noise grows with the limit, so the value taken is the mean over the first stretch, from 0.6, 1, 1.4 or 2 ps to twice that, in which the integral rises by under 15%. Half that stretch's change is added to its error in quadrature. Failing such a stretch the last is used, and gives only a lower limit if the rise is larger than the error. At 1060 K it is 4.32 ± 0.95 mPa s, from 2 to 4 ps. At 1210 K it is 3.52 ± 1.05 mPa s, from 2 to 4 ps. At 1360 K it is 5.53 ± 1.68 mPa s, from 2 to 4 ps.

